# Simulated properties of K12Mg4Zn3Sn5F36, polymorph F2

The nominal charges in K12Mg4Zn3Sn5F36 are K +1, Mg +2, Zn +2, Sn +2 and F -1. A structure search gave the polymorphs and their orderings their names. “The learned potential” is the interatomic potential of that search. Our DFT code, like VASP, is a plane-wave DFT code. These logs supplement a report on the compound, whose other calculations supply the inputs that aren't derived here.

F2-7, an ordering of polymorph F2, as relaxed in r²SCAN+rVV10 with no U, in fractional coordinates:
P1; a 8.100, b 9.841, c 12.662, α 81.2, β 81.5, γ 65.7
K 0.433 0.390 0.890
K 0.111 0.231 0.465
K 0.929 0.389 0.882
K 0.603 0.236 0.464
K 0.383 0.618 0.606
K 0.726 0.766 0.031
K 0.880 0.624 0.608
K 0.199 0.762 0.029
K 0.778 0.962 0.285
K 0.158 0.001 0.745
K 0.294 0.940 0.310
K 0.659 0.003 0.746
Mg 0.826 0.071 0.959
Mg 0.769 0.311 0.678
Mg 0.045 0.695 0.818
Mg 0.492 0.931 0.536
Zn 0.547 0.690 0.820
Zn 0.269 0.312 0.679
Zn 0.990 0.933 0.532
Sn 0.627 0.418 0.140
Sn 0.317 0.066 0.998
Sn 0.096 0.440 0.155
Sn 0.199 0.576 0.355
Sn 0.730 0.577 0.359
F 0.472 0.546 0.384
F 0.461 0.058 0.405
F 0.230 0.433 0.533
F 0.365 0.442 0.105
F 0.580 0.084 0.953
F 0.574 0.739 0.464
F 0.437 0.884 0.890
F 0.625 0.758 0.242
F 0.611 0.253 0.252
F 0.790 0.200 0.821
F 0.572 0.578 0.967
F 0.726 0.264 0.029
F 0.932 0.891 0.877
F 0.061 0.594 0.965
F 0.866 0.935 0.087
F 0.800 0.693 0.818
F 0.518 0.315 0.679
F 0.168 0.306 0.027
F 0.385 0.116 0.618
F 0.067 0.077 0.947
F 0.293 0.692 0.820
F 0.752 0.431 0.538
F 0.521 0.808 0.675
F 0.157 0.500 0.754
F 0.875 0.123 0.612
F 0.026 0.802 0.673
F 0.296 0.190 0.841
F 0.741 0.924 0.540
F 0.902 0.691 0.388
F 0.660 0.499 0.749
F 0.181 0.240 0.244
F 0.020 0.308 0.683
F 0.241 0.939 0.540
F 0.195 0.750 0.238
F 0.955 0.061 0.397
F 0.149 0.736 0.459
K has 6 to 12 F at 2.53–3.11 Å (uncounted ones from 3.17); Mg has 6 F at 1.90–2.04 Å; Zn has 6 F at 1.94–2.20 Å; Sn has 3 or 5 F at 2.01–2.48 Å (uncounted ones from 2.47).
By those neighbours, the K polyhedra share corners, edges and faces with one another and form a three-dimensional network; the Mg polyhedra share corners with one another and form isolated groups; no two Zn share an anion; the Sn polyhedra share corners with one another and form isolated groups and chains. All the bonds between cations and anions together form a three-dimensional network.

F2-1, one ordering of polymorph F2, as relaxed in r²SCAN+rVV10 with no U, in fractional coordinates:
P1; a 8.100, b 9.833, c 12.667, α 81.0, β 81.4, γ 65.7
K 0.432 0.389 0.891
K 0.110 0.232 0.467
K 0.930 0.389 0.884
K 0.604 0.237 0.465
K 0.381 0.619 0.606
K 0.727 0.765 0.031
K 0.879 0.625 0.608
K 0.199 0.761 0.029
K 0.782 0.962 0.285
K 0.158 0.002 0.745
K 0.296 0.938 0.311
K 0.659 0.004 0.746
Mg 0.826 0.070 0.959
Mg 0.767 0.315 0.679
Mg 0.045 0.696 0.819
Mg 0.547 0.690 0.819
Zn 0.267 0.316 0.680
Zn 0.991 0.935 0.532
Zn 0.494 0.931 0.535
Sn 0.627 0.419 0.139
Sn 0.320 0.061 0.996
Sn 0.096 0.438 0.156
Sn 0.197 0.577 0.355
Sn 0.731 0.574 0.358
F 0.471 0.544 0.381
F 0.462 0.061 0.403
F 0.229 0.435 0.533
F 0.363 0.444 0.106
F 0.581 0.081 0.952
F 0.570 0.735 0.461
F 0.438 0.881 0.886
F 0.626 0.755 0.241
F 0.616 0.254 0.252
F 0.789 0.201 0.821
F 0.571 0.578 0.964
F 0.723 0.263 0.029
F 0.932 0.891 0.877
F 0.062 0.592 0.964
F 0.865 0.934 0.087
F 0.795 0.693 0.819
F 0.517 0.318 0.680
F 0.172 0.301 0.030
F 0.382 0.121 0.620
F 0.067 0.077 0.947
F 0.296 0.693 0.819
F 0.751 0.433 0.538
F 0.523 0.805 0.677
F 0.156 0.502 0.755
F 0.874 0.126 0.613
F 0.026 0.803 0.673
F 0.295 0.189 0.842
F 0.746 0.925 0.540
F 0.899 0.691 0.388
F 0.657 0.503 0.751
F 0.188 0.239 0.247
F 0.017 0.311 0.684
F 0.237 0.940 0.541
F 0.191 0.753 0.238
F 0.956 0.063 0.397
F 0.148 0.737 0.458
K has 6 to 12 F at 2.53–3.10 Å (uncounted ones from 3.12); Mg has 6 F at 1.91–2.03 Å; Zn has 6 F at 1.92–2.21 Å; Sn has 3 or 5 F at 2.01–2.47 Å (uncounted ones from 2.49).
By those neighbours, the K polyhedra share corners, edges and faces with one another and form a three-dimensional network; the Mg polyhedra share corners with one another and form sheets; the Zn polyhedra share corners with one another and form chains; the Sn polyhedra share corners with one another and form isolated groups and chains. All the bonds between cations and anions together form a three-dimensional network.

F2-25, an ordering of polymorph F2, as relaxed in r²SCAN+rVV10 with no U, in fractional coordinates:
P1; a 8.123, b 9.848, c 12.656, α 81.0, β 81.4, γ 65.7
K 0.434 0.391 0.889
K 0.111 0.230 0.466
K 0.927 0.390 0.883
K 0.606 0.237 0.465
K 0.383 0.618 0.606
K 0.726 0.768 0.031
K 0.878 0.624 0.608
K 0.198 0.763 0.030
K 0.781 0.963 0.286
K 0.157 0.001 0.745
K 0.294 0.938 0.311
K 0.660 0.003 0.746
Mg 0.825 0.072 0.961
Mg 0.546 0.692 0.820
Mg 0.268 0.312 0.681
Mg 0.993 0.932 0.532
Zn 0.770 0.312 0.677
Zn 0.046 0.694 0.818
Zn 0.493 0.933 0.536
Sn 0.625 0.421 0.139
Sn 0.318 0.064 0.995
Sn 0.098 0.437 0.155
Sn 0.197 0.575 0.359
Sn 0.728 0.577 0.356
F 0.467 0.548 0.385
F 0.462 0.061 0.403
F 0.231 0.433 0.539
F 0.363 0.445 0.106
F 0.580 0.083 0.953
F 0.572 0.735 0.463
F 0.437 0.882 0.887
F 0.624 0.761 0.241
F 0.612 0.257 0.252
F 0.788 0.201 0.823
F 0.571 0.578 0.965
F 0.723 0.265 0.030
F 0.930 0.894 0.878
F 0.060 0.593 0.968
F 0.866 0.936 0.088
F 0.791 0.693 0.820
F 0.511 0.315 0.679
F 0.172 0.305 0.026
F 0.381 0.122 0.619
F 0.065 0.080 0.947
F 0.301 0.693 0.820
F 0.756 0.431 0.535
F 0.522 0.807 0.677
F 0.159 0.495 0.755
F 0.879 0.116 0.611
F 0.026 0.803 0.670
F 0.297 0.190 0.838
F 0.750 0.924 0.538
F 0.898 0.690 0.387
F 0.656 0.506 0.750
F 0.190 0.236 0.243
F 0.027 0.307 0.684
F 0.234 0.939 0.540
F 0.195 0.748 0.239
F 0.959 0.059 0.399
F 0.140 0.740 0.461
K has 6 to 12 F at 2.53–3.08 Å (uncounted ones from 3.14); Mg has 6 F at 1.90–2.14 Å; Zn has 6 F at 1.92–2.10 Å; Sn has 3 or 5 F at 2.01–2.47 Å (uncounted ones from 2.48).
By those neighbours, the K polyhedra share corners, edges and faces with one another and form a three-dimensional network; no two Mg share an anion; no two Zn share an anion; the Sn polyhedra share corners with one another and form isolated groups and chains. All the bonds between cations and anions together form a three-dimensional network.

A calculation below may use another cell or other axes, or relax the structure again.

## Thermal expansion and heat capacity of polymorph F2

The phonons here are calculated in the learned interatomic potential that was used for the structure search.

A harmonic crystal doesn't expand. A real one does because its frequencies change with strain, so that straining it can lower the phonons' free energy at the cost of some elastic energy. Two routes are taken. The first expands to first order about the static structure, which gives every direction. The second finds the least of the free energy over several volumes, which also gives the bulk modulus against temperature, but it keeps the static shape of the cell at each volume. Neither includes the change of frequency that the phonons' own amplitudes bring.

Polymorph F2 is an ensemble of orderings. The values are for ordering F2-7 (P1, 60 atoms), ordering F2-1 (P1, 60 atoms) and ordering F2-25 (P1, 60 atoms), which stand for 55%, 29% and 16% of its weight at 300 K, each for itself and for any uncalculated orderings that are assigned to it. Its values are their averages with those weights, scaled to add up to one, at every temperature, and a spread is their weighted standard deviation. Each is a periodic ordering, so disorder within a crystal isn't included.

### Ordering F2-7

The ordering (P1, 60 atoms) was taken from DFT and relaxed again in the learned potential, since phonons need a structure at rest in the forces that are used. Its volume went from 15.083 to 15.211 Å³ per atom, a change of 0.8%, and the furthest that an atom moved within the cell was 0.115 Å. The conventional cell is then a = 8.103, b = 9.866 and c = 12.724 Å, with α = 81.3°, β = 81.4° and γ = 65.8°.

The force constants come from moving each of the 60 atoms of the primitive cell by ±0.02 Å along three axes, in a supercell of 480 atoms whose shortest repeat is 19.1 Å. On a mesh of 8×6×4 wave vectors, which avoids Γ, the frequencies reach 16.70 THz and average 6.71 THz. The lowest is 0.18 THz, so none is imaginary.

The mesh's modes are spread as follows, per atom of the crystal. Each mode is divided among the elements by their shares of its kinetic energy.

| Frequency (THz) | All | F | Mg | K | Zn | Sn |
| --- | --- | --- | --- | --- | --- | --- |
| 0.00 to 0.56 | 0.0019 | 0.0006 | 0.0001 | 0.0004 | 0.0002 | 0.0006 |
| 0.56 to 1.11 | 0.0210 | 0.0070 | 0.0006 | 0.0042 | 0.0012 | 0.0080 |
| 1.11 to 1.67 | 0.0788 | 0.0293 | 0.0010 | 0.0116 | 0.0024 | 0.0345 |
| 1.67 to 2.23 | 0.1281 | 0.0553 | 0.0018 | 0.0242 | 0.0042 | 0.0425 |
| 2.23 to 2.78 | 0.1585 | 0.0696 | 0.0023 | 0.0478 | 0.0080 | 0.0309 |
| 2.78 to 3.34 | 0.1950 | 0.0778 | 0.0030 | 0.0799 | 0.0104 | 0.0239 |
| 3.34 to 3.90 | 0.2583 | 0.0907 | 0.0037 | 0.1313 | 0.0123 | 0.0203 |
| 3.90 to 4.45 | 0.2441 | 0.0932 | 0.0039 | 0.1199 | 0.0135 | 0.0135 |
| 4.45 to 5.01 | 0.2017 | 0.1001 | 0.0034 | 0.0767 | 0.0108 | 0.0108 |
| 5.01 to 5.57 | 0.1840 | 0.1108 | 0.0028 | 0.0466 | 0.0114 | 0.0124 |
| 5.57 to 6.12 | 0.1804 | 0.1262 | 0.0033 | 0.0265 | 0.0141 | 0.0103 |
| 6.12 to 6.68 | 0.1616 | 0.1203 | 0.0044 | 0.0118 | 0.0193 | 0.0059 |
| 6.68 to 7.24 | 0.1168 | 0.0922 | 0.0040 | 0.0056 | 0.0113 | 0.0038 |
| 7.24 to 7.79 | 0.1087 | 0.0907 | 0.0057 | 0.0033 | 0.0044 | 0.0046 |
| 7.79 to 8.35 | 0.0875 | 0.0745 | 0.0054 | 0.0019 | 0.0024 | 0.0034 |
| 8.35 to 8.91 | 0.0734 | 0.0618 | 0.0061 | 0.0015 | 0.0019 | 0.0021 |
| 8.91 to 9.46 | 0.0661 | 0.0526 | 0.0091 | 0.0011 | 0.0023 | 0.0011 |
| 9.46 to 10.02 | 0.0747 | 0.0599 | 0.0096 | 0.0010 | 0.0027 | 0.0015 |
| 10.02 to 10.58 | 0.0905 | 0.0639 | 0.0202 | 0.0012 | 0.0032 | 0.0020 |
| 10.58 to 11.13 | 0.0771 | 0.0546 | 0.0167 | 0.0010 | 0.0029 | 0.0019 |
| 11.13 to 11.69 | 0.0672 | 0.0490 | 0.0134 | 0.0005 | 0.0024 | 0.0019 |
| 11.69 to 12.25 | 0.0703 | 0.0526 | 0.0116 | 0.0004 | 0.0034 | 0.0024 |
| 12.25 to 12.80 | 0.0490 | 0.0374 | 0.0084 | 0.0002 | 0.0014 | 0.0016 |
| 12.80 to 13.36 | 0.0401 | 0.0290 | 0.0089 | 0.0001 | 0.0010 | 0.0011 |
| 13.36 to 13.91 | 0.0469 | 0.0332 | 0.0116 | 0.0002 | 0.0006 | 0.0013 |
| 13.91 to 14.47 | 0.0434 | 0.0341 | 0.0066 | 0.0002 | 0.0008 | 0.0017 |
| 14.47 to 15.03 | 0.0479 | 0.0389 | 0.0061 | 0.0003 | 0.0010 | 0.0016 |
| 15.03 to 15.58 | 0.0443 | 0.0359 | 0.0058 | 0.0002 | 0.0004 | 0.0019 |
| 15.58 to 16.14 | 0.0507 | 0.0370 | 0.0116 | 0.0003 | 0.0002 | 0.0016 |
| 16.14 to 16.70 | 0.0319 | 0.0217 | 0.0090 | 0.0002 | 0.0001 | 0.0010 |

#### Heat capacity and entropy

With x = hν/kT, a mode adds k·x²eˣ/(eˣ − 1)² to the heat capacity, k[x/(eˣ − 1) − ln(1 − e⁻ˣ)] to the entropy, and hν/2 + kT ln(1 − e⁻ˣ) to the free energy. These are averaged over the mesh, and given per atom. The mean square frequency is 60.25 THz², which corresponds to a Debye temperature of (h/k)·√(5⟨ν²⟩/3) = 481 K.

| T (K) | Free energy (meV) | Energy (meV) | Entropy (k) | Cv (k) | Cv (J/(g K)) |
| --- | --- | --- | --- | --- | --- |
| 0 | 41.63 | 41.63 | 0.0000 | 0.0000 | 0.0000 |
| 30 | 41.56 | 41.83 | 0.1036 | 0.2658 | 0.0650 |
| 40 | 41.43 | 42.14 | 0.2078 | 0.4721 | 0.1154 |
| 50 | 41.19 | 42.64 | 0.3363 | 0.6871 | 0.1680 |
| 75 | 40.07 | 44.66 | 0.7100 | 1.1722 | 0.2867 |
| 100 | 38.12 | 47.62 | 1.1016 | 1.5520 | 0.3795 |
| 125 | 35.34 | 51.29 | 1.4806 | 1.8426 | 0.4506 |
| 150 | 31.76 | 55.51 | 1.8371 | 2.0649 | 0.5050 |
| 200 | 22.43 | 65.11 | 2.4764 | 2.3679 | 0.5791 |
| 250 | 10.55 | 75.74 | 3.0262 | 2.5525 | 0.6242 |
| 300 | −3.54 | 87.01 | 3.5027 | 2.6699 | 0.6529 |
| 350 | −19.55 | 98.69 | 3.9206 | 2.7480 | 0.6720 |
| 400 | −37.26 | 110.66 | 4.2912 | 2.8020 | 0.6852 |
| 450 | −56.48 | 122.82 | 4.6236 | 2.8406 | 0.6946 |
| 500 | −77.06 | 135.12 | 4.9245 | 2.8692 | 0.7016 |
| 600 | −121.83 | 160.03 | 5.4513 | 2.9075 | 0.7110 |
| 700 | −170.79 | 185.19 | 5.9014 | 2.9313 | 0.7168 |
| 800 | −223.37 | 210.52 | 6.2939 | 2.9471 | 0.7207 |
| 900 | −279.13 | 235.97 | 6.6417 | 2.9580 | 0.7233 |
| 1000 | −337.73 | 261.49 | 6.9538 | 2.9658 | 0.7253 |

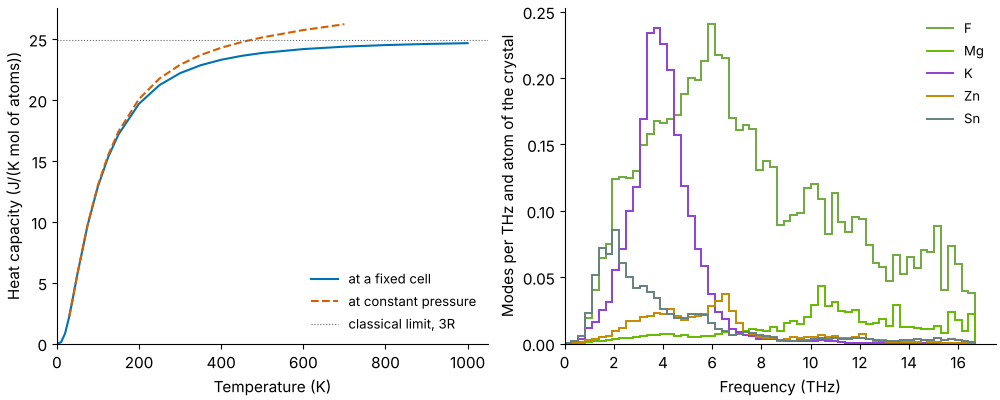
The lattice's heat capacity in ordering F2-7 (left), and the density of the phonons from which it comes, divided among the elements by their shares of each mode's kinetic energy (right). The curve at constant pressure ends before the strain from warming passes 1.7% in the mean or 3% in one direction.

#### Stiffness

The cell was strained by ±0.6% in each of the six Voigt directions, with shears as engineering strains, and its atoms were relaxed each time. x, y and z are the Cartesian axes in which the conventional cell's unit vectors are a = (1.000, 0.000, −0.001), b = (0.410, 0.912, 0.000), c = (0.151, 0.098, 0.984). Stresses are in GPa, and positive in tension.

| Strain | xx | yy | zz | yz | xz | xy | Energy (meV/atom) | Largest shift (Å) |
| --- | --- | --- | --- | --- | --- | --- | --- | --- |
| +xx | 0.517 | 0.152 | 0.134 | −0.009 | −0.010 | −0.002 | 0.151 | 0.027 |
| −xx | −0.549 | −0.159 | −0.141 | 0.009 | 0.009 | 0.002 | 0.157 | 0.026 |
| +yy | 0.152 | 0.464 | 0.116 | 0.010 | −0.001 | 0.000 | 0.135 | 0.026 |
| −yy | −0.160 | −0.490 | −0.126 | −0.010 | 0.000 | −0.001 | 0.140 | 0.025 |
| +zz | 0.133 | 0.117 | 0.379 | 0.024 | −0.013 | −0.001 | 0.111 | 0.019 |
| −zz | −0.143 | −0.126 | −0.411 | −0.024 | 0.014 | 0.001 | 0.118 | 0.018 |
| +yz | −0.010 | 0.008 | 0.022 | 0.136 | −0.001 | −0.001 | 0.041 | 0.014 |
| −yz | 0.008 | −0.011 | −0.025 | −0.137 | 0.000 | 0.000 | 0.041 | 0.013 |
| +xz | −0.010 | −0.002 | −0.015 | −0.001 | 0.106 | 0.002 | 0.032 | 0.020 |
| −xz | 0.009 | −0.001 | 0.012 | 0.000 | −0.108 | −0.002 | 0.033 | 0.020 |
| +xy | −0.003 | −0.001 | −0.002 | −0.001 | 0.001 | 0.157 | 0.047 | 0.010 |
| −xy | 0.001 | −0.003 | 0.000 | 0.000 | −0.003 | −0.157 | 0.047 | 0.011 |

Each column of the stiffness is the difference between two such stresses over 0.012. So C₁₁ = (0.517 − (−0.549))/0.012 = 88.8 GPa. Making the matrix symmetric and giving it the relaxed structure's symmetry changes no entry by more than 0.1 GPa.

| C (GPa) | xx | yy | zz | yz | xz | xy |
| --- | --- | --- | --- | --- | --- | --- |
| xx | 88.8 | 26.0 | 23.0 | −1.5 | −1.5 | −0.3 |
| yy | 26.0 | 79.5 | 20.2 | 1.6 | −0.1 | 0.1 |
| zz | 23.0 | 20.2 | 65.8 | 3.9 | −2.3 | −0.1 |
| yz | −1.5 | 1.6 | 3.9 | 22.7 | −0.2 | −0.1 |
| xz | −1.5 | −0.1 | −2.3 | −0.2 | 17.9 | 0.3 |
| xy | −0.3 | 0.1 | −0.1 | −0.1 | 0.3 | 26.2 |

Its least eigenvalue is 17.7 GPa, so it resists every strain. Its inverse is the compliance S, and one over the sum of S's upper left nine entries is the static bulk modulus under even pressure, 40.3 GPa.

#### Grüneisen parameters

The force constants were calculated again in each of the twelve strained cells. A mode with eigenvector e and angular frequency ω then has γᵢ = −⟨e|∂D/∂εᵢ|e⟩/(2ω²) = −∂ln ω/∂εᵢ, where D is the dynamical matrix, and its volume parameter is the mean of γ along x, y and z. The optical modes at Γ are these. Modes within 0.005 THz share their mean. No separate long-range electric term is added to the phonons, so the splitting of longitudinal from transverse optical modes is missing at Γ and rough near it.

| Mode | THz | Mostly | γ xx | γ yy | γ zz | γ volume |
| --- | --- | --- | --- | --- | --- | --- |
| 4 | 1.33 | F 41% | −1.03 | 4.03 | 4.47 | 2.49 |
| 5 | 1.43 | Sn 52% | 2.81 | 0.28 | 3.61 | 2.24 |
| 6 | 1.57 | F 50% | −2.32 | 2.40 | 2.87 | 0.98 |
| 7 | 1.60 | Sn 54% | 0.65 | 1.56 | 1.74 | 1.31 |
| 8 | 1.73 | Sn 52% | 0.47 | 1.72 | 2.92 | 1.70 |
| 9 | 1.76 | F 58% | 1.32 | 0.87 | 4.37 | 2.19 |
| 10 | 1.91 | F 59% | −1.47 | 4.25 | 2.41 | 1.73 |
| 11 | 1.93 | F 42% | 0.35 | 3.13 | 1.25 | 1.57 |
| 12 | 2.03 | F 48% | 0.35 | 2.08 | 1.63 | 1.36 |
| 13 | 2.05 | F 56% | 0.63 | 1.26 | 2.22 | 1.37 |
| 14 | 2.14 | Sn 40% | 1.16 | 2.77 | 3.20 | 2.38 |
| 15 | 2.19 | Sn 45% | 1.43 | 1.97 | 2.85 | 2.08 |
| 16 | 2.25 | F 44% | 0.43 | 1.42 | 1.61 | 1.16 |
| 17 | 2.39 | F 50% | 1.20 | 1.70 | 1.68 | 1.53 |
| 18 | 2.48 | F 51% | 1.21 | 1.76 | 1.85 | 1.61 |
| 19 | 2.53 | F 44% | 1.95 | 3.21 | 1.36 | 2.17 |
| 20 | 2.58 | F 46% | 1.45 | 1.53 | 3.25 | 2.08 |
| 21 | 2.64 | F 48% | 1.09 | 2.16 | 1.56 | 1.60 |
| 22 | 2.66 | F 46% | 0.29 | 1.13 | 2.02 | 1.15 |
| 23 | 2.70 | K 46% | 1.05 | 1.61 | 2.88 | 1.85 |
| 24 | 2.81 | F 51% | 1.42 | 1.11 | 2.48 | 1.67 |
| 25 | 2.86 | F 44% | 1.70 | 1.62 | 1.43 | 1.58 |
| 26 | 2.89 | F 51% | 1.32 | 1.87 | 1.62 | 1.61 |
| 27 | 2.93 | K 53% | 2.30 | 2.01 | 1.72 | 2.01 |
| 28 | 2.99 | F 39% | 1.45 | 1.39 | 2.01 | 1.62 |
| 29 | 3.10 | F 49% | 1.82 | 1.68 | 1.75 | 1.75 |
| 30 | 3.13 | F 49% | 1.40 | 1.06 | 1.30 | 1.25 |
| 31 | 3.16 | K 40% | 1.74 | 1.75 | 1.48 | 1.66 |
| 32 | 3.24 | F 43% | 1.57 | 1.33 | 1.69 | 1.53 |
| 33 | 3.25 | K 47% | 1.41 | 2.48 | 1.40 | 1.76 |
| 34 | 3.29 | K 53% | 1.76 | 1.88 | 2.12 | 1.92 |
| 35 | 3.32 | K 51% | 1.68 | 1.94 | 1.87 | 1.83 |
| 36 | 3.35 | F 54% | 1.67 | 1.37 | 1.88 | 1.64 |
| 37 | 3.42 | K 65% | 1.75 | 2.17 | 1.13 | 1.68 |
| 38 | 3.45 | K 44% | 1.98 | 2.05 | 2.36 | 2.13 |
| 39 | 3.46 | K 66% | 1.77 | 1.50 | 1.22 | 1.50 |
| 40 | 3.51 | K 55% | 1.42 | 2.01 | 1.46 | 1.63 |
| 41 | 3.54 | K 49% | 2.14 | 1.83 | 1.31 | 1.76 |
| 42 | 3.57 | K 60% | 2.00 | 2.55 | 2.30 | 2.29 |
| 43 | 3.60 | K 60% | 1.26 | 1.23 | 2.50 | 1.66 |
| 44 | 3.63 | K 52% | 1.45 | 1.52 | 1.55 | 1.51 |
| 45 | 3.68 | K 47% | 1.52 | 1.31 | 2.06 | 1.63 |
| 46 | 3.70 | K 48% | 1.06 | 1.61 | 1.45 | 1.38 |
| 47 | 3.74 | K 43% | 1.41 | 2.01 | 1.50 | 1.64 |
| 48 | 3.76 | K 55% | 1.72 | 1.55 | 1.43 | 1.56 |
| 49 | 3.82 | K 48% | 1.57 | 1.15 | 1.42 | 1.38 |
| 50 | 3.87 | K 51% | 1.76 | 1.53 | 2.65 | 1.98 |
| 51 | 3.88 | K 44% | 1.91 | 1.84 | 1.15 | 1.63 |
| 52 | 3.93 | K 49% | 1.41 | 1.97 | 1.35 | 1.58 |
| 53 | 3.94 | K 49% | 1.30 | 2.86 | 1.62 | 1.93 |
| 54 | 3.98 | K 48% | 1.93 | 1.65 | 1.60 | 1.73 |
| 55 | 4.03 | K 50% | 1.71 | 2.02 | 1.60 | 1.78 |
| 56 | 4.07 | K 61% | 1.98 | 1.44 | 1.72 | 1.71 |
| 57 | 4.09 | K 59% | 1.87 | 2.25 | 1.27 | 1.80 |
| 58 | 4.16 | K 57% | 1.69 | 2.37 | 1.57 | 1.88 |
| 59 | 4.19 | K 59% | 1.72 | 1.67 | 1.49 | 1.63 |
| 60 | 4.23 | K 55% | 1.25 | 1.98 | 1.65 | 1.63 |
| 61 | 4.25 | F 41% | 1.66 | 1.42 | 1.39 | 1.49 |
| 62 | 4.30 | K 42% | 0.97 | 1.77 | 1.41 | 1.39 |
| 63 | 4.33 | K 48% | 1.57 | 1.70 | 1.43 | 1.57 |
| 64 | 4.35 | K 48% | 1.71 | 2.16 | 1.65 | 1.84 |
| 65 | 4.39 | K 54% | 1.32 | 1.44 | 2.17 | 1.64 |
| 66 | 4.46 | K 48% | 1.21 | 1.80 | 1.66 | 1.56 |
| 67 | 4.49 | F 50% | 1.86 | 1.51 | 1.40 | 1.59 |
| 68 | 4.54 | F 44% | 1.29 | 1.71 | 1.49 | 1.50 |
| 69 | 4.58 | F 45% | 1.51 | 1.51 | 1.06 | 1.36 |
| 70 | 4.63 | F 49% | 1.12 | 1.97 | 1.41 | 1.50 |
| 71 | 4.65 | F 50% | 1.61 | 1.46 | 2.01 | 1.69 |
| 72 | 4.72 | F 51% | 0.91 | 1.80 | 1.83 | 1.51 |
| 73 | 4.79 | F 61% | 1.57 | 1.65 | 2.21 | 1.81 |
| 74 | 4.81 | F 53% | 1.67 | 1.21 | 1.48 | 1.46 |
| 75 | 4.83 | K 49% | 1.22 | 0.95 | 1.34 | 1.17 |
| 76 | 4.90 | F 55% | 1.52 | 1.49 | 2.00 | 1.67 |
| 77 | 4.99 | F 46% | 1.16 | 1.87 | 1.06 | 1.36 |
| 78 | 5.02 | F 49% | 1.09 | 1.77 | 1.68 | 1.51 |
| 79 | 5.10 | F 65% | 1.26 | 1.31 | 1.17 | 1.25 |
| 80 | 5.15 | F 68% | 1.84 | 0.98 | 0.96 | 1.26 |
| 81 | 5.21 | F 62% | 1.70 | 1.48 | 1.57 | 1.58 |
| 82 | 5.22 | F 56% | 1.76 | 1.42 | 1.41 | 1.53 |
| 83 | 5.31 | F 62% | 1.47 | 1.15 | 1.27 | 1.30 |
| 84 | 5.32 | F 64% | 1.08 | 0.98 | 1.44 | 1.17 |
| 85 | 5.39 | F 67% | 1.42 | 1.48 | 1.50 | 1.46 |
| 86 | 5.42 | F 54% | 1.63 | 0.96 | 1.32 | 1.30 |
| 87 | 5.51 | F 73% | 1.45 | 0.81 | 0.76 | 1.00 |
| 88 | 5.53 | F 77% | 0.95 | 1.02 | 1.13 | 1.04 |
| 89 | 5.62 | F 72% | 1.28 | 1.35 | 1.32 | 1.32 |
| 90 | 5.63 | F 66% | 1.11 | 1.68 | 1.04 | 1.28 |
| 91 | 5.66 | F 66% | 1.15 | 1.40 | 1.23 | 1.26 |
| 92 | 5.72 | F 68% | 1.33 | 1.17 | 0.45 | 0.98 |
| 93 | 5.73 | F 63% | 0.98 | 1.20 | 1.03 | 1.07 |
| 94 | 5.81 | F 78% | 2.01 | 0.53 | 0.66 | 1.07 |
| 95 | 5.90 | F 75% | 1.09 | 1.21 | 1.30 | 1.20 |
| 96 | 5.97 | F 73% | 1.68 | 0.97 | 0.94 | 1.20 |
| 97 | 6.01 | F 78% | 1.23 | 1.40 | 1.27 | 1.30 |
| 98 | 6.03 | F 75% | 1.64 | 0.95 | 0.88 | 1.16 |
| 99 | 6.07 | F 72% | 1.16 | 1.01 | 0.80 | 0.99 |
| 100 | 6.09 | F 77% | 1.58 | 0.82 | 0.83 | 1.08 |
| 101 | 6.16 | F 72% | 1.69 | 0.78 | 1.21 | 1.23 |
| 102 | 6.20 | F 78% | 1.32 | 0.70 | 1.14 | 1.06 |
| 103 | 6.21 | F 76% | 1.14 | 0.84 | 0.96 | 0.98 |
| 104 | 6.29 | F 69% | 2.25 | 0.17 | 0.57 | 1.00 |
| 105 | 6.32 | F 73% | 1.81 | 0.47 | 0.67 | 0.98 |
| 106 | 6.41 | F 79% | 1.81 | 0.92 | 1.36 | 1.36 |
| 107 | 6.48 | F 78% | 1.73 | 0.44 | 0.86 | 1.01 |
| 108 | 6.57 | F 81% | 0.84 | 1.06 | 1.21 | 1.04 |
| 109 | 6.60 | F 79% | 1.84 | 0.62 | 0.95 | 1.14 |
| 110 | 6.68 | F 70% | 0.43 | 0.74 | 1.13 | 0.77 |
| 111 | 6.74 | F 79% | 0.84 | 1.00 | 0.37 | 0.74 |
| 112 | 6.81 | F 70% | 0.51 | 1.00 | 0.91 | 0.81 |
| 113 | 6.83 | F 83% | 0.88 | 0.62 | 0.65 | 0.72 |
| 114 | 6.90 | F 83% | 0.97 | 0.69 | 1.12 | 0.93 |
| 115 | 7.01 | F 81% | 0.67 | 1.01 | 0.79 | 0.82 |
| 116 | 7.10 | F 61% | 0.25 | 1.48 | 1.09 | 0.94 |
| 117 | 7.23 | F 85% | 0.95 | 0.60 | 0.91 | 0.82 |
| 118 | 7.29 | F 85% | 0.98 | 0.67 | 0.83 | 0.83 |
| 119 | 7.40 | F 79% | 0.57 | 1.36 | 0.87 | 0.93 |
| 120 | 7.51 | F 86% | 0.84 | 0.86 | 0.85 | 0.85 |
| 121 | 7.53 | F 82% | 0.73 | 0.85 | 1.25 | 0.94 |
| 122 | 7.67 | F 78% | 0.66 | 1.34 | 0.86 | 0.96 |
| 123 | 7.75 | F 88% | 1.22 | 0.80 | 0.50 | 0.84 |
| 124 | 7.96 | F 82% | 0.75 | 0.84 | 0.91 | 0.83 |
| 125 | 8.12 | F 91% | 0.73 | 0.94 | 1.04 | 0.91 |
| 126 | 8.14 | F 91% | 0.38 | 0.97 | 0.86 | 0.74 |
| 127 | 8.17 | F 90% | 1.31 | 0.67 | 0.45 | 0.81 |
| 128 | 8.31 | F 91% | 1.11 | 0.81 | 0.46 | 0.80 |
| 129 | 8.40 | F 91% | 1.66 | 0.52 | 0.46 | 0.88 |
| 130 | 8.45 | F 79% | 0.67 | 1.91 | 1.44 | 1.34 |
| 131 | 8.61 | F 84% | 0.73 | 0.72 | 1.12 | 0.86 |
| 132 | 8.75 | F 95% | 1.24 | 0.51 | 0.41 | 0.72 |
| 133 | 8.87 | F 84% | 0.46 | 0.71 | 1.19 | 0.79 |
| 134 | 9.03 | F 62% | 0.42 | 1.08 | 0.67 | 0.72 |
| 135 | 9.25 | F 89% | 1.69 | 0.32 | 0.44 | 0.82 |
| 136 | 9.35 | F 73% | 0.76 | 0.84 | 0.67 | 0.76 |
| 137 | 9.42 | F 97% | 2.48 | 1.36 | 0.71 | 1.52 |
| 138 | 9.60 | F 90% | 1.76 | 1.97 | 0.83 | 1.52 |
| 139 | 9.79 | F 80% | 0.51 | 0.71 | 0.10 | 0.44 |
| 140 | 9.80 | F 60% | 0.97 | 1.14 | 0.33 | 0.82 |
| 141 | 10.05 | F 88% | 0.64 | 0.69 | 0.91 | 0.75 |
| 142 | 10.15 | F 52% | 1.72 | 0.57 | 0.23 | 0.84 |
| 143 | 10.17 | F 77% | −0.60 | 0.43 | 0.01 | −0.05 |
| 144 | 10.31 | F 79% | 2.06 | 1.28 | 0.74 | 1.36 |
| 145 | 10.40 | F 60% | 2.01 | 0.42 | 0.30 | 0.91 |
| 146 | 10.44 | F 66% | 0.61 | 1.05 | 0.65 | 0.77 |
| 147 | 10.75 | F 88% | 0.80 | 0.31 | 0.26 | 0.46 |
| 148 | 10.80 | F 57% | 2.23 | 0.23 | 0.10 | 0.85 |
| 149 | 10.89 | F 66% | 0.56 | 1.09 | 0.19 | 0.61 |
| 150 | 10.99 | F 49% | 2.53 | 0.13 | 0.09 | 0.91 |
| 151 | 11.15 | F 84% | 0.70 | 0.83 | 0.27 | 0.60 |
| 152 | 11.25 | F 79% | 0.47 | 1.89 | 0.54 | 0.97 |
| 153 | 11.33 | F 58% | 2.17 | 0.19 | 0.11 | 0.83 |
| 154 | 11.67 | F 64% | 0.53 | 1.24 | 0.23 | 0.67 |
| 155 | 11.78 | F 82% | 0.42 | 1.24 | 1.04 | 0.90 |
| 156 | 11.90 | F 68% | 0.26 | 0.59 | 0.32 | 0.39 |
| 157 | 12.14 | F 87% | 0.37 | 0.74 | 0.04 | 0.38 |
| 158 | 12.27 | F 83% | 7.01 | 0.43 | 0.24 | 2.56 |
| 159 | 12.40 | F 67% | −0.05 | 0.85 | 0.70 | 0.50 |
| 160 | 12.46 | F 85% | 1.25 | 1.21 | 0.25 | 0.90 |
| 161 | 12.71 | F 69% | 2.68 | 0.63 | 0.43 | 1.25 |
| 162 | 12.75 | F 72% | 3.18 | 0.41 | 0.35 | 1.31 |
| 163 | 12.80 | F 64% | 6.53 | 0.39 | 0.23 | 2.39 |
| 164 | 13.32 | F 66% | 0.46 | 1.75 | 1.09 | 1.10 |
| 165 | 13.41 | F 72% | 0.23 | 1.99 | 0.69 | 0.97 |
| 166 | 13.64 | F 50% | 6.14 | −0.22 | −0.45 | 1.83 |
| 167 | 13.74 | F 87% | 0.65 | 1.28 | 0.55 | 0.83 |
| 168 | 13.85 | F 76% | 0.02 | 1.09 | 0.73 | 0.61 |
| 169 | 13.94 | F 82% | −0.03 | 1.36 | 0.55 | 0.63 |
| 170 | 14.14 | F 78% | 0.80 | 1.24 | 0.42 | 0.82 |
| 171 | 14.33 | F 81% | 0.45 | 1.19 | 0.34 | 0.66 |
| 172 | 14.60 | F 90% | 0.62 | 1.48 | 0.62 | 0.91 |
| 173 | 14.85 | F 84% | 0.83 | 1.87 | 0.43 | 1.05 |
| 174 | 15.07 | F 83% | 0.24 | 0.96 | 0.24 | 0.48 |
| 175 | 15.24 | F 83% | 0.49 | 1.01 | 0.70 | 0.73 |
| 176 | 15.44 | F 84% | 0.44 | 0.76 | 0.60 | 0.60 |
| 177 | 15.74 | F 74% | 0.42 | 0.84 | 0.96 | 0.74 |
| 178 | 15.83 | F 66% | 0.04 | 0.71 | 1.15 | 0.64 |
| 179 | 16.15 | F 83% | 0.48 | 0.60 | 0.79 | 0.62 |
| 180 | 16.46 | F 59% | −0.15 | 0.88 | 1.21 | 0.65 |

Over the whole mesh, with the branches numbered by frequency at each wave vector:

| Branch | Range (THz) | Mean γ | Its standard deviation | Heat capacity at 300 K (k) | Mostly |
| --- | --- | --- | --- | --- | --- |
| 1 | 0.18 to 1.22 | 2.41 | 0.50 | 0.998 | Sn 40% |
| 2 | 0.29 to 1.29 | 1.93 | 0.42 | 0.997 | Sn 42% |
| 3 | 0.46 to 1.44 | 2.19 | 0.51 | 0.996 | Sn 46% |
| 4 | 1.08 to 1.55 | 2.00 | 0.40 | 0.996 | Sn 44% |
| 5 | 1.24 to 1.63 | 1.81 | 0.43 | 0.995 | Sn 41% |
| 6 | 1.53 to 1.72 | 1.76 | 0.35 | 0.994 | Sn 43% |
| 7 | 1.60 to 1.86 | 1.82 | 0.30 | 0.994 | Sn 40% |
| 8 | 1.70 to 1.92 | 1.85 | 0.28 | 0.993 | F 40% |
| 9 | 1.76 to 2.00 | 1.86 | 0.27 | 0.992 | F 43% |
| 10 | 1.87 to 2.05 | 1.87 | 0.21 | 0.992 | F 47% |
| 11 | 1.92 to 2.09 | 1.71 | 0.23 | 0.991 | F 47% |
| 12 | 1.97 to 2.17 | 1.72 | 0.20 | 0.991 | F 45% |
| 13 | 2.02 to 2.23 | 1.65 | 0.18 | 0.990 | F 43% |
| 14 | 2.09 to 2.30 | 1.70 | 0.23 | 0.990 | F 43% |
| 15 | 2.16 to 2.37 | 1.69 | 0.25 | 0.989 | F 43% |
| 16 | 2.23 to 2.43 | 1.63 | 0.24 | 0.988 | F 46% |
| 17 | 2.32 to 2.49 | 1.60 | 0.23 | 0.988 | F 45% |
| 18 | 2.38 to 2.53 | 1.54 | 0.23 | 0.987 | F 48% |
| 19 | 2.42 to 2.59 | 1.61 | 0.23 | 0.987 | F 44% |
| 20 | 2.49 to 2.66 | 1.61 | 0.19 | 0.986 | F 41% |
| 21 | 2.54 to 2.70 | 1.64 | 0.19 | 0.985 | F 42% |
| 22 | 2.61 to 2.77 | 1.63 | 0.19 | 0.985 | F 41% |
| 23 | 2.67 to 2.83 | 1.60 | 0.20 | 0.984 | F 42% |
| 24 | 2.72 to 2.88 | 1.62 | 0.21 | 0.983 | F 42% |
| 25 | 2.76 to 2.91 | 1.59 | 0.21 | 0.983 | F 43% |
| 26 | 2.80 to 2.97 | 1.63 | 0.24 | 0.982 | F 43% |
| 27 | 2.86 to 3.03 | 1.61 | 0.17 | 0.982 | F 42% |
| 28 | 2.89 to 3.07 | 1.63 | 0.15 | 0.981 | F 41% |
| 29 | 2.97 to 3.13 | 1.69 | 0.17 | 0.980 | K 40% |
| 30 | 3.04 to 3.18 | 1.64 | 0.14 | 0.980 | K 41% |
| 31 | 3.10 to 3.22 | 1.66 | 0.18 | 0.979 | K 43% |
| 32 | 3.15 to 3.25 | 1.66 | 0.18 | 0.978 | K 42% |
| 33 | 3.19 to 3.29 | 1.69 | 0.19 | 0.978 | K 44% |
| 34 | 3.23 to 3.33 | 1.72 | 0.17 | 0.977 | K 45% |
| 35 | 3.27 to 3.37 | 1.80 | 0.27 | 0.977 | K 48% |
| 36 | 3.30 to 3.40 | 1.71 | 0.22 | 0.976 | K 47% |
| 37 | 3.34 to 3.46 | 1.72 | 0.17 | 0.976 | K 50% |
| 38 | 3.38 to 3.50 | 1.72 | 0.17 | 0.975 | K 51% |
| 39 | 3.42 to 3.52 | 1.73 | 0.17 | 0.975 | K 51% |
| 40 | 3.46 to 3.57 | 1.70 | 0.16 | 0.974 | K 51% |
| 41 | 3.50 to 3.58 | 1.71 | 0.13 | 0.974 | K 52% |
| 42 | 3.54 to 3.62 | 1.80 | 0.16 | 0.973 | K 53% |
| 43 | 3.58 to 3.66 | 1.78 | 0.16 | 0.973 | K 53% |
| 44 | 3.61 to 3.71 | 1.76 | 0.16 | 0.972 | K 53% |
| 45 | 3.65 to 3.72 | 1.76 | 0.16 | 0.972 | K 50% |
| 46 | 3.68 to 3.76 | 1.74 | 0.15 | 0.971 | K 50% |
| 47 | 3.72 to 3.79 | 1.71 | 0.18 | 0.970 | K 50% |
| 48 | 3.76 to 3.85 | 1.69 | 0.13 | 0.970 | K 50% |
| 49 | 3.78 to 3.87 | 1.70 | 0.16 | 0.969 | K 51% |
| 50 | 3.82 to 3.91 | 1.68 | 0.14 | 0.969 | K 50% |
| 51 | 3.86 to 3.94 | 1.69 | 0.13 | 0.968 | K 52% |
| 52 | 3.88 to 3.98 | 1.71 | 0.13 | 0.968 | K 53% |
| 53 | 3.92 to 4.02 | 1.68 | 0.15 | 0.967 | K 51% |
| 54 | 3.95 to 4.05 | 1.70 | 0.15 | 0.966 | K 50% |
| 55 | 3.98 to 4.09 | 1.66 | 0.15 | 0.966 | K 50% |
| 56 | 4.01 to 4.13 | 1.66 | 0.12 | 0.965 | K 49% |
| 57 | 4.06 to 4.17 | 1.66 | 0.11 | 0.965 | K 49% |
| 58 | 4.08 to 4.21 | 1.65 | 0.13 | 0.964 | K 49% |
| 59 | 4.14 to 4.24 | 1.63 | 0.13 | 0.963 | K 49% |
| 60 | 4.18 to 4.27 | 1.67 | 0.12 | 0.963 | K 48% |
| 61 | 4.20 to 4.32 | 1.66 | 0.14 | 0.962 | K 48% |
| 62 | 4.25 to 4.36 | 1.65 | 0.14 | 0.961 | K 49% |
| 63 | 4.30 to 4.39 | 1.62 | 0.13 | 0.961 | K 48% |
| 64 | 4.34 to 4.43 | 1.57 | 0.15 | 0.960 | K 47% |
| 65 | 4.39 to 4.47 | 1.59 | 0.14 | 0.959 | K 47% |
| 66 | 4.42 to 4.50 | 1.60 | 0.14 | 0.959 | K 46% |
| 67 | 4.47 to 4.55 | 1.59 | 0.11 | 0.958 | K 44% |
| 68 | 4.51 to 4.60 | 1.55 | 0.14 | 0.957 | F 45% |
| 69 | 4.55 to 4.63 | 1.54 | 0.13 | 0.956 | F 46% |
| 70 | 4.59 to 4.68 | 1.54 | 0.13 | 0.955 | F 48% |
| 71 | 4.63 to 4.75 | 1.52 | 0.12 | 0.954 | F 48% |
| 72 | 4.67 to 4.82 | 1.48 | 0.12 | 0.953 | F 52% |
| 73 | 4.72 to 4.89 | 1.48 | 0.13 | 0.952 | F 52% |
| 74 | 4.77 to 4.94 | 1.50 | 0.16 | 0.952 | F 53% |
| 75 | 4.82 to 4.98 | 1.48 | 0.14 | 0.951 | F 53% |
| 76 | 4.86 to 5.03 | 1.50 | 0.11 | 0.950 | F 55% |
| 77 | 4.90 to 5.05 | 1.44 | 0.10 | 0.949 | F 55% |
| 78 | 4.95 to 5.11 | 1.44 | 0.11 | 0.948 | F 56% |
| 79 | 5.01 to 5.15 | 1.36 | 0.15 | 0.947 | F 57% |
| 80 | 5.05 to 5.18 | 1.31 | 0.11 | 0.946 | F 59% |
| 81 | 5.10 to 5.23 | 1.32 | 0.11 | 0.945 | F 59% |
| 82 | 5.15 to 5.28 | 1.32 | 0.11 | 0.944 | F 58% |
| 83 | 5.22 to 5.35 | 1.23 | 0.10 | 0.943 | F 61% |
| 84 | 5.25 to 5.42 | 1.28 | 0.11 | 0.942 | F 59% |
| 85 | 5.29 to 5.46 | 1.26 | 0.10 | 0.941 | F 63% |
| 86 | 5.36 to 5.53 | 1.21 | 0.09 | 0.939 | F 62% |
| 87 | 5.43 to 5.57 | 1.21 | 0.08 | 0.938 | F 62% |
| 88 | 5.48 to 5.60 | 1.19 | 0.08 | 0.937 | F 63% |
| 89 | 5.51 to 5.66 | 1.19 | 0.07 | 0.936 | F 64% |
| 90 | 5.55 to 5.72 | 1.21 | 0.07 | 0.935 | F 65% |
| 91 | 5.62 to 5.75 | 1.19 | 0.08 | 0.934 | F 64% |
| 92 | 5.66 to 5.78 | 1.15 | 0.08 | 0.933 | F 64% |
| 93 | 5.73 to 5.85 | 1.16 | 0.10 | 0.932 | F 69% |
| 94 | 5.78 to 5.91 | 1.14 | 0.08 | 0.930 | F 72% |
| 95 | 5.84 to 5.94 | 1.13 | 0.08 | 0.929 | F 73% |
| 96 | 5.89 to 5.98 | 1.11 | 0.09 | 0.928 | F 72% |
| 97 | 5.95 to 6.03 | 1.15 | 0.09 | 0.927 | F 74% |
| 98 | 5.99 to 6.08 | 1.13 | 0.08 | 0.926 | F 74% |
| 99 | 6.05 to 6.13 | 1.12 | 0.09 | 0.925 | F 75% |
| 100 | 6.09 to 6.21 | 1.09 | 0.09 | 0.923 | F 74% |
| 101 | 6.14 to 6.26 | 1.06 | 0.09 | 0.922 | F 76% |
| 102 | 6.20 to 6.35 | 1.01 | 0.09 | 0.920 | F 77% |
| 103 | 6.24 to 6.40 | 0.98 | 0.09 | 0.919 | F 73% |
| 104 | 6.28 to 6.46 | 0.99 | 0.11 | 0.917 | F 73% |
| 105 | 6.34 to 6.52 | 1.01 | 0.08 | 0.916 | F 74% |
| 106 | 6.40 to 6.56 | 1.01 | 0.11 | 0.915 | F 73% |
| 107 | 6.43 to 6.62 | 0.97 | 0.07 | 0.914 | F 74% |
| 108 | 6.48 to 6.67 | 0.93 | 0.09 | 0.912 | F 75% |
| 109 | 6.56 to 6.75 | 0.95 | 0.10 | 0.910 | F 76% |
| 110 | 6.62 to 6.81 | 0.89 | 0.08 | 0.909 | F 76% |
| 111 | 6.66 to 6.88 | 0.90 | 0.08 | 0.907 | F 77% |
| 112 | 6.75 to 7.00 | 0.93 | 0.08 | 0.905 | F 79% |
| 113 | 6.85 to 7.07 | 0.91 | 0.12 | 0.903 | F 81% |
| 114 | 6.91 to 7.10 | 0.94 | 0.08 | 0.901 | F 79% |
| 115 | 7.00 to 7.16 | 0.92 | 0.07 | 0.899 | F 81% |
| 116 | 7.04 to 7.30 | 0.89 | 0.06 | 0.897 | F 79% |
| 117 | 7.19 to 7.38 | 0.87 | 0.05 | 0.894 | F 84% |
| 118 | 7.27 to 7.46 | 0.85 | 0.07 | 0.892 | F 83% |
| 119 | 7.36 to 7.53 | 0.89 | 0.07 | 0.889 | F 84% |
| 120 | 7.47 to 7.61 | 0.87 | 0.07 | 0.887 | F 84% |
| 121 | 7.54 to 7.72 | 0.90 | 0.07 | 0.885 | F 83% |
| 122 | 7.64 to 7.79 | 0.86 | 0.05 | 0.882 | F 84% |
| 123 | 7.72 to 7.85 | 0.85 | 0.05 | 0.880 | F 83% |
| 124 | 7.83 to 8.03 | 0.84 | 0.04 | 0.877 | F 83% |
| 125 | 7.93 to 8.12 | 0.89 | 0.05 | 0.873 | F 86% |
| 126 | 8.02 to 8.26 | 0.83 | 0.09 | 0.870 | F 86% |
| 127 | 8.12 to 8.31 | 0.80 | 0.08 | 0.868 | F 85% |
| 128 | 8.23 to 8.49 | 0.80 | 0.07 | 0.864 | F 88% |
| 129 | 8.33 to 8.53 | 0.86 | 0.07 | 0.861 | F 85% |
| 130 | 8.45 to 8.58 | 0.92 | 0.17 | 0.858 | F 83% |
| 131 | 8.59 to 8.72 | 0.89 | 0.08 | 0.855 | F 84% |
| 132 | 8.68 to 8.96 | 0.79 | 0.05 | 0.850 | F 83% |
| 133 | 8.87 to 9.14 | 0.89 | 0.16 | 0.843 | F 85% |
| 134 | 9.00 to 9.20 | 0.74 | 0.10 | 0.840 | F 75% |
| 135 | 9.21 to 9.34 | 0.78 | 0.07 | 0.836 | F 79% |
| 136 | 9.31 to 9.51 | 0.84 | 0.16 | 0.831 | F 79% |
| 137 | 9.44 to 9.60 | 0.95 | 0.30 | 0.827 | F 80% |
| 138 | 9.54 to 9.77 | 0.97 | 0.30 | 0.823 | F 82% |
| 139 | 9.67 to 9.91 | 0.75 | 0.29 | 0.818 | F 81% |
| 140 | 9.80 to 9.99 | 0.78 | 0.16 | 0.815 | F 81% |
| 141 | 9.96 to 10.10 | 0.76 | 0.12 | 0.811 | F 77% |
| 142 | 10.09 to 10.22 | 0.70 | 0.20 | 0.806 | F 74% |
| 143 | 10.15 to 10.32 | 0.58 | 0.27 | 0.803 | F 76% |
| 144 | 10.25 to 10.43 | 0.80 | 0.23 | 0.801 | F 69% |
| 145 | 10.34 to 10.51 | 0.88 | 0.23 | 0.798 | F 63% |
| 146 | 10.42 to 10.61 | 0.99 | 0.33 | 0.794 | F 66% |
| 147 | 10.61 to 10.80 | 0.83 | 0.11 | 0.789 | F 64% |
| 148 | 10.73 to 10.88 | 0.79 | 0.14 | 0.784 | F 74% |
| 149 | 10.86 to 10.98 | 0.85 | 0.13 | 0.781 | F 72% |
| 150 | 10.93 to 11.07 | 0.78 | 0.16 | 0.777 | F 73% |
| 151 | 11.05 to 11.23 | 0.88 | 0.17 | 0.773 | F 75% |
| 152 | 11.19 to 11.38 | 1.01 | 0.28 | 0.767 | F 75% |
| 153 | 11.29 to 11.57 | 0.94 | 0.20 | 0.763 | F 67% |
| 154 | 11.39 to 11.72 | 0.94 | 0.26 | 0.758 | F 73% |
| 155 | 11.51 to 11.87 | 1.03 | 0.28 | 0.752 | F 71% |
| 156 | 11.63 to 12.00 | 0.88 | 0.30 | 0.748 | F 75% |
| 157 | 11.75 to 12.21 | 0.95 | 0.36 | 0.744 | F 77% |
| 158 | 11.86 to 12.26 | 1.16 | 0.47 | 0.740 | F 77% |
| 159 | 12.10 to 12.40 | 0.76 | 0.28 | 0.734 | F 75% |
| 160 | 12.19 to 12.70 | 1.04 | 0.33 | 0.728 | F 76% |
| 161 | 12.35 to 12.73 | 1.26 | 0.32 | 0.723 | F 75% |
| 162 | 12.55 to 12.92 | 1.16 | 0.43 | 0.716 | F 76% |
| 163 | 12.85 to 13.10 | 1.04 | 0.15 | 0.708 | F 72% |
| 164 | 13.07 to 13.34 | 0.98 | 0.13 | 0.698 | F 74% |
| 165 | 13.24 to 13.56 | 1.07 | 0.12 | 0.690 | F 68% |
| 166 | 13.46 to 13.77 | 1.15 | 0.19 | 0.684 | F 68% |
| 167 | 13.66 to 14.00 | 0.81 | 0.11 | 0.675 | F 78% |
| 168 | 13.88 to 14.22 | 0.80 | 0.11 | 0.667 | F 79% |
| 169 | 13.97 to 14.46 | 0.74 | 0.11 | 0.661 | F 78% |
| 170 | 14.20 to 14.74 | 0.92 | 0.08 | 0.651 | F 79% |
| 171 | 14.31 to 14.87 | 0.93 | 0.10 | 0.645 | F 81% |
| 172 | 14.57 to 15.07 | 0.79 | 0.10 | 0.637 | F 81% |
| 173 | 14.82 to 15.21 | 0.92 | 0.08 | 0.631 | F 82% |
| 174 | 15.03 to 15.44 | 0.75 | 0.16 | 0.624 | F 82% |
| 175 | 15.13 to 15.73 | 0.73 | 0.09 | 0.617 | F 80% |
| 176 | 15.41 to 15.90 | 0.70 | 0.08 | 0.607 | F 74% |
| 177 | 15.75 to 16.05 | 0.73 | 0.07 | 0.601 | F 72% |
| 178 | 15.79 to 16.20 | 0.75 | 0.05 | 0.594 | F 73% |
| 179 | 16.04 to 16.48 | 0.68 | 0.05 | 0.586 | F 77% |
| 180 | 16.45 to 16.70 | 0.70 | 0.07 | 0.574 | F 61% |

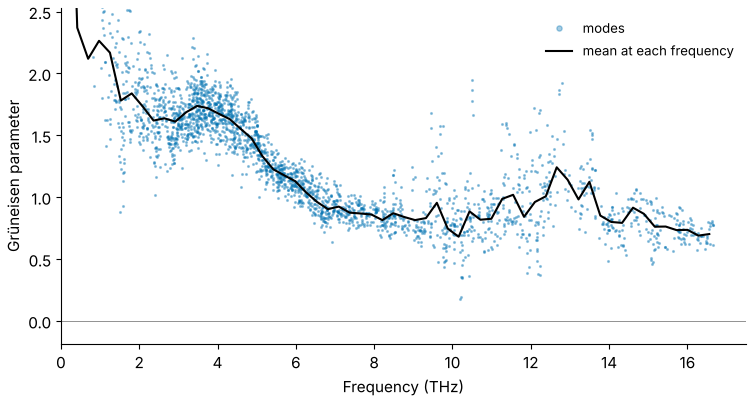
The volume Grüneisen parameters of 2,500 modes of ordering F2-7 picked at random from the mesh, of which 15 lie outside the plot. A positive one softens as the crystal swells. Modes with a negative one hold 0.0% of the heat capacity at 300 K.

#### Expansion to first order

Warming at a fixed cell builds up a thermal pressure, positive in compression, whose slope with temperature is Σ c·γᵢ/V over the modes, where c is a mode's heat capacity. Letting the cell yield turns that into α = S·Σ c·γ/V. At 300 K, Cv = 2.6699 k per atom and V = 15.211 Å³ per atom, so Cv/V = 2.4234 MPa/K.

| Direction | γ, weighted by heat capacity | Thermal pressure's slope (MPa/K) | α (10⁻⁶/K) |
| --- | --- | --- | --- |
| xx | 1.286 | 3.117 | 18.56 |
| yy | 1.343 | 3.254 | 26.51 |
| zz | 1.289 | 3.123 | 33.83 |
| yz | −0.049 | −0.119 | −11.69 |
| xz | 0.020 | 0.049 | 8.67 |
| xy | 0.017 | 0.041 | 1.72 |

The first three add up to a volume coefficient of 78.9×10⁻⁶/K, and the shears are engineering strains. The tensor's principal values are 16.8, 24.5, 37.7×10⁻⁶/K. Zero-point motion alone swells the static cell by 1.14% in volume. The heat capacity at constant pressure adds T·V·α·C·α, which is 0.0832 k per atom at 300 K.

| T (K) | γ = αBV/Cv | α along a (10⁻⁶/K) | along b | along c | α volume | Volume over the static one (%) | Cp (J/(K mol of atoms)) |
| --- | --- | --- | --- | --- | --- | --- | --- |
| 30 | 1.927 | −0.09 | 3.61 | 7.21 | 11.55 | 1.146 | 2.212 |
| 40 | 1.818 | 0.93 | 6.21 | 11.14 | 19.35 | 1.161 | 3.931 |
| 50 | 1.739 | 2.30 | 8.69 | 14.72 | 26.93 | 1.184 | 5.728 |
| 75 | 1.600 | 5.81 | 13.61 | 21.47 | 42.28 | 1.272 | 9.799 |
| 100 | 1.510 | 8.82 | 16.97 | 25.64 | 52.83 | 1.392 | 13.010 |
| 125 | 1.449 | 11.26 | 19.38 | 28.23 | 60.20 | 1.534 | 15.490 |
| 150 | 1.407 | 13.19 | 21.15 | 29.93 | 65.50 | 1.691 | 17.409 |
| 200 | 1.356 | 15.87 | 23.50 | 31.91 | 72.37 | 2.037 | 20.077 |
| 250 | 1.327 | 17.51 | 24.92 | 32.97 | 76.39 | 2.410 | 21.764 |
| 300 | 1.311 | 18.55 | 25.81 | 33.60 | 78.90 | 2.799 | 22.891 |
| 350 | 1.300 | 19.24 | 26.40 | 34.01 | 80.54 | 3.198 | 23.688 |
| 400 | 1.293 | 19.72 | 26.81 | 34.28 | 81.67 | 3.603 | 24.284 |
| 450 | 1.288 | 20.06 | 27.10 | 34.47 | 82.48 | 4.014 | 24.751 |
| 500 | 1.284 | 20.31 | 27.32 | 34.61 | 83.07 | 4.428 | 25.133 |
| 600 | 1.279 | 20.65 | 27.61 | 34.80 | 83.87 | 5.263 | 25.736 |
| 700 | 1.276 | 20.86 | 27.79 | 34.91 | 84.36 | 6.104 | 26.215 |

Under 30 K the mesh is too coarse for the few modes that count. By 800 K the strain from warming has passed 1.7% in the mean or 3% in one direction, and a theory of first order gives no value.

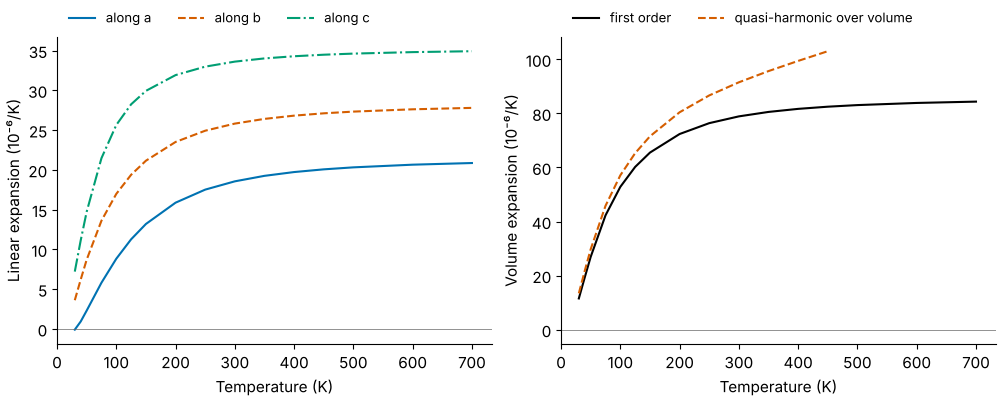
The coefficients of thermal expansion of ordering F2-7, along the conventional cell's axes to first order (left) and of its volume (right). The first-order curves end before the strain from warming passes 1.7% in the mean or 3% in one direction. The quasi-harmonic curve ends where its least free energy leaves the volumes in the fit, or at 1,000 K.

#### The quasi-harmonic approximation over volume

At each of these volumes the cell's shape and the atoms were relaxed in the static potential, and the phonons were calculated again. Energies are in meV per atom, the static one being measured from the static minimum.

| Change (%) | Volume (Å³/atom) | Static energy | Static pressure (GPa) | Lowest mode (THz) | Mean (THz) | Phonons' free energy at 0 K | 300 K | 600 K | 900 K | In the fit |
| --- | --- | --- | --- | --- | --- | --- | --- | --- | --- | --- |
| −3.5 | 14.678 | 2.56 | 1.611 | 0.21 | 6.973 | 43.26 | 0.27 | −114.71 | −268.60 | yes |
| −2.0 | 14.907 | 0.81 | 0.871 | 0.20 | 6.856 | 42.53 | −1.38 | −117.78 | −273.15 | yes |
| −1.0 | 15.059 | 0.20 | 0.419 | 0.19 | 6.782 | 42.07 | −2.46 | −119.80 | −276.13 | yes |
| 0.0 | 15.211 | 0.00 | 0.000 | 0.18 | 6.710 | 41.63 | −3.54 | −121.83 | −279.13 | yes |
| 1.0 | 15.363 | 0.19 | −0.387 | 0.17 | 6.642 | 41.20 | −4.61 | −123.83 | −282.11 | yes |
| 2.0 | 15.515 | 0.72 | −0.742 | 0.15 | 6.577 | 40.80 | −5.66 | −125.82 | −285.05 | yes |
| 3.5 | 15.743 | 2.13 | −1.217 | 0.13 | 6.486 | 40.24 | −7.18 | −128.71 | −289.34 | yes |
| 5.0 | 15.971 | 4.15 | −1.621 | 0.09 | 6.405 | 39.73 | −8.64 | −131.49 | −293.48 | yes |
| 7.0 | 16.276 | 7.65 | −2.030 | 0.09i | 6.314 | 39.17 | −10.56 | −135.20 | −298.99 | no |
| 9.5 | 16.656 | 12.75 | −2.190 | 0.41i | 6.280 | 38.96 | −11.79 | −137.57 | −302.48 | no |

Modes that are imaginary or under 0.1 THz are left out of the sums, and take their entropy with them. So the fit uses the longest run of volumes round the static one in which a real lowest mode keeps a third of its frequency, the share that is left out changes by under 0.05%, the cell relaxed, and the results lie on smooth curves.

The static energy is fitted by a third-order Birch–Murnaghan curve, which gives the calculated pressures within 0.02 GPa, and the phonons' free energy by a parabola, which misses it at 300 K by at most 0.017 meV per atom. Their sum F is least at the equilibrium volume. There B = V·∂²F/∂V², α = (∂s/∂V)/B with s the entropy, and Cp = Cv + T·V·B·α².

| T (K) | Volume (Å³/atom) | B (GPa) | α volume (10⁻⁶/K) | The same to first order | Cp (J/(K mol of atoms)) |
| --- | --- | --- | --- | --- | --- |
| 0 | 15.3815 | 39.1 | 0.0 | 0.0 | 0.000 |
| 50 | 15.3902 | 38.7 | 29.8 | 26.9 | 5.886 |
| 75 | 15.4047 | 38.3 | 45.8 | 42.3 | 9.978 |
| 100 | 15.4248 | 37.9 | 57.1 | 52.8 | 13.194 |
| 125 | 15.4484 | 37.4 | 65.3 | 60.2 | 15.677 |
| 150 | 15.4749 | 36.9 | 71.5 | 65.5 | 17.598 |
| 200 | 15.5340 | 35.9 | 80.4 | 72.4 | 20.273 |
| 250 | 15.5993 | 34.8 | 86.7 | 76.4 | 21.972 |
| 300 | 15.6688 | 33.8 | 91.5 | 78.9 | 23.120 |
| 350 | 15.7425 | 32.8 | 95.7 | 80.5 | 23.949 |
| 400 | 15.8194 | 31.7 | 99.4 | 81.7 | 24.587 |
| 450 | 15.8996 | 30.7 | 103.0 | 82.5 | 25.107 |

By 500 K the least free energy has left the volumes in the fit, and no value is given.

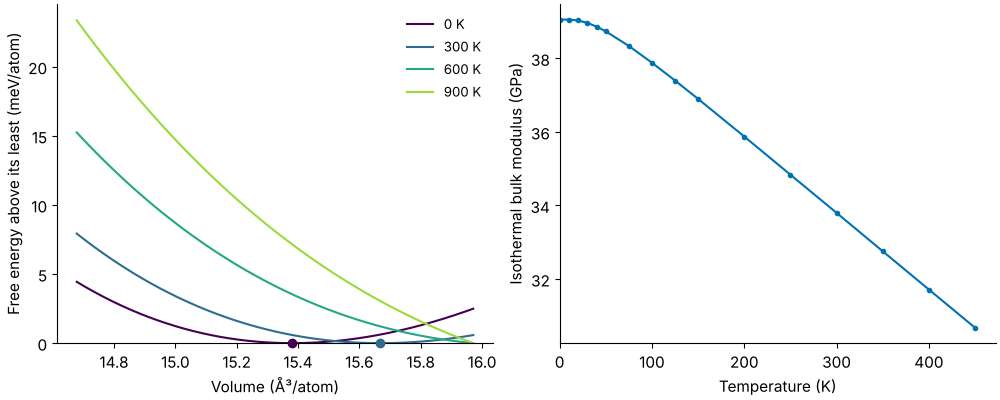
The fitted quasi-harmonic free energy of ordering F2-7 against volume, each curve measured from its own lowest value, with a dot on each minimum that lies inside the range (left). The bulk modulus is the curvature at the minimum (right).

#### Error bars

The first-order calculation was repeated with a supercell of 180 atoms, a mesh of 6×6×4 and strains of ±1.0%. Its lowest mode is 0.06 THz. At 300 K the two runs give the following.

| Run | α along a (10⁻⁶/K) | along b | along c | α volume | γ = αBV/Cv | Static B (GPa) | Cp (J/(K mol of atoms)) | Entropy (J/(K mol of atoms)) |
| --- | --- | --- | --- | --- | --- | --- | --- | --- |
| Main | 18.55 | 25.81 | 33.60 | 78.90 | 1.31 | 40.26 | 22.89 | 29.12 |
| Repeated | 18.14 | 26.65 | 34.57 | 80.54 | 1.34 | 40.27 | 22.92 | 29.21 |

The fit over volume was repeated without an outer volume.

| Fit | B (GPa) | α volume (10⁻⁶/K) |
| --- | --- | --- |
| All volumes | 33.80 | 91.50 |
| Without the smallest | 33.96 | 90.80 |
| Without the largest | 33.77 | 92.73 |

The potential was tested against r²SCAN+rVV10 in a cell of 60 atoms of ordering F2-7, at rest and with every atom moved at random by about 0.06 Å along each axis, one way and then the opposite way. The part of the forces that changes sign is harmonic, and the part that keeps its sign is anharmonic.

| Part | DFT's rms force (eV/Å) | The potential's over DFT's, by least squares | Rms miss |
| --- | --- | --- | --- |
| Harmonic | 0.4918 | 0.99 | 4% |
| Anharmonic | 0.1467 | 1.00 | 3% |

Scaling each set of constants to match DFT gives a further row. The expansion goes as the cubic constants over the square of the harmonic ones, γ as their plain ratio, B as the harmonic ones, and the entropy as −1.5R times their logarithm.

| Value | Source | Arithmetic | Change |
| --- | --- | --- | --- |
| Volume expansion, first order (10⁻⁶/K) | supercell, mesh and strain | 80.54 − 78.90 | 1.64 |
| Volume expansion, first order (10⁻⁶/K) | the two theories | 91.50 − 78.90 | 12.60 |
| Volume expansion, first order (10⁻⁶/K) | the potential against DFT | 78.90 × (0.99²/1.00 − 1) | −1.57 |
| Volume expansion, quasi-harmonic over volume (10⁻⁶/K) | the two theories | 78.90 − 91.50 | −12.60 |
| Volume expansion, quasi-harmonic over volume (10⁻⁶/K) | the fit's range | 92.73 − 91.50 | 1.23 |
| Volume expansion, quasi-harmonic over volume (10⁻⁶/K) | the potential against DFT | 91.50 × (0.99²/1.00 − 1) | −1.82 |
| Grüneisen parameter, αBV/Cv | supercell, mesh and strain | 1.34 − 1.31 | 0.03 |
| Grüneisen parameter, αBV/Cv | the two theories | 12.60 × 0.0166, which is BV/Cv in 10⁶ K | 0.21 |
| Grüneisen parameter, αBV/Cv | the potential against DFT | 1.31 × (0.99/1.00 − 1) | −0.01 |
| Cp (J/(K mol of atoms)) | supercell, mesh and strain | 22.92 − 22.89 | 0.03 |
| Cp (J/(K mol of atoms)) | the expansion's bar | 2 × 12.80/78.90 × 0.69, which is Cp − Cv | 0.22 |
| Vibrational entropy (J/(K mol of atoms)) | supercell, mesh and strain | 29.21 − 29.12 | 0.09 |
| Vibrational entropy (J/(K mol of atoms)) | the potential against DFT | 1.5R × ln 0.99 | −0.13 |
| Static bulk modulus (GPa) | supercell, mesh and strain | 40.27 − 40.26 | 0.01 |
| Static bulk modulus (GPa) | the potential against DFT | 40.26 × (1/0.99 − 1) | 0.41 |
| Bulk modulus, quasi-harmonic over volume (GPa) | the fit's range | 33.96 − 33.80 | 0.16 |
| Bulk modulus, quasi-harmonic over volume (GPa) | the potential against DFT | 33.80 × (1/0.99 − 1) | 0.34 |

A value's bar is the root of the sum of the squares of its changes, and at least one in the last place that is printed.

### Ordering F2-1

The ordering (P1, 60 atoms) was taken from DFT and relaxed again in the learned potential, since phonons need a structure at rest in the forces that are used. Its volume went from 15.067 to 15.206 Å³ per atom, a change of 0.9%, and the furthest that an atom moved within the cell was 0.079 Å. The conventional cell is then a = 8.107, b = 9.860 and c = 12.729 Å, with α = 81.1°, β = 81.3° and γ = 65.7°.

The force constants come from moving each of the 60 atoms of the primitive cell by ±0.02 Å along three axes, in a supercell of 480 atoms whose shortest repeat is 19.2 Å. On a mesh of 8×6×4 wave vectors, which avoids Γ, the frequencies reach 16.54 THz and average 6.71 THz. The lowest is 0.18 THz, so none is imaginary.

The mesh's modes are spread as follows, per atom of the crystal. Each mode is divided among the elements by their shares of its kinetic energy.

| Frequency (THz) | All | F | Mg | K | Zn | Sn |
| --- | --- | --- | --- | --- | --- | --- |
| 0.00 to 0.55 | 0.0019 | 0.0006 | 0.0001 | 0.0004 | 0.0002 | 0.0006 |
| 0.55 to 1.10 | 0.0160 | 0.0051 | 0.0005 | 0.0033 | 0.0012 | 0.0059 |
| 1.10 to 1.65 | 0.0785 | 0.0283 | 0.0010 | 0.0117 | 0.0026 | 0.0349 |
| 1.65 to 2.21 | 0.1297 | 0.0549 | 0.0016 | 0.0244 | 0.0048 | 0.0439 |
| 2.21 to 2.76 | 0.1514 | 0.0655 | 0.0021 | 0.0456 | 0.0081 | 0.0301 |
| 2.76 to 3.31 | 0.1938 | 0.0778 | 0.0029 | 0.0779 | 0.0115 | 0.0236 |
| 3.31 to 3.86 | 0.2491 | 0.0890 | 0.0037 | 0.1245 | 0.0123 | 0.0196 |
| 3.86 to 4.41 | 0.2408 | 0.0920 | 0.0039 | 0.1191 | 0.0122 | 0.0136 |
| 4.41 to 4.96 | 0.2069 | 0.1007 | 0.0036 | 0.0806 | 0.0104 | 0.0116 |
| 4.96 to 5.51 | 0.1939 | 0.1131 | 0.0030 | 0.0521 | 0.0128 | 0.0129 |
| 5.51 to 6.07 | 0.1792 | 0.1224 | 0.0030 | 0.0290 | 0.0145 | 0.0103 |
| 6.07 to 6.62 | 0.1495 | 0.1145 | 0.0033 | 0.0120 | 0.0135 | 0.0063 |
| 6.62 to 7.17 | 0.1182 | 0.0947 | 0.0034 | 0.0053 | 0.0107 | 0.0041 |
| 7.17 to 7.72 | 0.1118 | 0.0922 | 0.0048 | 0.0036 | 0.0068 | 0.0044 |
| 7.72 to 8.27 | 0.0925 | 0.0757 | 0.0083 | 0.0021 | 0.0038 | 0.0027 |
| 8.27 to 8.82 | 0.0908 | 0.0737 | 0.0091 | 0.0018 | 0.0035 | 0.0027 |
| 8.82 to 9.37 | 0.0523 | 0.0413 | 0.0076 | 0.0009 | 0.0018 | 0.0007 |
| 9.37 to 9.93 | 0.0830 | 0.0660 | 0.0113 | 0.0013 | 0.0025 | 0.0019 |
| 9.93 to 10.48 | 0.0748 | 0.0610 | 0.0092 | 0.0009 | 0.0016 | 0.0021 |
| 10.48 to 11.03 | 0.0722 | 0.0566 | 0.0117 | 0.0006 | 0.0016 | 0.0017 |
| 11.03 to 11.58 | 0.0571 | 0.0396 | 0.0140 | 0.0005 | 0.0011 | 0.0019 |
| 11.58 to 12.13 | 0.0700 | 0.0470 | 0.0179 | 0.0005 | 0.0024 | 0.0022 |
| 12.13 to 12.68 | 0.0767 | 0.0541 | 0.0166 | 0.0004 | 0.0037 | 0.0020 |
| 12.68 to 13.24 | 0.0335 | 0.0252 | 0.0061 | 0.0001 | 0.0013 | 0.0008 |
| 13.24 to 13.79 | 0.0549 | 0.0377 | 0.0142 | 0.0002 | 0.0015 | 0.0013 |
| 13.79 to 14.34 | 0.0410 | 0.0307 | 0.0077 | 0.0002 | 0.0008 | 0.0016 |
| 14.34 to 14.89 | 0.0458 | 0.0357 | 0.0071 | 0.0003 | 0.0013 | 0.0014 |
| 14.89 to 15.44 | 0.0460 | 0.0372 | 0.0058 | 0.0003 | 0.0007 | 0.0020 |
| 15.44 to 15.99 | 0.0516 | 0.0393 | 0.0098 | 0.0003 | 0.0005 | 0.0016 |
| 15.99 to 16.54 | 0.0372 | 0.0284 | 0.0068 | 0.0002 | 0.0003 | 0.0015 |

#### Heat capacity and entropy

With x = hν/kT, a mode adds k·x²eˣ/(eˣ − 1)² to the heat capacity, k[x/(eˣ − 1) − ln(1 − e⁻ˣ)] to the entropy, and hν/2 + kT ln(1 − e⁻ˣ) to the free energy. These are averaged over the mesh, and given per atom. The mean square frequency is 60.27 THz², which corresponds to a Debye temperature of (h/k)·√(5⟨ν²⟩/3) = 481 K.

| T (K) | Free energy (meV) | Energy (meV) | Entropy (k) | Cv (k) | Cv (J/(g K)) |
| --- | --- | --- | --- | --- | --- |
| 0 | 41.65 | 41.65 | 0.0000 | 0.0000 | 0.0000 |
| 30 | 41.58 | 41.85 | 0.1024 | 0.2647 | 0.0647 |
| 40 | 41.45 | 42.16 | 0.2063 | 0.4711 | 0.1152 |
| 50 | 41.22 | 42.66 | 0.3346 | 0.6863 | 0.1678 |
| 75 | 40.10 | 44.68 | 0.7080 | 1.1714 | 0.2864 |
| 100 | 38.16 | 47.63 | 1.0994 | 1.5510 | 0.3793 |
| 125 | 35.38 | 51.30 | 1.4782 | 1.8416 | 0.4503 |
| 150 | 31.80 | 55.52 | 1.8345 | 2.0641 | 0.5047 |
| 200 | 22.49 | 65.12 | 2.4735 | 2.3674 | 0.5789 |
| 250 | 10.62 | 75.75 | 3.0233 | 2.5522 | 0.6241 |
| 300 | −3.46 | 87.02 | 3.4997 | 2.6697 | 0.6529 |
| 350 | −19.46 | 98.70 | 3.9175 | 2.7478 | 0.6720 |
| 400 | −37.15 | 110.66 | 4.2882 | 2.8019 | 0.6852 |
| 450 | −56.36 | 122.82 | 4.6206 | 2.8406 | 0.6946 |
| 500 | −76.92 | 135.12 | 4.9214 | 2.8691 | 0.7016 |
| 600 | −121.67 | 160.03 | 5.4482 | 2.9075 | 0.7110 |
| 700 | −170.60 | 185.19 | 5.8983 | 2.9313 | 0.7168 |
| 800 | −223.16 | 210.52 | 6.2908 | 2.9470 | 0.7207 |
| 900 | −278.89 | 235.97 | 6.6386 | 2.9579 | 0.7233 |
| 1000 | −337.47 | 261.50 | 6.9507 | 2.9658 | 0.7253 |

#### Stiffness

The cell was strained by ±0.6% in each of the six Voigt directions, with shears as engineering strains, and its atoms were relaxed each time. x, y and z are the Cartesian axes in which the conventional cell's unit vectors are a = (1.000, 0.000, 0.000), b = (0.411, 0.912, 0.000), c = (0.150, 0.101, 0.983). Stresses are in GPa, and positive in tension.

| Strain | xx | yy | zz | yz | xz | xy | Energy (meV/atom) | Largest shift (Å) |
| --- | --- | --- | --- | --- | --- | --- | --- | --- |
| +xx | 0.519 | 0.152 | 0.135 | −0.010 | −0.010 | −0.001 | 0.151 | 0.027 |
| −xx | −0.551 | −0.158 | −0.141 | 0.011 | 0.009 | 0.001 | 0.157 | 0.026 |
| +yy | 0.151 | 0.472 | 0.121 | 0.009 | −0.001 | 0.001 | 0.138 | 0.022 |
| −yy | −0.159 | −0.496 | −0.128 | −0.008 | −0.001 | −0.001 | 0.140 | 0.022 |
| +zz | 0.133 | 0.121 | 0.381 | 0.023 | −0.014 | 0.000 | 0.112 | 0.018 |
| −zz | −0.143 | −0.128 | −0.411 | −0.023 | 0.013 | 0.000 | 0.117 | 0.018 |
| +yz | −0.012 | 0.007 | 0.022 | 0.135 | −0.002 | 0.000 | 0.040 | 0.014 |
| −yz | 0.009 | −0.010 | −0.024 | −0.135 | 0.001 | 0.000 | 0.040 | 0.014 |
| +xz | −0.010 | −0.001 | −0.014 | −0.001 | 0.107 | 0.002 | 0.032 | 0.019 |
| −xz | 0.009 | −0.001 | 0.013 | 0.002 | −0.109 | −0.002 | 0.033 | 0.019 |
| +xy | −0.002 | −0.001 | 0.000 | 0.000 | 0.001 | 0.160 | 0.048 | 0.010 |
| −xy | −0.001 | −0.002 | 0.000 | 0.001 | −0.003 | −0.160 | 0.047 | 0.010 |

Each column of the stiffness is the difference between two such stresses over 0.012. So C₁₁ = (0.519 − (−0.551))/0.012 = 89.2 GPa. Making the matrix symmetric and giving it the relaxed structure's symmetry changes no entry by more than 0.1 GPa.

| C (GPa) | xx | yy | zz | yz | xz | xy |
| --- | --- | --- | --- | --- | --- | --- |
| xx | 89.2 | 25.9 | 23.0 | −1.7 | −1.6 | −0.1 |
| yy | 25.9 | 80.6 | 20.7 | 1.4 | 0.0 | 0.1 |
| zz | 23.0 | 20.7 | 66.0 | 3.9 | −2.2 | 0.0 |
| yz | −1.7 | 1.4 | 3.9 | 22.5 | −0.3 | −0.1 |
| xz | −1.6 | 0.0 | −2.2 | −0.3 | 18.1 | 0.3 |
| xy | −0.1 | 0.1 | 0.0 | −0.1 | 0.3 | 26.6 |

Its least eigenvalue is 17.9 GPa, so it resists every strain. Its inverse is the compliance S, and one over the sum of S's upper left nine entries is the static bulk modulus under even pressure, 40.6 GPa.

#### Grüneisen parameters

The force constants were calculated again in each of the twelve strained cells. A mode with eigenvector e and angular frequency ω then has γᵢ = −⟨e|∂D/∂εᵢ|e⟩/(2ω²) = −∂ln ω/∂εᵢ, where D is the dynamical matrix, and its volume parameter is the mean of γ along x, y and z. The optical modes at Γ are these. Modes within 0.005 THz share their mean. No separate long-range electric term is added to the phonons, so the splitting of longitudinal from transverse optical modes is missing at Γ and rough near it.

| Mode | THz | Mostly | γ xx | γ yy | γ zz | γ volume |
| --- | --- | --- | --- | --- | --- | --- |
| 4 | 1.36 | F 42% | −0.69 | 3.21 | 4.21 | 2.25 |
| 5 | 1.42 | Sn 53% | 1.75 | 1.24 | 2.93 | 1.97 |
| 6 | 1.60 | F 49% | −1.55 | 2.33 | 2.39 | 1.05 |
| 7 | 1.61 | Sn 56% | 0.61 | 1.82 | 2.08 | 1.50 |
| 8 | 1.73 | Sn 58% | 0.63 | 1.59 | 2.16 | 1.46 |
| 9 | 1.81 | F 63% | 1.79 | 0.47 | 4.54 | 2.27 |
| 10 | 1.91 | F 58% | −2.09 | 5.17 | 2.49 | 1.85 |
| 11 | 1.93 | F 38% | 0.53 | 3.26 | 0.96 | 1.58 |
| 12 | 2.01 | F 40% | 0.50 | 2.25 | 1.76 | 1.50 |
| 13 | 2.06 | F 61% | 1.02 | 0.99 | 2.08 | 1.36 |
| 14 | 2.11 | Sn 41% | 1.07 | 2.67 | 3.08 | 2.27 |
| 15 | 2.19 | F 34% | 1.34 | 2.01 | 2.45 | 1.93 |
| 16 | 2.26 | F 44% | 0.62 | 1.26 | 1.70 | 1.19 |
| 17 | 2.40 | F 49% | 0.87 | 1.52 | 1.70 | 1.36 |
| 18 | 2.47 | F 41% | 1.29 | 1.94 | 1.70 | 1.64 |
| 19 | 2.53 | F 45% | 2.15 | 3.01 | 1.36 | 2.17 |
| 20 | 2.62 | F 49% | 1.62 | 1.74 | 2.47 | 1.94 |
| 21 | 2.66 | F 47% | 0.17 | 1.19 | 2.35 | 1.24 |
| 22 | 2.68 | K 39% | 1.17 | 1.92 | 1.84 | 1.65 |
| 23 | 2.70 | F 46% | 1.44 | 2.19 | 2.55 | 2.06 |
| 24 | 2.84 | F 45% | 2.28 | 1.38 | 2.21 | 1.95 |
| 25 | 2.85 | F 43% | 0.67 | 1.32 | 1.64 | 1.21 |
| 26 | 2.90 | K 48% | 1.85 | 2.20 | 1.71 | 1.92 |
| 27 | 2.95 | K 41% | 1.79 | 1.79 | 1.73 | 1.77 |
| 28 | 3.02 | F 41% | 1.34 | 1.20 | 1.79 | 1.44 |
| 29 | 3.11 | F 44% | 1.35 | 1.23 | 1.46 | 1.35 |
| 30 | 3.14 | F 48% | 1.67 | 1.79 | 1.52 | 1.66 |
| 31 | 3.15 | K 39% | 1.53 | 1.80 | 1.95 | 1.76 |
| 32 | 3.20 | K 45% | 1.33 | 1.58 | 0.92 | 1.27 |
| 33 | 3.23 | F 47% | 1.44 | 1.88 | 1.44 | 1.58 |
| 34 | 3.28 | K 52% | 1.45 | 1.54 | 2.74 | 1.91 |
| 35 | 3.32 | K 49% | 1.52 | 2.41 | 1.66 | 1.86 |
| 36 | 3.35 | F 52% | 2.17 | 1.62 | 1.76 | 1.85 |
| 37 | 3.41 | K 63% | 1.57 | 1.93 | 1.21 | 1.57 |
| 38 | 3.44 | K 65% | 1.49 | 1.50 | 1.53 | 1.51 |
| 39 | 3.48 | K 53% | 1.14 | 1.80 | 1.65 | 1.53 |
| 40 | 3.49 | F 43% | 2.03 | 2.25 | 1.60 | 1.96 |
| 41 | 3.55 | K 47% | 2.07 | 1.79 | 1.87 | 1.91 |
| 42 | 3.56 | K 52% | 1.57 | 1.64 | 2.23 | 1.81 |
| 43 | 3.59 | K 45% | 1.80 | 2.07 | 2.00 | 1.95 |
| 44 | 3.62 | K 51% | 1.54 | 1.73 | 1.87 | 1.71 |
| 45 | 3.66 | F 42% | 1.02 | 1.28 | 1.54 | 1.28 |
| 46 | 3.70 | K 73% | 1.37 | 1.93 | 2.31 | 1.87 |
| 47 | 3.73 | K 52% | 1.66 | 1.58 | 1.65 | 1.63 |
| 48 | 3.74 | K 51% | 1.68 | 1.77 | 1.56 | 1.67 |
| 49 | 3.79 | K 51% | 2.04 | 1.57 | 1.04 | 1.55 |
| 50 | 3.85 | K 46% | 1.36 | 1.67 | 2.15 | 1.72 |
| 51 | 3.87 | K 44% | 1.97 | 1.67 | 1.22 | 1.62 |
| 52 | 3.93 | K 55% | 1.70 | 1.68 | 1.89 | 1.75 |
| 53 | 3.94 | K 47% | 1.75 | 1.96 | 1.75 | 1.82 |
| 54 | 3.97 | K 47% | 1.34 | 2.64 | 1.39 | 1.79 |
| 55 | 4.03 | K 65% | 1.40 | 2.84 | 1.80 | 2.01 |
| 56 | 4.04 | K 53% | 2.09 | 1.74 | 1.70 | 1.84 |
| 57 | 4.07 | K 46% | 1.73 | 1.37 | 1.21 | 1.43 |
| 58 | 4.16 | K 58% | 1.54 | 2.31 | 2.09 | 1.98 |
| 59 | 4.18 | K 46% | 1.66 | 1.71 | 1.56 | 1.64 |
| 60 | 4.23 | K 48% | 1.95 | 2.22 | 1.42 | 1.86 |
| 61 | 4.28 | K 49% | 1.33 | 2.04 | 1.33 | 1.57 |
| 62 | 4.32 | K 55% | 1.56 | 2.07 | 1.77 | 1.80 |
| 63 | 4.36 | F 43% | 1.47 | 2.22 | 1.42 | 1.70 |
| 64 | 4.41 | K 56% | 1.65 | 1.47 | 1.55 | 1.56 |
| 65 | 4.42 | K 45% | 1.07 | 1.55 | 2.27 | 1.63 |
| 66 | 4.48 | K 41% | 1.14 | 1.44 | 1.26 | 1.28 |
| 67 | 4.51 | K 47% | 1.57 | 1.25 | 1.18 | 1.33 |
| 68 | 4.52 | F 51% | 1.50 | 1.71 | 1.36 | 1.52 |
| 69 | 4.58 | K 46% | 1.63 | 1.51 | 1.52 | 1.55 |
| 70 | 4.64 | K 49% | 1.33 | 2.30 | 1.09 | 1.58 |
| 71 | 4.65 | F 48% | 1.56 | 1.39 | 2.05 | 1.66 |
| 72 | 4.77 | F 47% | 1.08 | 1.78 | 1.81 | 1.56 |
| 73 | 4.80 | F 56% | 1.34 | 1.53 | 1.44 | 1.44 |
| 74 | 4.83 | F 53% | 1.71 | 1.87 | 2.25 | 1.95 |
| 75 | 4.87 | F 57% | 1.48 | 0.60 | 1.64 | 1.24 |
| 76 | 4.88 | F 54% | 1.74 | 1.63 | 1.79 | 1.72 |
| 77 | 4.98 | K 48% | 1.53 | 1.91 | 1.43 | 1.62 |
| 78 | 5.01 | F 59% | 1.06 | 2.08 | 1.47 | 1.54 |
| 79 | 5.07 | F 55% | 1.18 | 1.34 | 0.82 | 1.11 |
| 80 | 5.14 | F 64% | 1.75 | 1.06 | 0.92 | 1.24 |
| 81 | 5.18 | F 58% | 1.85 | 1.49 | 1.75 | 1.70 |
| 82 | 5.21 | F 58% | 1.67 | 1.20 | 1.26 | 1.38 |
| 83 | 5.26 | F 55% | 1.54 | 1.12 | 1.19 | 1.28 |
| 84 | 5.34 | F 52% | 1.68 | 1.43 | 1.88 | 1.66 |
| 85 | 5.41 | F 68% | 1.32 | 0.86 | 1.22 | 1.14 |
| 86 | 5.43 | F 65% | 0.70 | 1.39 | 1.56 | 1.22 |
| 87 | 5.46 | F 63% | 1.18 | 1.29 | 1.44 | 1.30 |
| 88 | 5.57 | F 70% | 1.45 | 1.08 | 1.17 | 1.24 |
| 89 | 5.59 | F 79% | 1.58 | 0.93 | 0.88 | 1.13 |
| 90 | 5.62 | F 60% | 1.15 | 1.10 | 1.21 | 1.16 |
| 91 | 5.68 | F 66% | 1.52 | 1.29 | 1.23 | 1.34 |
| 92 | 5.74 | F 61% | 0.85 | 1.53 | 1.03 | 1.14 |
| 93 | 5.77 | F 71% | 1.09 | 1.14 | 0.92 | 1.05 |
| 94 | 5.84 | F 70% | 1.48 | 0.91 | 1.46 | 1.28 |
| 95 | 5.92 | F 83% | 1.75 | 1.03 | 0.63 | 1.14 |
| 96 | 5.95 | F 70% | 1.46 | 1.16 | 1.13 | 1.25 |
| 97 | 5.97 | F 75% | 0.79 | 1.53 | 1.09 | 1.14 |
| 98 | 6.03 | F 79% | 1.03 | 0.92 | 0.92 | 0.96 |
| 99 | 6.06 | F 83% | 1.46 | 1.05 | 0.78 | 1.10 |
| 100 | 6.08 | F 79% | 1.81 | 1.08 | 0.94 | 1.28 |
| 101 | 6.12 | F 78% | 1.25 | 0.60 | 0.96 | 0.94 |
| 102 | 6.15 | F 75% | 1.47 | 1.02 | 1.20 | 1.23 |
| 103 | 6.21 | F 81% | 1.28 | 0.98 | 1.12 | 1.13 |
| 104 | 6.26 | F 77% | 1.90 | 0.26 | 0.66 | 0.94 |
| 105 | 6.34 | F 77% | 1.76 | 1.18 | 1.51 | 1.48 |
| 106 | 6.37 | F 79% | 1.72 | 0.86 | 1.19 | 1.26 |
| 107 | 6.43 | F 77% | 0.80 | 1.40 | 1.01 | 1.07 |
| 108 | 6.49 | F 80% | 0.54 | 0.71 | 1.14 | 0.80 |
| 109 | 6.55 | F 79% | 1.22 | 0.70 | 0.80 | 0.91 |
| 110 | 6.70 | F 84% | 1.04 | 0.95 | 0.43 | 0.81 |
| 111 | 6.77 | F 76% | 0.99 | 0.94 | 0.68 | 0.87 |
| 112 | 6.81 | F 84% | 1.26 | 0.74 | 0.95 | 0.98 |
| 113 | 6.91 | F 64% | 0.35 | 1.20 | 0.66 | 0.74 |
| 114 | 6.96 | F 80% | 0.83 | 0.64 | 1.01 | 0.83 |
| 115 | 7.09 | F 86% | 0.84 | 1.10 | 1.92 | 1.28 |
| 116 | 7.21 | F 86% | 1.41 | 0.66 | 0.62 | 0.90 |
| 117 | 7.29 | F 74% | 1.41 | 0.46 | 0.70 | 0.86 |
| 118 | 7.33 | F 84% | 1.03 | 0.80 | 0.85 | 0.89 |
| 119 | 7.44 | F 80% | 0.63 | 0.93 | 1.11 | 0.89 |
| 120 | 7.51 | F 82% | 1.06 | 0.76 | 0.93 | 0.91 |
| 121 | 7.64 | F 82% | 1.08 | 0.71 | 0.88 | 0.89 |
| 122 | 7.78 | F 81% | 0.87 | 0.83 | 0.76 | 0.82 |
| 123 | 8.00 | F 74% | 0.78 | 0.82 | 0.52 | 0.71 |
| 124 | 8.02 | F 61% | 1.42 | 0.25 | 0.19 | 0.62 |
| 125 | 8.18 | F 78% | 1.38 | 0.71 | 0.68 | 0.92 |
| 126 | 8.19 | F 94% | 0.45 | 0.76 | 0.88 | 0.70 |
| 127 | 8.30 | F 77% | 0.89 | 1.17 | 1.08 | 1.05 |
| 128 | 8.34 | F 96% | 1.24 | 0.72 | 0.69 | 0.89 |
| 129 | 8.35 | F 88% | 1.24 | 0.72 | 0.69 | 0.89 |
| 130 | 8.44 | F 86% | 0.92 | 1.60 | 1.13 | 1.22 |
| 131 | 8.54 | F 83% | 0.89 | 1.04 | 0.76 | 0.90 |
| 132 | 8.65 | F 84% | 1.25 | 0.62 | 0.58 | 0.82 |
| 133 | 8.79 | F 76% | 0.54 | 0.83 | 0.77 | 0.71 |
| 134 | 8.86 | F 81% | 1.47 | 0.49 | 0.38 | 0.78 |
| 135 | 9.21 | F 76% | 1.91 | 1.33 | 0.74 | 1.33 |
| 136 | 9.25 | F 84% | 1.59 | 0.95 | 0.67 | 1.07 |
| 137 | 9.30 | F 87% | 1.87 | 0.91 | 0.78 | 1.19 |
| 138 | 9.45 | F 63% | 0.47 | 0.84 | 0.24 | 0.52 |
| 139 | 9.57 | F 86% | 1.52 | 0.62 | 0.86 | 1.00 |
| 140 | 9.72 | F 88% | 0.91 | 2.10 | 0.87 | 1.29 |
| 141 | 9.96 | F 84% | 0.22 | 0.91 | 0.40 | 0.51 |
| 142 | 10.10 | F 91% | 0.51 | 0.91 | 0.83 | 0.75 |
| 143 | 10.16 | F 90% | −0.39 | 0.17 | 0.14 | −0.03 |
| 144 | 10.35 | F 77% | 2.16 | 0.63 | 0.27 | 1.02 |
| 145 | 10.42 | F 84% | 1.73 | 0.89 | 0.30 | 0.97 |
| 146 | 10.49 | Mg 46% | 2.72 | 0.10 | 0.06 | 0.96 |
| 147 | 10.65 | F 83% | 0.80 | 0.72 | 0.30 | 0.61 |
| 148 | 10.80 | F 89% | 0.58 | 0.96 | 0.39 | 0.64 |
| 149 | 11.01 | F 86% | 0.79 | 0.88 | 0.34 | 0.67 |
| 150 | 11.27 | F 58% | 1.04 | 0.63 | 0.23 | 0.63 |
| 151 | 11.36 | F 57% | 1.19 | 0.73 | 0.28 | 0.73 |
| 152 | 11.52 | F 65% | 0.60 | 1.31 | 0.47 | 0.79 |
| 153 | 11.66 | F 79% | 0.99 | 0.24 | 0.07 | 0.43 |
| 154 | 11.89 | F 72% | 0.45 | 0.94 | 0.31 | 0.57 |
| 155 | 12.00 | Mg 54% | 4.53 | 0.07 | 0.01 | 1.54 |
| 156 | 12.09 | F 67% | 0.63 | 0.80 | 0.60 | 0.68 |
| 157 | 12.23 | F 76% | 6.72 | 0.34 | 0.19 | 2.42 |
| 158 | 12.31 | F 63% | 5.96 | 0.15 | 0.14 | 2.08 |
| 159 | 12.32 | F 72% | 0.37 | 1.16 | 0.41 | 0.65 |
| 160 | 12.45 | F 87% | 5.36 | 0.41 | 0.33 | 2.03 |
| 161 | 12.52 | F 74% | 0.28 | 1.31 | 0.61 | 0.73 |
| 162 | 12.63 | F 75% | 0.10 | 0.88 | 0.38 | 0.45 |
| 163 | 12.85 | F 66% | 0.84 | 1.32 | 0.79 | 0.98 |
| 164 | 13.20 | F 71% | 0.18 | 0.93 | 1.15 | 0.75 |
| 165 | 13.48 | F 78% | 0.38 | 1.67 | 0.61 | 0.89 |
| 166 | 13.58 | F 67% | −0.17 | 1.77 | 1.14 | 0.91 |
| 167 | 13.62 | F 51% | 6.15 | −0.20 | −0.43 | 1.84 |
| 168 | 13.78 | F 82% | 0.19 | 1.59 | 0.67 | 0.82 |
| 169 | 13.91 | F 72% | 0.06 | 0.68 | 0.69 | 0.47 |
| 170 | 14.08 | F 80% | 0.39 | 1.39 | 0.54 | 0.77 |
| 171 | 14.41 | F 73% | 0.47 | 1.48 | 0.47 | 0.80 |
| 172 | 14.64 | F 82% | 0.41 | 2.20 | 0.65 | 1.09 |
| 173 | 14.72 | F 86% | 0.25 | 1.49 | 0.55 | 0.76 |
| 174 | 15.07 | F 82% | 0.62 | 1.95 | 0.34 | 0.97 |
| 175 | 15.14 | F 83% | 0.26 | 1.13 | 0.30 | 0.56 |
| 176 | 15.31 | F 85% | 0.16 | 0.86 | 0.71 | 0.57 |
| 177 | 15.82 | F 59% | 0.17 | 0.65 | 1.18 | 0.66 |
| 178 | 15.93 | F 83% | 0.66 | 0.86 | 0.79 | 0.77 |
| 179 | 15.99 | F 81% | 0.41 | 0.89 | 0.93 | 0.74 |
| 180 | 16.19 | F 82% | 0.50 | 0.65 | 0.79 | 0.65 |

Over the whole mesh, with the branches numbered by frequency at each wave vector:

| Branch | Range (THz) | Mean γ | Its standard deviation | Heat capacity at 300 K (k) | Mostly |
| --- | --- | --- | --- | --- | --- |
| 1 | 0.18 to 1.23 | 2.19 | 0.46 | 0.998 | Sn 41% |
| 2 | 0.29 to 1.31 | 1.83 | 0.41 | 0.997 | Sn 42% |
| 3 | 0.46 to 1.46 | 1.98 | 0.49 | 0.996 | Sn 46% |
| 4 | 1.09 to 1.55 | 1.86 | 0.37 | 0.996 | Sn 45% |
| 5 | 1.25 to 1.65 | 1.74 | 0.42 | 0.995 | Sn 41% |
| 6 | 1.52 to 1.72 | 1.70 | 0.30 | 0.994 | Sn 43% |
| 7 | 1.62 to 1.86 | 1.78 | 0.28 | 0.994 | Sn 41% |
| 8 | 1.72 to 1.92 | 1.78 | 0.22 | 0.993 | Sn 39% |
| 9 | 1.77 to 2.00 | 1.88 | 0.27 | 0.992 | F 43% |
| 10 | 1.88 to 2.04 | 1.86 | 0.19 | 0.992 | F 44% |
| 11 | 1.94 to 2.09 | 1.73 | 0.25 | 0.991 | F 46% |
| 12 | 1.97 to 2.16 | 1.71 | 0.18 | 0.991 | F 45% |
| 13 | 2.03 to 2.24 | 1.67 | 0.17 | 0.990 | F 44% |
| 14 | 2.09 to 2.32 | 1.73 | 0.23 | 0.990 | F 44% |
| 15 | 2.18 to 2.38 | 1.66 | 0.24 | 0.989 | F 43% |
| 16 | 2.23 to 2.44 | 1.58 | 0.25 | 0.988 | F 46% |
| 17 | 2.31 to 2.48 | 1.60 | 0.21 | 0.988 | F 45% |
| 18 | 2.39 to 2.53 | 1.58 | 0.23 | 0.987 | F 45% |
| 19 | 2.43 to 2.59 | 1.61 | 0.25 | 0.987 | F 44% |
| 20 | 2.48 to 2.66 | 1.59 | 0.20 | 0.986 | F 41% |
| 21 | 2.54 to 2.71 | 1.59 | 0.18 | 0.985 | F 41% |
| 22 | 2.61 to 2.77 | 1.65 | 0.20 | 0.985 | F 41% |
| 23 | 2.67 to 2.82 | 1.61 | 0.18 | 0.984 | F 41% |
| 24 | 2.73 to 2.88 | 1.63 | 0.19 | 0.983 | F 42% |
| 25 | 2.76 to 2.91 | 1.62 | 0.22 | 0.983 | F 41% |
| 26 | 2.82 to 2.98 | 1.64 | 0.23 | 0.982 | F 43% |
| 27 | 2.87 to 3.02 | 1.59 | 0.15 | 0.982 | F 42% |
| 28 | 2.94 to 3.08 | 1.63 | 0.17 | 0.981 | F 41% |
| 29 | 2.97 to 3.12 | 1.66 | 0.14 | 0.980 | F 40% |
| 30 | 3.03 to 3.18 | 1.60 | 0.13 | 0.980 | K 41% |
| 31 | 3.09 to 3.22 | 1.63 | 0.15 | 0.979 | K 43% |
| 32 | 3.13 to 3.26 | 1.65 | 0.15 | 0.979 | K 43% |
| 33 | 3.16 to 3.29 | 1.67 | 0.14 | 0.978 | K 44% |
| 34 | 3.22 to 3.32 | 1.68 | 0.16 | 0.977 | K 45% |
| 35 | 3.24 to 3.38 | 1.72 | 0.22 | 0.977 | K 45% |
| 36 | 3.29 to 3.41 | 1.68 | 0.20 | 0.976 | K 45% |
| 37 | 3.32 to 3.45 | 1.71 | 0.17 | 0.976 | K 49% |
| 38 | 3.38 to 3.50 | 1.72 | 0.18 | 0.975 | K 50% |
| 39 | 3.42 to 3.54 | 1.70 | 0.18 | 0.975 | K 48% |
| 40 | 3.46 to 3.57 | 1.69 | 0.17 | 0.974 | K 50% |
| 41 | 3.49 to 3.60 | 1.76 | 0.18 | 0.974 | K 51% |
| 42 | 3.53 to 3.62 | 1.81 | 0.15 | 0.973 | K 53% |
| 43 | 3.57 to 3.65 | 1.79 | 0.18 | 0.973 | K 52% |
| 44 | 3.61 to 3.69 | 1.77 | 0.16 | 0.972 | K 50% |
| 45 | 3.64 to 3.74 | 1.76 | 0.16 | 0.971 | K 50% |
| 46 | 3.67 to 3.78 | 1.77 | 0.18 | 0.971 | K 49% |
| 47 | 3.71 to 3.81 | 1.77 | 0.16 | 0.970 | K 50% |
| 48 | 3.75 to 3.85 | 1.77 | 0.16 | 0.970 | K 52% |
| 49 | 3.78 to 3.89 | 1.76 | 0.12 | 0.969 | K 51% |
| 50 | 3.82 to 3.91 | 1.74 | 0.16 | 0.969 | K 52% |
| 51 | 3.86 to 3.96 | 1.69 | 0.13 | 0.968 | K 50% |
| 52 | 3.88 to 3.98 | 1.71 | 0.13 | 0.968 | K 52% |
| 53 | 3.92 to 4.03 | 1.69 | 0.13 | 0.967 | K 50% |
| 54 | 3.95 to 4.06 | 1.71 | 0.14 | 0.966 | K 51% |
| 55 | 3.99 to 4.10 | 1.71 | 0.13 | 0.966 | K 52% |
| 56 | 4.01 to 4.14 | 1.68 | 0.15 | 0.965 | K 50% |
| 57 | 4.06 to 4.19 | 1.64 | 0.12 | 0.964 | K 49% |
| 58 | 4.10 to 4.23 | 1.65 | 0.13 | 0.964 | K 50% |
| 59 | 4.14 to 4.27 | 1.68 | 0.12 | 0.963 | K 49% |
| 60 | 4.19 to 4.30 | 1.69 | 0.11 | 0.962 | K 48% |
| 61 | 4.23 to 4.34 | 1.68 | 0.13 | 0.962 | K 47% |
| 62 | 4.25 to 4.38 | 1.66 | 0.12 | 0.961 | K 48% |
| 63 | 4.31 to 4.41 | 1.63 | 0.12 | 0.960 | K 47% |
| 64 | 4.35 to 4.44 | 1.56 | 0.13 | 0.960 | K 46% |
| 65 | 4.39 to 4.47 | 1.58 | 0.15 | 0.959 | K 46% |
| 66 | 4.44 to 4.51 | 1.59 | 0.13 | 0.958 | K 45% |
| 67 | 4.47 to 4.56 | 1.57 | 0.14 | 0.958 | F 45% |
| 68 | 4.53 to 4.59 | 1.53 | 0.13 | 0.957 | F 44% |
| 69 | 4.56 to 4.63 | 1.50 | 0.14 | 0.956 | F 46% |
| 70 | 4.59 to 4.69 | 1.55 | 0.12 | 0.955 | F 48% |
| 71 | 4.64 to 4.76 | 1.56 | 0.12 | 0.954 | F 51% |
| 72 | 4.68 to 4.81 | 1.56 | 0.10 | 0.953 | F 53% |
| 73 | 4.75 to 4.86 | 1.53 | 0.12 | 0.952 | F 52% |
| 74 | 4.79 to 4.90 | 1.51 | 0.12 | 0.951 | F 53% |
| 75 | 4.83 to 4.97 | 1.50 | 0.13 | 0.951 | F 54% |
| 76 | 4.87 to 5.03 | 1.52 | 0.12 | 0.950 | F 56% |
| 77 | 4.91 to 5.06 | 1.49 | 0.11 | 0.949 | F 56% |
| 78 | 4.94 to 5.10 | 1.46 | 0.10 | 0.948 | F 57% |
| 79 | 5.01 to 5.14 | 1.41 | 0.14 | 0.947 | F 56% |
| 80 | 5.04 to 5.18 | 1.37 | 0.14 | 0.946 | F 57% |
| 81 | 5.10 to 5.24 | 1.32 | 0.12 | 0.945 | F 57% |
| 82 | 5.14 to 5.29 | 1.32 | 0.09 | 0.944 | F 57% |
| 83 | 5.19 to 5.34 | 1.28 | 0.09 | 0.943 | F 60% |
| 84 | 5.22 to 5.40 | 1.32 | 0.11 | 0.942 | F 58% |
| 85 | 5.26 to 5.47 | 1.29 | 0.10 | 0.941 | F 61% |
| 86 | 5.34 to 5.51 | 1.25 | 0.09 | 0.940 | F 61% |
| 87 | 5.40 to 5.56 | 1.24 | 0.08 | 0.939 | F 60% |
| 88 | 5.44 to 5.61 | 1.22 | 0.08 | 0.938 | F 62% |
| 89 | 5.49 to 5.66 | 1.23 | 0.08 | 0.937 | F 62% |
| 90 | 5.52 to 5.69 | 1.21 | 0.09 | 0.936 | F 62% |
| 91 | 5.58 to 5.72 | 1.22 | 0.09 | 0.935 | F 63% |
| 92 | 5.63 to 5.76 | 1.21 | 0.07 | 0.934 | F 65% |
| 93 | 5.68 to 5.80 | 1.17 | 0.08 | 0.932 | F 67% |
| 94 | 5.74 to 5.89 | 1.18 | 0.08 | 0.931 | F 70% |
| 95 | 5.79 to 5.93 | 1.15 | 0.09 | 0.930 | F 72% |
| 96 | 5.85 to 5.96 | 1.20 | 0.10 | 0.929 | F 72% |
| 97 | 5.91 to 6.02 | 1.12 | 0.07 | 0.928 | F 74% |
| 98 | 5.97 to 6.06 | 1.12 | 0.07 | 0.926 | F 74% |
| 99 | 6.03 to 6.11 | 1.10 | 0.06 | 0.925 | F 76% |
| 100 | 6.08 to 6.16 | 1.11 | 0.08 | 0.924 | F 75% |
| 101 | 6.10 to 6.22 | 1.09 | 0.09 | 0.923 | F 75% |
| 102 | 6.16 to 6.31 | 1.05 | 0.10 | 0.921 | F 74% |
| 103 | 6.22 to 6.39 | 1.07 | 0.09 | 0.920 | F 75% |
| 104 | 6.28 to 6.44 | 1.08 | 0.13 | 0.918 | F 78% |
| 105 | 6.32 to 6.51 | 1.08 | 0.11 | 0.917 | F 79% |
| 106 | 6.36 to 6.59 | 1.04 | 0.11 | 0.915 | F 78% |
| 107 | 6.42 to 6.65 | 1.01 | 0.09 | 0.913 | F 78% |
| 108 | 6.51 to 6.73 | 0.97 | 0.06 | 0.911 | F 79% |
| 109 | 6.56 to 6.80 | 0.94 | 0.06 | 0.910 | F 80% |
| 110 | 6.64 to 6.87 | 0.95 | 0.10 | 0.908 | F 79% |
| 111 | 6.75 to 6.98 | 0.89 | 0.08 | 0.905 | F 79% |
| 112 | 6.80 to 7.03 | 0.95 | 0.09 | 0.904 | F 79% |
| 113 | 6.90 to 7.11 | 0.93 | 0.11 | 0.902 | F 82% |
| 114 | 6.97 to 7.17 | 0.95 | 0.09 | 0.899 | F 82% |
| 115 | 7.07 to 7.27 | 0.95 | 0.13 | 0.897 | F 83% |
| 116 | 7.16 to 7.34 | 0.92 | 0.08 | 0.895 | F 82% |
| 117 | 7.26 to 7.42 | 0.86 | 0.07 | 0.893 | F 82% |
| 118 | 7.34 to 7.52 | 0.85 | 0.07 | 0.890 | F 81% |
| 119 | 7.41 to 7.58 | 0.88 | 0.07 | 0.888 | F 83% |
| 120 | 7.50 to 7.65 | 0.87 | 0.06 | 0.886 | F 84% |
| 121 | 7.60 to 7.73 | 0.87 | 0.07 | 0.884 | F 81% |
| 122 | 7.68 to 7.85 | 0.88 | 0.05 | 0.881 | F 81% |
| 123 | 7.74 to 7.98 | 0.88 | 0.06 | 0.878 | F 81% |
| 124 | 7.82 to 8.08 | 0.85 | 0.07 | 0.875 | F 80% |
| 125 | 7.97 to 8.16 | 0.84 | 0.11 | 0.872 | F 79% |
| 126 | 8.05 to 8.23 | 0.86 | 0.06 | 0.870 | F 85% |
| 127 | 8.17 to 8.31 | 0.84 | 0.12 | 0.867 | F 87% |
| 128 | 8.27 to 8.41 | 0.85 | 0.09 | 0.864 | F 82% |
| 129 | 8.37 to 8.49 | 0.89 | 0.10 | 0.861 | F 84% |
| 130 | 8.44 to 8.57 | 0.89 | 0.11 | 0.859 | F 81% |
| 131 | 8.54 to 8.68 | 0.89 | 0.09 | 0.856 | F 82% |
| 132 | 8.64 to 8.81 | 0.81 | 0.09 | 0.852 | F 77% |
| 133 | 8.77 to 9.17 | 0.74 | 0.06 | 0.846 | F 76% |
| 134 | 8.85 to 9.31 | 0.88 | 0.15 | 0.841 | F 79% |
| 135 | 9.14 to 9.46 | 0.74 | 0.16 | 0.835 | F 79% |
| 136 | 9.25 to 9.53 | 0.91 | 0.28 | 0.831 | F 77% |
| 137 | 9.34 to 9.67 | 0.96 | 0.30 | 0.827 | F 78% |
| 138 | 9.46 to 9.75 | 0.98 | 0.29 | 0.824 | F 81% |
| 139 | 9.56 to 9.84 | 0.85 | 0.32 | 0.821 | F 83% |
| 140 | 9.68 to 9.94 | 0.86 | 0.18 | 0.818 | F 81% |
| 141 | 9.82 to 10.06 | 0.74 | 0.17 | 0.814 | F 82% |
| 142 | 9.97 to 10.22 | 0.81 | 0.15 | 0.809 | F 84% |
| 143 | 10.14 to 10.32 | 0.48 | 0.32 | 0.803 | F 85% |
| 144 | 10.24 to 10.41 | 0.67 | 0.17 | 0.800 | F 82% |
| 145 | 10.41 to 10.59 | 0.83 | 0.16 | 0.796 | F 73% |
| 146 | 10.49 to 10.65 | 0.97 | 0.16 | 0.792 | F 68% |
| 147 | 10.60 to 10.84 | 0.90 | 0.25 | 0.787 | F 81% |
| 148 | 10.69 to 10.93 | 0.87 | 0.22 | 0.783 | F 85% |
| 149 | 10.79 to 11.14 | 0.85 | 0.20 | 0.779 | F 79% |
| 150 | 10.88 to 11.29 | 0.96 | 0.32 | 0.774 | F 69% |
| 151 | 10.98 to 11.54 | 0.90 | 0.35 | 0.768 | F 75% |
| 152 | 11.24 to 11.70 | 0.95 | 0.21 | 0.762 | F 66% |
| 153 | 11.32 to 11.81 | 0.92 | 0.30 | 0.758 | F 71% |
| 154 | 11.51 to 11.98 | 0.98 | 0.22 | 0.753 | F 68% |
| 155 | 11.65 to 12.05 | 1.16 | 0.36 | 0.748 | F 62% |
| 156 | 11.76 to 12.14 | 1.00 | 0.20 | 0.743 | F 69% |
| 157 | 11.90 to 12.24 | 1.03 | 0.34 | 0.739 | F 71% |
| 158 | 12.09 to 12.29 | 1.00 | 0.42 | 0.736 | F 68% |
| 159 | 12.17 to 12.37 | 1.08 | 0.31 | 0.732 | F 70% |
| 160 | 12.28 to 12.49 | 1.12 | 0.38 | 0.728 | F 71% |
| 161 | 12.44 to 12.67 | 0.99 | 0.17 | 0.723 | F 70% |
| 162 | 12.58 to 12.85 | 1.01 | 0.14 | 0.717 | F 73% |
| 163 | 12.78 to 13.08 | 0.92 | 0.10 | 0.708 | F 76% |
| 164 | 13.14 to 13.35 | 0.87 | 0.09 | 0.697 | F 72% |
| 165 | 13.28 to 13.53 | 0.88 | 0.12 | 0.692 | F 71% |
| 166 | 13.43 to 13.72 | 1.05 | 0.18 | 0.685 | F 64% |
| 167 | 13.63 to 13.83 | 0.93 | 0.15 | 0.678 | F 70% |
| 168 | 13.80 to 14.16 | 0.74 | 0.12 | 0.671 | F 78% |
| 169 | 13.93 to 14.40 | 0.89 | 0.17 | 0.662 | F 73% |
| 170 | 14.11 to 14.58 | 0.79 | 0.18 | 0.655 | F 75% |
| 171 | 14.44 to 14.89 | 0.95 | 0.12 | 0.644 | F 79% |
| 172 | 14.57 to 15.03 | 0.92 | 0.12 | 0.639 | F 80% |
| 173 | 14.69 to 15.22 | 0.79 | 0.12 | 0.632 | F 80% |
| 174 | 15.01 to 15.45 | 0.95 | 0.10 | 0.625 | F 81% |
| 175 | 15.13 to 15.80 | 0.70 | 0.11 | 0.617 | F 79% |
| 176 | 15.34 to 15.90 | 0.77 | 0.10 | 0.607 | F 77% |
| 177 | 15.65 to 16.00 | 0.76 | 0.09 | 0.601 | F 71% |
| 178 | 15.90 to 16.06 | 0.83 | 0.05 | 0.596 | F 82% |
| 179 | 15.99 to 16.26 | 0.77 | 0.07 | 0.592 | F 76% |
| 180 | 16.12 to 16.54 | 0.65 | 0.06 | 0.582 | F 76% |

#### Expansion to first order

Warming at a fixed cell builds up a thermal pressure, positive in compression, whose slope with temperature is Σ c·γᵢ/V over the modes, where c is a mode's heat capacity. Letting the cell yield turns that into α = S·Σ c·γ/V. At 300 K, Cv = 2.6697 k per atom and V = 15.206 Å³ per atom, so Cv/V = 2.4240 MPa/K.

| Direction | γ, weighted by heat capacity | Thermal pressure's slope (MPa/K) | α (10⁻⁶/K) |
| --- | --- | --- | --- |
| xx | 1.299 | 3.150 | 19.10 |
| yy | 1.361 | 3.300 | 26.56 |
| zz | 1.275 | 3.091 | 32.77 |
| yz | −0.045 | −0.109 | −10.58 |
| xz | 0.029 | 0.070 | 9.44 |
| xy | 0.015 | 0.036 | 1.20 |

The first three add up to a volume coefficient of 78.4×10⁻⁶/K, and the shears are engineering strains. The tensor's principal values are 17.1, 24.7, 36.6×10⁻⁶/K. Zero-point motion alone swells the static cell by 1.14% in volume. The heat capacity at constant pressure adds T·V·α·C·α, which is 0.0829 k per atom at 300 K.

| T (K) | γ = αBV/Cv | α along a (10⁻⁶/K) | along b | along c | α volume | Volume over the static one (%) | Cp (J/(K mol of atoms)) |
| --- | --- | --- | --- | --- | --- | --- | --- |
| 30 | 1.864 | 0.17 | 3.45 | 6.61 | 11.03 | 1.150 | 2.202 |
| 40 | 1.779 | 1.21 | 6.03 | 10.43 | 18.74 | 1.165 | 3.923 |
| 50 | 1.712 | 2.58 | 8.52 | 13.95 | 26.28 | 1.187 | 5.720 |
| 75 | 1.589 | 6.13 | 13.46 | 20.65 | 41.62 | 1.273 | 9.790 |
| 100 | 1.505 | 9.21 | 16.84 | 24.80 | 52.20 | 1.391 | 12.999 |
| 125 | 1.447 | 11.72 | 19.25 | 27.39 | 59.60 | 1.531 | 15.479 |
| 150 | 1.407 | 13.69 | 21.03 | 29.09 | 64.94 | 1.687 | 17.399 |
| 200 | 1.357 | 16.40 | 23.41 | 31.06 | 71.85 | 2.031 | 20.070 |
| 250 | 1.330 | 18.06 | 24.84 | 32.13 | 75.90 | 2.401 | 21.758 |
| 300 | 1.314 | 19.10 | 25.75 | 32.76 | 78.43 | 2.788 | 22.887 |
| 350 | 1.303 | 19.79 | 26.36 | 33.16 | 80.09 | 3.184 | 23.685 |
| 400 | 1.296 | 20.27 | 26.77 | 33.43 | 81.22 | 3.588 | 24.282 |
| 450 | 1.291 | 20.61 | 27.07 | 33.62 | 82.03 | 3.996 | 24.749 |
| 500 | 1.288 | 20.86 | 27.29 | 33.76 | 82.63 | 4.408 | 25.130 |
| 600 | 1.283 | 21.19 | 27.59 | 33.95 | 83.43 | 5.238 | 25.734 |
| 700 | 1.280 | 21.40 | 27.77 | 34.06 | 83.92 | 6.075 | 26.214 |

Under 30 K the mesh is too coarse for the few modes that count. By 800 K the strain from warming has passed 1.7% in the mean or 3% in one direction, and a theory of first order gives no value.

#### The quasi-harmonic approximation over volume

At each of these volumes the cell's shape and the atoms were relaxed in the static potential, and the phonons were calculated again. Energies are in meV per atom, the static one being measured from the static minimum.

| Change (%) | Volume (Å³/atom) | Static energy | Static pressure (GPa) | Lowest mode (THz) | Mean (THz) | Phonons' free energy at 0 K | 300 K | 600 K | 900 K | In the fit |
| --- | --- | --- | --- | --- | --- | --- | --- | --- | --- | --- |
| −3.5 | 14.674 | 2.58 | 1.620 | 0.17 | 6.978 | 43.29 | 0.34 | −114.56 | −268.38 | yes |
| −2.0 | 14.902 | 0.81 | 0.877 | 0.20 | 6.861 | 42.56 | −1.30 | −117.61 | −272.90 | yes |
| −1.0 | 15.054 | 0.20 | 0.422 | 0.19 | 6.786 | 42.10 | −2.38 | −119.64 | −275.89 | yes |
| 0.0 | 15.206 | 0.00 | 0.000 | 0.18 | 6.714 | 41.65 | −3.46 | −121.67 | −278.90 | yes |
| 1.0 | 15.358 | 0.19 | −0.390 | 0.17 | 6.644 | 41.22 | −4.53 | −123.68 | −281.88 | yes |
| 2.0 | 15.510 | 0.73 | −0.749 | 0.16 | 6.578 | 40.81 | −5.59 | −125.68 | −284.84 | yes |
| 3.5 | 15.738 | 2.15 | −1.232 | 0.14 | 6.486 | 40.23 | −7.13 | −128.60 | −289.18 | yes |
| 5.0 | 15.966 | 4.20 | −1.643 | 0.09 | 6.402 | 39.71 | −8.62 | −131.43 | −293.38 | yes |
| 7.0 | 16.270 | 7.75 | −2.066 | 0.09i | 6.307 | 39.13 | −10.56 | −135.19 | −298.97 | no |
| 9.5 | 16.651 | 12.97 | −2.239 | 0.44i | 6.262 | 38.85 | −12.05 | −138.05 | −303.19 | no |

Modes that are imaginary or under 0.1 THz are left out of the sums, and take their entropy with them. So the fit uses the longest run of volumes round the static one in which a real lowest mode keeps a third of its frequency, the share that is left out changes by under 0.05%, the cell relaxed, and the results lie on smooth curves.

The static energy is fitted by a third-order Birch–Murnaghan curve, which gives the calculated pressures within 0.02 GPa, and the phonons' free energy by a parabola, which misses it at 300 K by at most 0.015 meV per atom. Their sum F is least at the equilibrium volume. There B = V·∂²F/∂V², α = (∂s/∂V)/B with s the entropy, and Cp = Cv + T·V·B·α².

| T (K) | Volume (Å³/atom) | B (GPa) | α volume (10⁻⁶/K) | The same to first order | Cp (J/(K mol of atoms)) |
| --- | --- | --- | --- | --- | --- |
| 0 | 15.3776 | 39.3 | 0.0 | 0.0 | 0.000 |
| 50 | 15.3856 | 39.0 | 29.1 | 26.3 | 5.880 |
| 75 | 15.4002 | 38.6 | 45.3 | 41.6 | 9.972 |
| 100 | 15.4199 | 38.2 | 56.7 | 52.2 | 13.187 |
| 125 | 15.4435 | 37.7 | 65.0 | 59.6 | 15.671 |
| 150 | 15.4700 | 37.2 | 71.3 | 64.9 | 17.594 |
| 200 | 15.5291 | 36.1 | 80.4 | 71.9 | 20.274 |
| 250 | 15.5941 | 35.0 | 86.9 | 75.9 | 21.978 |
| 300 | 15.6642 | 34.0 | 92.0 | 78.4 | 23.133 |
| 350 | 15.7382 | 32.9 | 96.4 | 80.1 | 23.970 |
| 400 | 15.8157 | 31.8 | 100.4 | 81.2 | 24.617 |
| 450 | 15.8968 | 30.7 | 104.4 | 82.0 | 25.149 |

By 500 K the least free energy has left the volumes in the fit, and no value is given.

#### Error bars

The first-order calculation was repeated with a supercell of 180 atoms, a mesh of 6×6×4 and strains of ±1.0%. Its lowest mode is 0.04i THz. At 300 K the two runs give the following.

| Run | α along a (10⁻⁶/K) | along b | along c | α volume | γ = αBV/Cv | Static B (GPa) | Cp (J/(K mol of atoms)) | Entropy (J/(K mol of atoms)) |
| --- | --- | --- | --- | --- | --- | --- | --- | --- |
| Main | 19.10 | 25.75 | 32.76 | 78.43 | 1.31 | 40.60 | 22.89 | 29.10 |
| Repeated | 18.46 | 26.72 | 34.67 | 81.13 | 1.36 | 40.61 | 22.94 | 29.19 |

The fit over volume was repeated without an outer volume.

| Fit | B (GPa) | α volume (10⁻⁶/K) |
| --- | --- | --- |
| All volumes | 33.97 | 91.97 |
| Without the smallest | 34.15 | 91.23 |
| Without the largest | 33.99 | 92.93 |

The potential was tested against r²SCAN+rVV10 in a cell of 60 atoms of ordering F2-1, at rest and with every atom moved at random by about 0.06 Å along each axis, one way and then the opposite way. The part of the forces that changes sign is harmonic, and the part that keeps its sign is anharmonic.

| Part | DFT's rms force (eV/Å) | The potential's over DFT's, by least squares | Rms miss |
| --- | --- | --- | --- |
| Harmonic | 0.4909 | 0.99 | 4% |
| Anharmonic | 0.1108 | 0.99 | 4% |

Scaling each set of constants to match DFT gives a further row. The expansion goes as the cubic constants over the square of the harmonic ones, γ as their plain ratio, B as the harmonic ones, and the entropy as −1.5R times their logarithm.

| Value | Source | Arithmetic | Change |
| --- | --- | --- | --- |
| Volume expansion, first order (10⁻⁶/K) | supercell, mesh and strain | 81.13 − 78.43 | 2.70 |
| Volume expansion, first order (10⁻⁶/K) | the two theories | 91.97 − 78.43 | 13.54 |
| Volume expansion, first order (10⁻⁶/K) | the potential against DFT | 78.43 × (0.99²/0.99 − 1) | −0.78 |
| Volume expansion, quasi-harmonic over volume (10⁻⁶/K) | the two theories | 78.43 − 91.97 | −13.54 |
| Volume expansion, quasi-harmonic over volume (10⁻⁶/K) | the fit's range | 92.93 − 91.97 | 0.96 |
| Volume expansion, quasi-harmonic over volume (10⁻⁶/K) | the potential against DFT | 91.97 × (0.99²/0.99 − 1) | −0.92 |
| Grüneisen parameter, αBV/Cv | supercell, mesh and strain | 1.36 − 1.31 | 0.05 |
| Grüneisen parameter, αBV/Cv | the two theories | 13.54 × 0.0167, which is BV/Cv in 10⁶ K | 0.23 |
| Grüneisen parameter, αBV/Cv | the potential against DFT | 1.31 × (0.99/0.99 − 1) | 0.00 |
| Cp (J/(K mol of atoms)) | supercell, mesh and strain | 22.94 − 22.89 | 0.05 |
| Cp (J/(K mol of atoms)) | the expansion's bar | 2 × 13.83/78.43 × 0.69, which is Cp − Cv | 0.24 |
| Vibrational entropy (J/(K mol of atoms)) | supercell, mesh and strain | 29.19 − 29.10 | 0.09 |
| Vibrational entropy (J/(K mol of atoms)) | the potential against DFT | 1.5R × ln 0.99 | −0.13 |
| Static bulk modulus (GPa) | supercell, mesh and strain | 40.61 − 40.60 | 0.01 |
| Static bulk modulus (GPa) | the potential against DFT | 40.60 × (1/0.99 − 1) | 0.41 |
| Bulk modulus, quasi-harmonic over volume (GPa) | the fit's range | 34.15 − 33.97 | 0.18 |
| Bulk modulus, quasi-harmonic over volume (GPa) | the potential against DFT | 33.97 × (1/0.99 − 1) | 0.34 |

A value's bar is the root of the sum of the squares of its changes, and at least one in the last place that is printed.

### Ordering F2-25

The ordering (P1, 60 atoms) was taken from DFT and relaxed again in the learned potential, since phonons need a structure at rest in the forces that are used. Its volume went from 15.117 to 15.229 Å³ per atom, a change of 0.7%, and the furthest that an atom moved within the cell was 0.117 Å. The conventional cell is then a = 8.120, b = 9.870 and c = 12.714 Å, with α = 81.2°, β = 81.3° and γ = 65.7°.

The force constants come from moving each of the 60 atoms of the primitive cell by ±0.02 Å along three axes, in a supercell of 480 atoms whose shortest repeat is 19.2 Å. On a mesh of 8×6×4 wave vectors, which avoids Γ, the frequencies reach 16.64 THz and average 6.70 THz. The lowest is 0.13 THz, so none is imaginary.

The mesh's modes are spread as follows, per atom of the crystal. Each mode is divided among the elements by their shares of its kinetic energy.

| Frequency (THz) | All | F | Mg | Zn | K | Sn |
| --- | --- | --- | --- | --- | --- | --- |
| 0.00 to 0.55 | 0.0019 | 0.0006 | 0.0001 | 0.0002 | 0.0004 | 0.0006 |
| 0.55 to 1.11 | 0.0210 | 0.0072 | 0.0006 | 0.0012 | 0.0043 | 0.0078 |
| 1.11 to 1.66 | 0.0752 | 0.0276 | 0.0011 | 0.0021 | 0.0109 | 0.0336 |
| 1.66 to 2.22 | 0.1290 | 0.0560 | 0.0019 | 0.0037 | 0.0242 | 0.0433 |
| 2.22 to 2.77 | 0.1566 | 0.0688 | 0.0026 | 0.0063 | 0.0478 | 0.0311 |
| 2.77 to 3.33 | 0.2024 | 0.0797 | 0.0033 | 0.0111 | 0.0843 | 0.0241 |
| 3.33 to 3.88 | 0.2488 | 0.0889 | 0.0039 | 0.0123 | 0.1237 | 0.0200 |
| 3.88 to 4.44 | 0.2444 | 0.0943 | 0.0043 | 0.0130 | 0.1188 | 0.0141 |
| 4.44 to 4.99 | 0.2111 | 0.1034 | 0.0036 | 0.0130 | 0.0801 | 0.0111 |
| 4.99 to 5.55 | 0.1830 | 0.1065 | 0.0026 | 0.0128 | 0.0487 | 0.0124 |
| 5.55 to 6.10 | 0.1781 | 0.1240 | 0.0030 | 0.0151 | 0.0266 | 0.0094 |
| 6.10 to 6.66 | 0.1528 | 0.1141 | 0.0039 | 0.0174 | 0.0111 | 0.0062 |
| 6.66 to 7.21 | 0.1309 | 0.1049 | 0.0054 | 0.0101 | 0.0057 | 0.0047 |
| 7.21 to 7.77 | 0.1040 | 0.0874 | 0.0046 | 0.0048 | 0.0031 | 0.0041 |
| 7.77 to 8.32 | 0.0910 | 0.0782 | 0.0052 | 0.0026 | 0.0019 | 0.0031 |
| 8.32 to 8.88 | 0.0696 | 0.0600 | 0.0047 | 0.0019 | 0.0015 | 0.0016 |
| 8.88 to 9.43 | 0.0510 | 0.0425 | 0.0052 | 0.0013 | 0.0010 | 0.0011 |
| 9.43 to 9.99 | 0.0759 | 0.0608 | 0.0103 | 0.0021 | 0.0012 | 0.0015 |
| 9.99 to 10.54 | 0.0988 | 0.0709 | 0.0208 | 0.0040 | 0.0013 | 0.0018 |
| 10.54 to 11.10 | 0.0854 | 0.0581 | 0.0207 | 0.0033 | 0.0010 | 0.0024 |
| 11.10 to 11.65 | 0.0634 | 0.0457 | 0.0131 | 0.0021 | 0.0005 | 0.0020 |
| 11.65 to 12.21 | 0.0557 | 0.0426 | 0.0090 | 0.0015 | 0.0003 | 0.0023 |
| 12.21 to 12.76 | 0.0589 | 0.0419 | 0.0130 | 0.0020 | 0.0002 | 0.0018 |
| 12.76 to 13.32 | 0.0436 | 0.0303 | 0.0113 | 0.0009 | 0.0001 | 0.0009 |
| 13.32 to 13.87 | 0.0503 | 0.0372 | 0.0102 | 0.0015 | 0.0002 | 0.0013 |
| 13.87 to 14.42 | 0.0434 | 0.0342 | 0.0066 | 0.0009 | 0.0003 | 0.0014 |
| 14.42 to 14.98 | 0.0597 | 0.0454 | 0.0106 | 0.0016 | 0.0003 | 0.0018 |
| 14.98 to 15.53 | 0.0330 | 0.0272 | 0.0031 | 0.0006 | 0.0002 | 0.0020 |
| 15.53 to 16.09 | 0.0441 | 0.0354 | 0.0064 | 0.0004 | 0.0002 | 0.0017 |
| 16.09 to 16.64 | 0.0370 | 0.0263 | 0.0094 | 0.0001 | 0.0002 | 0.0009 |

#### Heat capacity and entropy

With x = hν/kT, a mode adds k·x²eˣ/(eˣ − 1)² to the heat capacity, k[x/(eˣ − 1) − ln(1 − e⁻ˣ)] to the entropy, and hν/2 + kT ln(1 − e⁻ˣ) to the free energy. These are averaged over the mesh, and given per atom. The mean square frequency is 60.09 THz², which corresponds to a Debye temperature of (h/k)·√(5⟨ν²⟩/3) = 480 K.

| T (K) | Free energy (meV) | Energy (meV) | Entropy (k) | Cv (k) | Cv (J/(g K)) |
| --- | --- | --- | --- | --- | --- |
| 0 | 41.57 | 41.57 | 0.0000 | 0.0000 | 0.0000 |
| 30 | 41.50 | 41.77 | 0.1037 | 0.2660 | 0.0651 |
| 40 | 41.37 | 42.09 | 0.2081 | 0.4730 | 0.1157 |
| 50 | 41.14 | 42.59 | 0.3368 | 0.6887 | 0.1684 |
| 75 | 40.01 | 44.61 | 0.7114 | 1.1744 | 0.2872 |
| 100 | 38.06 | 47.57 | 1.1036 | 1.5540 | 0.3800 |
| 125 | 35.27 | 51.24 | 1.4830 | 1.8443 | 0.4510 |
| 150 | 31.69 | 55.47 | 1.8398 | 2.0665 | 0.5053 |
| 200 | 22.35 | 65.08 | 2.4795 | 2.3691 | 0.5793 |
| 250 | 10.45 | 75.71 | 3.0296 | 2.5535 | 0.6244 |
| 300 | −3.66 | 86.99 | 3.5062 | 2.6707 | 0.6531 |
| 350 | −19.68 | 98.67 | 3.9242 | 2.7486 | 0.6721 |
| 400 | −37.40 | 110.64 | 4.2949 | 2.8025 | 0.6853 |
| 450 | −56.64 | 122.80 | 4.6273 | 2.8410 | 0.6947 |
| 500 | −77.23 | 135.11 | 4.9282 | 2.8695 | 0.7017 |
| 600 | −122.04 | 160.01 | 5.4551 | 2.9078 | 0.7111 |
| 700 | −171.03 | 185.18 | 5.9052 | 2.9315 | 0.7169 |
| 800 | −223.65 | 210.51 | 6.2978 | 2.9472 | 0.7207 |
| 900 | −279.44 | 235.96 | 6.6456 | 2.9581 | 0.7234 |
| 1000 | −338.08 | 261.49 | 6.9577 | 2.9659 | 0.7253 |

#### Stiffness

The cell was strained by ±0.6% in each of the six Voigt directions, with shears as engineering strains, and its atoms were relaxed each time. x, y and z are the Cartesian axes in which the conventional cell's unit vectors are a = (1.000, 0.000, 0.001), b = (0.410, 0.912, −0.001), c = (0.150, 0.102, 0.983). Stresses are in GPa, and positive in tension.

| Strain | xx | yy | zz | yz | xz | xy | Energy (meV/atom) | Largest shift (Å) |
| --- | --- | --- | --- | --- | --- | --- | --- | --- |
| +xx | 0.513 | 0.151 | 0.135 | −0.009 | −0.009 | −0.002 | 0.150 | 0.026 |
| −xx | −0.544 | −0.158 | −0.142 | 0.010 | 0.008 | 0.002 | 0.156 | 0.026 |
| +yy | 0.151 | 0.462 | 0.118 | 0.010 | −0.001 | 0.001 | 0.135 | 0.029 |
| −yy | −0.159 | −0.488 | −0.127 | −0.009 | 0.000 | −0.001 | 0.140 | 0.027 |
| +zz | 0.133 | 0.118 | 0.381 | 0.022 | −0.013 | −0.001 | 0.112 | 0.019 |
| −zz | −0.143 | −0.126 | −0.412 | −0.021 | 0.014 | 0.001 | 0.118 | 0.018 |
| +yz | −0.011 | 0.008 | 0.020 | 0.135 | −0.001 | 0.000 | 0.040 | 0.014 |
| −yz | 0.009 | −0.011 | −0.023 | −0.135 | 0.000 | 0.000 | 0.041 | 0.014 |
| +xz | −0.009 | −0.001 | −0.014 | −0.001 | 0.109 | 0.003 | 0.033 | 0.017 |
| −xz | 0.008 | −0.001 | 0.012 | 0.000 | −0.109 | −0.003 | 0.033 | 0.017 |
| +xy | −0.003 | −0.001 | −0.002 | 0.001 | 0.003 | 0.155 | 0.046 | 0.012 |
| −xy | 0.001 | −0.003 | 0.000 | 0.000 | −0.003 | −0.154 | 0.046 | 0.012 |

Each column of the stiffness is the difference between two such stresses over 0.012. So C₁₁ = (0.513 − (−0.544))/0.012 = 88.1 GPa. Making the matrix symmetric and giving it the relaxed structure's symmetry changes no entry by more than 0.1 GPa.

| C (GPa) | xx | yy | zz | yz | xz | xy |
| --- | --- | --- | --- | --- | --- | --- |
| xx | 88.1 | 25.8 | 23.1 | −1.6 | −1.4 | −0.3 |
| yy | 25.8 | 79.2 | 20.4 | 1.5 | −0.1 | 0.2 |
| zz | 23.1 | 20.4 | 66.1 | 3.6 | −2.2 | −0.2 |
| yz | −1.6 | 1.5 | 3.6 | 22.5 | −0.1 | 0.0 |
| xz | −1.4 | −0.1 | −2.2 | −0.1 | 18.1 | 0.5 |
| xy | −0.3 | 0.2 | −0.2 | 0.0 | 0.5 | 25.8 |

Its least eigenvalue is 18.0 GPa, so it resists every strain. Its inverse is the compliance S, and one over the sum of S's upper left nine entries is the static bulk modulus under even pressure, 40.3 GPa.

#### Grüneisen parameters

The force constants were calculated again in each of the twelve strained cells. A mode with eigenvector e and angular frequency ω then has γᵢ = −⟨e|∂D/∂εᵢ|e⟩/(2ω²) = −∂ln ω/∂εᵢ, where D is the dynamical matrix, and its volume parameter is the mean of γ along x, y and z. The optical modes at Γ are these. Modes within 0.005 THz share their mean. No separate long-range electric term is added to the phonons, so the splitting of longitudinal from transverse optical modes is missing at Γ and rough near it.

| Mode | THz | Mostly | γ xx | γ yy | γ zz | γ volume |
| --- | --- | --- | --- | --- | --- | --- |
| 4 | 1.31 | F 45% | −2.27 | 4.57 | 5.45 | 2.58 |
| 5 | 1.45 | Sn 56% | 1.83 | 1.32 | 2.54 | 1.90 |
| 6 | 1.57 | F 45% | −1.43 | 2.39 | 2.68 | 1.21 |
| 7 | 1.62 | Sn 53% | 0.30 | 1.77 | 2.08 | 1.38 |
| 8 | 1.71 | Sn 55% | 0.60 | 1.46 | 2.27 | 1.45 |
| 9 | 1.81 | F 65% | 1.15 | 1.12 | 4.72 | 2.33 |
| 10 | 1.88 | F 56% | −1.41 | 4.59 | 2.11 | 1.76 |
| 11 | 1.94 | F 41% | −0.16 | 3.27 | 1.62 | 1.58 |
| 12 | 2.04 | Sn 42% | 0.47 | 2.00 | 2.05 | 1.50 |
| 13 | 2.05 | F 63% | 1.01 | 0.91 | 1.91 | 1.28 |
| 14 | 2.13 | F 40% | 1.09 | 2.54 | 2.71 | 2.11 |
| 15 | 2.22 | F 37% | 1.41 | 1.79 | 2.68 | 1.96 |
| 16 | 2.27 | F 44% | 0.54 | 1.01 | 1.62 | 1.06 |
| 17 | 2.39 | F 53% | 1.26 | 1.83 | 1.58 | 1.56 |
| 18 | 2.44 | K 39% | 1.53 | 2.89 | 1.21 | 1.87 |
| 19 | 2.46 | F 58% | 1.83 | 2.65 | 1.97 | 2.15 |
| 20 | 2.63 | F 49% | 1.49 | 2.37 | 2.47 | 2.11 |
| 21 | 2.66 | K 37% | 1.49 | 1.27 | 2.15 | 1.64 |
| 22 | 2.67 | F 48% | 0.77 | 1.38 | 1.21 | 1.12 |
| 23 | 2.72 | F 39% | 1.61 | 1.97 | 2.54 | 2.04 |
| 24 | 2.80 | K 44% | 1.89 | 0.93 | 2.48 | 1.77 |
| 25 | 2.88 | F 47% | 1.01 | 1.42 | 2.08 | 1.50 |
| 26 | 2.89 | K 45% | 1.95 | 1.92 | 1.78 | 1.88 |
| 27 | 2.95 | K 41% | 2.01 | 1.60 | 1.65 | 1.75 |
| 28 | 3.02 | F 51% | 1.70 | 1.37 | 1.62 | 1.56 |
| 29 | 3.11 | F 42% | 1.52 | 1.58 | 2.75 | 1.95 |
| 30 | 3.13 | F 39% | 1.67 | 1.45 | 1.24 | 1.45 |
| 31 | 3.15 | F 43% | 1.10 | 1.44 | 2.32 | 1.62 |
| 32 | 3.18 | K 45% | 1.74 | 1.65 | 1.14 | 1.51 |
| 33 | 3.22 | K 47% | 1.80 | 1.81 | 1.27 | 1.63 |
| 34 | 3.27 | K 50% | 2.22 | 1.90 | 1.65 | 1.92 |
| 35 | 3.31 | K 48% | 1.86 | 1.74 | 0.82 | 1.47 |
| 36 | 3.32 | K 48% | 1.33 | 2.16 | 2.04 | 1.84 |
| 37 | 3.38 | K 56% | 1.39 | 2.38 | 1.41 | 1.73 |
| 38 | 3.40 | K 51% | 2.15 | 1.90 | 1.72 | 1.92 |
| 39 | 3.45 | K 48% | 1.98 | 1.81 | 1.45 | 1.74 |
| 40 | 3.50 | K 54% | 1.45 | 1.66 | 1.36 | 1.49 |
| 41 | 3.52 | K 53% | 1.97 | 2.55 | 2.31 | 2.27 |
| 42 | 3.58 | K 55% | 1.01 | 1.77 | 1.83 | 1.54 |
| 43 | 3.61 | K 57% | 1.36 | 1.53 | 1.94 | 1.61 |
| 44 | 3.63 | K 43% | 1.76 | 1.35 | 2.30 | 1.81 |
| 45 | 3.66 | K 49% | 1.67 | 2.09 | 1.58 | 1.78 |
| 46 | 3.68 | K 63% | 1.58 | 1.66 | 1.77 | 1.67 |
| 47 | 3.73 | K 52% | 1.30 | 1.28 | 1.50 | 1.36 |
| 48 | 3.80 | K 44% | 1.65 | 1.73 | 1.70 | 1.69 |
| 49 | 3.82 | F 42% | 1.59 | 1.49 | 1.37 | 1.48 |
| 50 | 3.86 | K 53% | 2.17 | 1.87 | 1.57 | 1.87 |
| 51 | 3.91 | K 49% | 1.54 | 1.38 | 1.05 | 1.33 |
| 52 | 3.93 | K 60% | 2.05 | 2.02 | 1.79 | 1.96 |
| 53 | 3.95 | F 43% | 1.20 | 2.05 | 1.40 | 1.55 |
| 54 | 3.96 | K 59% | 1.85 | 1.79 | 1.85 | 1.83 |
| 55 | 4.01 | K 45% | 1.67 | 1.41 | 1.60 | 1.56 |
| 56 | 4.09 | K 60% | 1.72 | 2.15 | 1.57 | 1.81 |
| 57 | 4.11 | K 50% | 1.12 | 2.46 | 1.50 | 1.69 |
| 58 | 4.16 | K 58% | 1.73 | 1.99 | 1.64 | 1.79 |
| 59 | 4.18 | F 46% | 1.75 | 1.57 | 2.16 | 1.83 |
| 60 | 4.21 | K 57% | 1.58 | 2.07 | 1.14 | 1.60 |
| 61 | 4.30 | K 54% | 1.66 | 1.86 | 1.65 | 1.72 |
| 62 | 4.32 | F 42% | 1.86 | 1.68 | 1.44 | 1.66 |
| 63 | 4.35 | F 47% | 1.32 | 1.53 | 1.36 | 1.40 |
| 64 | 4.37 | K 49% | 1.39 | 1.46 | 1.18 | 1.35 |
| 65 | 4.41 | F 48% | 1.43 | 1.48 | 1.82 | 1.58 |
| 66 | 4.44 | K 49% | 1.26 | 1.13 | 2.44 | 1.61 |
| 67 | 4.48 | F 41% | 1.26 | 1.26 | 0.91 | 1.14 |
| 68 | 4.50 | F 45% | 1.07 | 2.43 | 1.40 | 1.63 |
| 69 | 4.56 | F 48% | 1.63 | 1.34 | 1.45 | 1.47 |
| 70 | 4.59 | F 52% | 1.62 | 2.24 | 1.48 | 1.78 |
| 71 | 4.69 | K 46% | 1.68 | 1.80 | 1.81 | 1.76 |
| 72 | 4.70 | F 55% | 1.14 | 2.33 | 1.45 | 1.64 |
| 73 | 4.75 | F 44% | 1.46 | 1.30 | 2.20 | 1.65 |
| 74 | 4.79 | F 57% | 1.55 | 0.82 | 1.49 | 1.29 |
| 75 | 4.88 | F 57% | 1.50 | 1.88 | 1.52 | 1.63 |
| 76 | 4.92 | K 49% | 1.19 | 2.09 | 1.40 | 1.56 |
| 77 | 4.97 | F 53% | 1.54 | 1.66 | 1.29 | 1.50 |
| 78 | 4.99 | F 52% | 1.62 | 1.78 | 2.01 | 1.80 |
| 79 | 5.00 | F 54% | 1.77 | 1.60 | 1.12 | 1.50 |
| 80 | 5.14 | F 56% | 1.47 | 1.91 | 1.69 | 1.69 |
| 81 | 5.15 | F 68% | 1.85 | 0.88 | 0.93 | 1.22 |
| 82 | 5.23 | F 55% | 1.17 | 1.13 | 1.38 | 1.23 |
| 83 | 5.32 | F 63% | 2.16 | 0.84 | 0.86 | 1.29 |
| 84 | 5.35 | F 60% | 1.48 | 1.29 | 1.68 | 1.48 |
| 85 | 5.36 | F 72% | 1.30 | 1.11 | 1.11 | 1.17 |
| 86 | 5.43 | F 66% | 0.95 | 1.41 | 1.06 | 1.14 |
| 87 | 5.50 | F 57% | 1.29 | 0.72 | 1.57 | 1.19 |
| 88 | 5.52 | F 71% | 1.32 | 1.13 | 1.00 | 1.15 |
| 89 | 5.58 | F 69% | 1.76 | 1.17 | 0.80 | 1.24 |
| 90 | 5.63 | F 70% | 2.04 | 0.71 | 0.74 | 1.17 |
| 91 | 5.66 | F 63% | 1.31 | 1.08 | 1.12 | 1.17 |
| 92 | 5.68 | F 71% | 0.93 | 1.49 | 1.08 | 1.16 |
| 93 | 5.71 | F 77% | 1.61 | 1.03 | 0.79 | 1.14 |
| 94 | 5.83 | F 77% | 2.37 | 0.52 | 1.09 | 1.33 |
| 95 | 5.84 | F 70% | 1.26 | 1.25 | 0.99 | 1.17 |
| 96 | 5.91 | F 73% | 1.59 | 0.96 | 1.07 | 1.21 |
| 97 | 5.93 | F 67% | 1.29 | 1.14 | 1.25 | 1.23 |
| 98 | 6.00 | F 75% | 1.45 | 1.24 | 1.12 | 1.27 |
| 99 | 6.03 | F 72% | 1.94 | 0.82 | 0.60 | 1.12 |
| 100 | 6.08 | F 79% | 1.77 | 0.82 | 0.70 | 1.10 |
| 101 | 6.13 | F 74% | 0.95 | 1.27 | 1.26 | 1.16 |
| 102 | 6.18 | F 66% | 2.51 | 0.37 | 0.99 | 1.29 |
| 103 | 6.22 | F 80% | 1.09 | 1.02 | 1.20 | 1.10 |
| 104 | 6.26 | F 71% | 2.10 | 0.69 | 0.81 | 1.20 |
| 105 | 6.35 | F 83% | 1.25 | 0.60 | 0.81 | 0.89 |
| 106 | 6.46 | F 72% | 0.53 | 1.38 | 1.04 | 0.98 |
| 107 | 6.48 | F 81% | 1.34 | 0.81 | 1.04 | 1.07 |
| 108 | 6.53 | F 77% | 1.30 | 1.18 | 1.17 | 1.22 |
| 109 | 6.60 | F 80% | 1.71 | 0.66 | 0.63 | 1.00 |
| 110 | 6.65 | F 75% | 0.87 | 1.02 | 0.97 | 0.95 |
| 111 | 6.69 | F 74% | 0.55 | 0.77 | 0.90 | 0.74 |
| 112 | 6.72 | F 75% | 0.57 | 1.10 | 0.89 | 0.85 |
| 113 | 6.88 | F 72% | 0.49 | 1.00 | 0.90 | 0.80 |
| 114 | 6.95 | F 83% | 0.64 | 1.00 | 1.65 | 1.10 |
| 115 | 7.02 | F 83% | 0.89 | 0.57 | 0.69 | 0.72 |
| 116 | 7.10 | F 73% | 0.54 | 1.01 | 1.00 | 0.85 |
| 117 | 7.19 | F 88% | 1.03 | 0.49 | 0.77 | 0.76 |
| 118 | 7.21 | F 83% | 0.72 | 0.70 | 0.83 | 0.75 |
| 119 | 7.32 | F 85% | 0.82 | 0.65 | 1.09 | 0.85 |
| 120 | 7.44 | F 84% | 0.96 | 0.89 | 1.00 | 0.95 |
| 121 | 7.49 | F 81% | 0.32 | 0.96 | 1.00 | 0.76 |
| 122 | 7.69 | F 88% | 0.99 | 0.82 | 0.83 | 0.88 |
| 123 | 7.73 | F 88% | 0.61 | 0.87 | 1.08 | 0.85 |
| 124 | 7.82 | F 89% | 0.37 | 0.92 | 0.68 | 0.66 |
| 125 | 7.98 | F 86% | 0.82 | 0.63 | 0.87 | 0.77 |
| 126 | 8.16 | F 89% | 0.82 | 1.23 | 1.40 | 1.15 |
| 127 | 8.17 | F 89% | 1.25 | 0.67 | 0.48 | 0.80 |
| 128 | 8.31 | F 91% | 1.12 | 0.76 | 0.64 | 0.84 |
| 129 | 8.36 | F 93% | 1.41 | 0.38 | 0.51 | 0.77 |
| 130 | 8.44 | F 91% | 0.86 | 1.27 | 1.18 | 1.10 |
| 131 | 8.51 | F 78% | 0.53 | 0.80 | 0.88 | 0.74 |
| 132 | 8.70 | F 94% | 1.23 | 0.52 | 0.43 | 0.73 |
| 133 | 8.90 | F 77% | 0.51 | 0.84 | 0.89 | 0.75 |
| 134 | 9.09 | F 92% | 1.01 | 1.23 | 1.32 | 1.19 |
| 135 | 9.38 | F 89% | 1.70 | 1.05 | 0.85 | 1.20 |
| 136 | 9.40 | F 89% | 1.68 | 0.89 | 0.79 | 1.12 |
| 137 | 9.60 | F 90% | 2.38 | 1.94 | 0.59 | 1.64 |
| 138 | 9.83 | F 68% | 1.04 | 1.20 | 0.58 | 0.94 |
| 139 | 9.83 | F 67% | 1.04 | 1.20 | 0.58 | 0.94 |
| 140 | 9.94 | F 79% | 0.58 | 0.95 | 0.74 | 0.76 |
| 141 | 10.10 | F 59% | 1.10 | 1.41 | 0.57 | 1.03 |
| 142 | 10.14 | F 79% | 0.45 | 0.80 | 0.46 | 0.57 |
| 143 | 10.20 | F 77% | 0.86 | 0.47 | 0.44 | 0.59 |
| 144 | 10.33 | F 63% | 2.13 | 0.32 | 0.19 | 0.88 |
| 145 | 10.40 | F 75% | 0.10 | 0.52 | 0.15 | 0.26 |
| 146 | 10.54 | F 56% | 2.76 | 0.07 | 0.07 | 0.96 |
| 147 | 10.63 | F 54% | 0.49 | 1.16 | 0.49 | 0.71 |
| 148 | 10.77 | F 71% | 0.66 | 1.12 | 0.52 | 0.77 |
| 149 | 10.82 | F 66% | 2.43 | 0.25 | 0.13 | 0.94 |
| 150 | 10.91 | F 79% | 0.51 | 0.35 | 0.15 | 0.34 |
| 151 | 11.10 | F 63% | 2.37 | 0.16 | 0.06 | 0.87 |
| 152 | 11.19 | F 65% | 0.21 | 0.91 | 0.32 | 0.48 |
| 153 | 11.30 | F 78% | 0.98 | 1.25 | 0.54 | 0.92 |
| 154 | 11.54 | F 73% | 0.54 | 1.07 | 0.61 | 0.74 |
| 155 | 11.60 | F 73% | 0.36 | 0.91 | 0.18 | 0.49 |
| 156 | 11.79 | F 81% | 0.33 | 0.25 | 0.63 | 0.41 |
| 157 | 12.06 | F 88% | 0.11 | 0.33 | −0.07 | 0.13 |
| 158 | 12.41 | F 78% | 0.74 | 0.66 | 0.63 | 0.68 |
| 159 | 12.48 | F 66% | 0.13 | 0.49 | 1.07 | 0.56 |
| 160 | 12.66 | F 63% | 5.48 | 0.38 | 0.39 | 2.08 |
| 161 | 12.77 | F 76% | 0.43 | 2.21 | 0.41 | 1.02 |
| 162 | 12.91 | F 58% | 6.35 | 0.33 | 0.26 | 2.31 |
| 163 | 13.15 | F 76% | 0.29 | 1.34 | 0.52 | 0.72 |
| 164 | 13.29 | F 76% | 1.00 | 1.10 | 0.82 | 0.97 |
| 165 | 13.35 | F 57% | 5.34 | 0.19 | 0.03 | 1.85 |
| 166 | 13.38 | Mg 51% | 5.80 | −0.02 | −0.17 | 1.87 |
| 167 | 13.63 | F 86% | 0.45 | 1.51 | 0.46 | 0.81 |
| 168 | 13.81 | F 81% | 0.40 | 1.70 | 0.45 | 0.85 |
| 169 | 13.96 | F 83% | 0.13 | 2.00 | 0.59 | 0.91 |
| 170 | 14.15 | F 74% | 0.34 | 1.43 | 0.56 | 0.78 |
| 171 | 14.39 | F 81% | 0.35 | 1.12 | 0.19 | 0.55 |
| 172 | 14.54 | F 79% | 0.29 | 1.04 | 1.09 | 0.81 |
| 173 | 14.64 | F 82% | 0.55 | 1.57 | 0.72 | 0.95 |
| 174 | 14.90 | F 82% | 0.26 | 0.81 | 0.54 | 0.54 |
| 175 | 15.16 | F 85% | 0.17 | 0.71 | 0.35 | 0.41 |
| 176 | 15.50 | F 86% | 0.56 | 0.97 | 0.51 | 0.68 |
| 177 | 15.73 | F 78% | 0.49 | 0.96 | 1.05 | 0.83 |
| 178 | 15.88 | F 78% | 0.55 | 0.81 | 0.72 | 0.69 |
| 179 | 16.07 | F 78% | 0.17 | 1.10 | 0.83 | 0.70 |
| 180 | 16.23 | F 69% | 0.28 | 0.96 | 1.15 | 0.80 |

Over the whole mesh, with the branches numbered by frequency at each wave vector:

| Branch | Range (THz) | Mean γ | Its standard deviation | Heat capacity at 300 K (k) | Mostly |
| --- | --- | --- | --- | --- | --- |
| 1 | 0.13 to 1.23 | 2.63 | 0.71 | 0.998 | Sn 39% |
| 2 | 0.31 to 1.31 | 2.06 | 0.41 | 0.997 | Sn 42% |
| 3 | 0.44 to 1.44 | 2.30 | 0.44 | 0.996 | Sn 45% |
| 4 | 1.12 to 1.53 | 2.06 | 0.36 | 0.996 | Sn 44% |
| 5 | 1.25 to 1.65 | 1.85 | 0.41 | 0.995 | Sn 43% |
| 6 | 1.51 to 1.72 | 1.83 | 0.35 | 0.994 | Sn 43% |
| 7 | 1.62 to 1.86 | 1.89 | 0.26 | 0.994 | Sn 42% |
| 8 | 1.70 to 1.91 | 1.85 | 0.29 | 0.993 | F 40% |
| 9 | 1.78 to 2.02 | 1.89 | 0.30 | 0.992 | F 44% |
| 10 | 1.86 to 2.06 | 1.75 | 0.19 | 0.992 | F 44% |
| 11 | 1.94 to 2.12 | 1.65 | 0.18 | 0.991 | F 48% |
| 12 | 1.97 to 2.18 | 1.66 | 0.20 | 0.991 | F 47% |
| 13 | 2.02 to 2.24 | 1.60 | 0.19 | 0.990 | F 46% |
| 14 | 2.10 to 2.31 | 1.72 | 0.19 | 0.990 | F 44% |
| 15 | 2.18 to 2.38 | 1.62 | 0.22 | 0.989 | F 43% |
| 16 | 2.24 to 2.45 | 1.55 | 0.22 | 0.988 | F 46% |
| 17 | 2.30 to 2.49 | 1.54 | 0.19 | 0.988 | F 46% |
| 18 | 2.39 to 2.54 | 1.51 | 0.22 | 0.987 | F 47% |
| 19 | 2.44 to 2.59 | 1.61 | 0.20 | 0.987 | F 45% |
| 20 | 2.50 to 2.66 | 1.61 | 0.22 | 0.986 | F 42% |
| 21 | 2.55 to 2.70 | 1.63 | 0.21 | 0.985 | F 42% |
| 22 | 2.61 to 2.77 | 1.67 | 0.21 | 0.985 | F 41% |
| 23 | 2.68 to 2.82 | 1.69 | 0.21 | 0.984 | F 41% |
| 24 | 2.71 to 2.87 | 1.67 | 0.17 | 0.983 | F 43% |
| 25 | 2.76 to 2.93 | 1.64 | 0.17 | 0.983 | F 43% |
| 26 | 2.82 to 2.97 | 1.68 | 0.25 | 0.982 | F 42% |
| 27 | 2.88 to 3.02 | 1.63 | 0.17 | 0.982 | F 42% |
| 28 | 2.92 to 3.06 | 1.68 | 0.15 | 0.981 | F 41% |
| 29 | 3.00 to 3.09 | 1.67 | 0.14 | 0.980 | K 41% |
| 30 | 3.03 to 3.16 | 1.64 | 0.15 | 0.980 | K 41% |
| 31 | 3.08 to 3.19 | 1.67 | 0.16 | 0.979 | K 43% |
| 32 | 3.12 to 3.22 | 1.70 | 0.15 | 0.979 | K 44% |
| 33 | 3.17 to 3.26 | 1.71 | 0.15 | 0.978 | K 46% |
| 34 | 3.20 to 3.31 | 1.72 | 0.14 | 0.978 | K 45% |
| 35 | 3.26 to 3.35 | 1.75 | 0.17 | 0.977 | K 45% |
| 36 | 3.29 to 3.39 | 1.75 | 0.22 | 0.976 | K 48% |
| 37 | 3.32 to 3.41 | 1.75 | 0.18 | 0.976 | K 48% |
| 38 | 3.37 to 3.47 | 1.76 | 0.17 | 0.975 | K 49% |
| 39 | 3.40 to 3.50 | 1.70 | 0.14 | 0.975 | K 49% |
| 40 | 3.45 to 3.54 | 1.72 | 0.16 | 0.974 | K 50% |
| 41 | 3.47 to 3.58 | 1.74 | 0.17 | 0.974 | K 50% |
| 42 | 3.52 to 3.62 | 1.80 | 0.17 | 0.973 | K 53% |
| 43 | 3.56 to 3.64 | 1.74 | 0.16 | 0.973 | K 50% |
| 44 | 3.58 to 3.69 | 1.77 | 0.16 | 0.972 | K 52% |
| 45 | 3.61 to 3.73 | 1.73 | 0.16 | 0.972 | K 50% |
| 46 | 3.65 to 3.79 | 1.77 | 0.14 | 0.971 | K 50% |
| 47 | 3.71 to 3.81 | 1.72 | 0.14 | 0.970 | K 49% |
| 48 | 3.76 to 3.84 | 1.68 | 0.14 | 0.970 | K 50% |
| 49 | 3.80 to 3.88 | 1.69 | 0.12 | 0.969 | K 50% |
| 50 | 3.83 to 3.90 | 1.71 | 0.14 | 0.969 | K 50% |
| 51 | 3.86 to 3.94 | 1.69 | 0.15 | 0.968 | K 51% |
| 52 | 3.88 to 3.96 | 1.72 | 0.14 | 0.968 | K 51% |
| 53 | 3.92 to 4.01 | 1.70 | 0.17 | 0.967 | K 51% |
| 54 | 3.96 to 4.05 | 1.68 | 0.15 | 0.967 | K 52% |
| 55 | 3.97 to 4.09 | 1.66 | 0.15 | 0.966 | K 50% |
| 56 | 4.02 to 4.12 | 1.69 | 0.14 | 0.965 | K 50% |
| 57 | 4.05 to 4.18 | 1.63 | 0.11 | 0.964 | K 48% |
| 58 | 4.08 to 4.22 | 1.64 | 0.13 | 0.964 | K 48% |
| 59 | 4.14 to 4.25 | 1.66 | 0.13 | 0.963 | K 48% |
| 60 | 4.18 to 4.29 | 1.65 | 0.12 | 0.962 | K 49% |
| 61 | 4.23 to 4.34 | 1.62 | 0.14 | 0.962 | K 47% |
| 62 | 4.27 to 4.37 | 1.62 | 0.16 | 0.961 | K 47% |
| 63 | 4.32 to 4.39 | 1.58 | 0.15 | 0.960 | K 47% |
| 64 | 4.34 to 4.42 | 1.58 | 0.14 | 0.960 | K 47% |
| 65 | 4.36 to 4.46 | 1.58 | 0.16 | 0.959 | K 43% |
| 66 | 4.43 to 4.50 | 1.61 | 0.13 | 0.958 | F 45% |
| 67 | 4.47 to 4.56 | 1.55 | 0.13 | 0.958 | F 45% |
| 68 | 4.51 to 4.60 | 1.56 | 0.16 | 0.957 | F 46% |
| 69 | 4.55 to 4.65 | 1.55 | 0.14 | 0.956 | F 47% |
| 70 | 4.59 to 4.69 | 1.56 | 0.11 | 0.955 | F 48% |
| 71 | 4.62 to 4.73 | 1.54 | 0.11 | 0.954 | F 49% |
| 72 | 4.67 to 4.78 | 1.51 | 0.12 | 0.954 | F 50% |
| 73 | 4.71 to 4.83 | 1.50 | 0.11 | 0.953 | F 52% |
| 74 | 4.76 to 4.88 | 1.51 | 0.11 | 0.952 | F 51% |
| 75 | 4.80 to 4.93 | 1.55 | 0.09 | 0.951 | F 52% |
| 76 | 4.85 to 5.00 | 1.54 | 0.10 | 0.950 | F 51% |
| 77 | 4.88 to 5.04 | 1.52 | 0.12 | 0.949 | F 53% |
| 78 | 4.94 to 5.08 | 1.49 | 0.12 | 0.948 | F 53% |
| 79 | 4.98 to 5.15 | 1.42 | 0.13 | 0.947 | F 56% |
| 80 | 5.03 to 5.21 | 1.36 | 0.11 | 0.946 | F 57% |
| 81 | 5.08 to 5.24 | 1.33 | 0.12 | 0.945 | F 56% |
| 82 | 5.12 to 5.32 | 1.28 | 0.11 | 0.944 | F 56% |
| 83 | 5.17 to 5.36 | 1.27 | 0.11 | 0.943 | F 56% |
| 84 | 5.22 to 5.38 | 1.28 | 0.12 | 0.942 | F 58% |
| 85 | 5.28 to 5.44 | 1.28 | 0.12 | 0.941 | F 58% |
| 86 | 5.33 to 5.48 | 1.23 | 0.08 | 0.940 | F 61% |
| 87 | 5.40 to 5.55 | 1.22 | 0.10 | 0.939 | F 64% |
| 88 | 5.44 to 5.60 | 1.25 | 0.09 | 0.938 | F 61% |
| 89 | 5.49 to 5.64 | 1.21 | 0.08 | 0.937 | F 62% |
| 90 | 5.55 to 5.68 | 1.24 | 0.08 | 0.936 | F 66% |
| 91 | 5.60 to 5.72 | 1.24 | 0.07 | 0.935 | F 66% |
| 92 | 5.65 to 5.79 | 1.18 | 0.09 | 0.933 | F 67% |
| 93 | 5.69 to 5.80 | 1.15 | 0.10 | 0.932 | F 68% |
| 94 | 5.74 to 5.84 | 1.17 | 0.08 | 0.931 | F 69% |
| 95 | 5.82 to 5.93 | 1.13 | 0.09 | 0.930 | F 71% |
| 96 | 5.87 to 5.97 | 1.13 | 0.07 | 0.929 | F 72% |
| 97 | 5.92 to 6.01 | 1.12 | 0.09 | 0.927 | F 73% |
| 98 | 5.97 to 6.07 | 1.13 | 0.09 | 0.926 | F 73% |
| 99 | 6.02 to 6.14 | 1.12 | 0.08 | 0.925 | F 73% |
| 100 | 6.08 to 6.20 | 1.09 | 0.07 | 0.924 | F 74% |
| 101 | 6.12 to 6.26 | 1.07 | 0.11 | 0.922 | F 74% |
| 102 | 6.16 to 6.31 | 1.06 | 0.09 | 0.921 | F 73% |
| 103 | 6.22 to 6.37 | 1.01 | 0.08 | 0.920 | F 74% |
| 104 | 6.24 to 6.44 | 1.04 | 0.09 | 0.918 | F 73% |
| 105 | 6.31 to 6.49 | 1.03 | 0.07 | 0.917 | F 74% |
| 106 | 6.35 to 6.57 | 1.01 | 0.08 | 0.915 | F 74% |
| 107 | 6.40 to 6.63 | 0.98 | 0.10 | 0.914 | F 77% |
| 108 | 6.50 to 6.69 | 1.06 | 0.13 | 0.912 | F 78% |
| 109 | 6.57 to 6.73 | 1.01 | 0.11 | 0.910 | F 79% |
| 110 | 6.62 to 6.80 | 0.96 | 0.09 | 0.909 | F 78% |
| 111 | 6.69 to 6.85 | 0.95 | 0.09 | 0.907 | F 79% |
| 112 | 6.73 to 6.94 | 0.92 | 0.09 | 0.905 | F 79% |
| 113 | 6.84 to 7.03 | 0.89 | 0.07 | 0.903 | F 78% |
| 114 | 6.94 to 7.15 | 0.91 | 0.07 | 0.901 | F 82% |
| 115 | 7.00 to 7.20 | 0.88 | 0.09 | 0.899 | F 84% |
| 116 | 7.09 to 7.29 | 0.92 | 0.09 | 0.897 | F 83% |
| 117 | 7.14 to 7.34 | 0.83 | 0.07 | 0.895 | F 82% |
| 118 | 7.19 to 7.41 | 0.84 | 0.08 | 0.893 | F 83% |
| 119 | 7.28 to 7.52 | 0.90 | 0.07 | 0.891 | F 83% |
| 120 | 7.39 to 7.62 | 0.82 | 0.06 | 0.888 | F 84% |
| 121 | 7.49 to 7.69 | 0.85 | 0.07 | 0.886 | F 84% |
| 122 | 7.63 to 7.77 | 0.81 | 0.07 | 0.883 | F 86% |
| 123 | 7.71 to 7.86 | 0.83 | 0.07 | 0.880 | F 86% |
| 124 | 7.81 to 7.98 | 0.83 | 0.07 | 0.877 | F 85% |
| 125 | 7.86 to 8.07 | 0.83 | 0.06 | 0.875 | F 86% |
| 126 | 7.97 to 8.19 | 0.85 | 0.06 | 0.872 | F 86% |
| 127 | 8.10 to 8.27 | 0.82 | 0.06 | 0.869 | F 87% |
| 128 | 8.18 to 8.39 | 0.82 | 0.07 | 0.865 | F 87% |
| 129 | 8.27 to 8.46 | 0.80 | 0.06 | 0.863 | F 86% |
| 130 | 8.40 to 8.54 | 0.84 | 0.13 | 0.860 | F 87% |
| 131 | 8.50 to 8.80 | 0.88 | 0.16 | 0.856 | F 85% |
| 132 | 8.58 to 8.88 | 0.74 | 0.05 | 0.852 | F 86% |
| 133 | 8.88 to 9.02 | 0.74 | 0.06 | 0.846 | F 79% |
| 134 | 9.08 to 9.25 | 1.07 | 0.12 | 0.839 | F 90% |
| 135 | 9.23 to 9.48 | 1.06 | 0.21 | 0.833 | F 80% |
| 136 | 9.39 to 9.58 | 1.04 | 0.22 | 0.828 | F 82% |
| 137 | 9.51 to 9.71 | 1.14 | 0.23 | 0.824 | F 83% |
| 138 | 9.62 to 9.81 | 1.01 | 0.13 | 0.821 | F 82% |
| 139 | 9.71 to 9.92 | 0.89 | 0.07 | 0.817 | F 77% |
| 140 | 9.87 to 10.05 | 0.88 | 0.10 | 0.812 | F 75% |
| 141 | 10.02 to 10.20 | 0.89 | 0.10 | 0.808 | F 76% |
| 142 | 10.13 to 10.24 | 0.79 | 0.17 | 0.805 | F 76% |
| 143 | 10.18 to 10.33 | 0.62 | 0.33 | 0.802 | F 75% |
| 144 | 10.27 to 10.43 | 0.77 | 0.19 | 0.800 | F 67% |
| 145 | 10.37 to 10.50 | 0.68 | 0.22 | 0.797 | F 67% |
| 146 | 10.45 to 10.66 | 0.76 | 0.22 | 0.793 | F 66% |
| 147 | 10.62 to 10.79 | 0.69 | 0.14 | 0.788 | F 64% |
| 148 | 10.72 to 10.87 | 0.87 | 0.14 | 0.784 | F 67% |
| 149 | 10.81 to 10.99 | 0.79 | 0.18 | 0.781 | F 71% |
| 150 | 10.93 to 11.06 | 0.72 | 0.17 | 0.778 | F 70% |
| 151 | 11.02 to 11.16 | 0.76 | 0.11 | 0.774 | F 68% |
| 152 | 11.11 to 11.31 | 0.80 | 0.18 | 0.771 | F 74% |
| 153 | 11.23 to 11.43 | 0.86 | 0.26 | 0.766 | F 75% |
| 154 | 11.38 to 11.60 | 0.66 | 0.30 | 0.761 | F 70% |
| 155 | 11.51 to 11.87 | 0.68 | 0.16 | 0.754 | F 70% |
| 156 | 11.64 to 11.96 | 0.59 | 0.19 | 0.749 | F 79% |
| 157 | 11.78 to 12.17 | 0.64 | 0.27 | 0.742 | F 79% |
| 158 | 11.93 to 12.39 | 0.71 | 0.20 | 0.736 | F 74% |
| 159 | 12.14 to 12.59 | 0.88 | 0.18 | 0.730 | F 74% |
| 160 | 12.23 to 12.68 | 1.37 | 0.46 | 0.726 | F 66% |
| 161 | 12.35 to 12.88 | 1.16 | 0.37 | 0.721 | F 69% |
| 162 | 12.50 to 13.03 | 1.16 | 0.41 | 0.716 | F 73% |
| 163 | 13.10 to 13.28 | 1.18 | 0.15 | 0.700 | F 71% |
| 164 | 13.16 to 13.36 | 1.30 | 0.23 | 0.696 | F 67% |
| 165 | 13.27 to 13.44 | 1.16 | 0.31 | 0.693 | F 70% |
| 166 | 13.37 to 13.76 | 1.03 | 0.16 | 0.687 | F 74% |
| 167 | 13.57 to 13.94 | 0.94 | 0.12 | 0.678 | F 80% |
| 168 | 13.80 to 14.19 | 0.84 | 0.16 | 0.669 | F 77% |
| 169 | 13.98 to 14.41 | 0.87 | 0.06 | 0.662 | F 83% |
| 170 | 14.17 to 14.71 | 0.81 | 0.08 | 0.653 | F 73% |
| 171 | 14.33 to 14.83 | 0.81 | 0.07 | 0.646 | F 77% |
| 172 | 14.48 to 14.93 | 0.83 | 0.06 | 0.641 | F 73% |
| 173 | 14.67 to 15.04 | 0.76 | 0.08 | 0.636 | F 80% |
| 174 | 14.90 to 15.29 | 0.66 | 0.07 | 0.630 | F 81% |
| 175 | 15.06 to 15.64 | 0.60 | 0.13 | 0.620 | F 83% |
| 176 | 15.46 to 15.83 | 0.72 | 0.07 | 0.610 | F 81% |
| 177 | 15.69 to 16.01 | 0.78 | 0.07 | 0.601 | F 80% |
| 178 | 15.83 to 16.28 | 0.72 | 0.06 | 0.594 | F 80% |
| 179 | 15.99 to 16.43 | 0.95 | 0.06 | 0.586 | F 73% |
| 180 | 16.26 to 16.64 | 0.79 | 0.09 | 0.577 | F 68% |

#### Expansion to first order

Warming at a fixed cell builds up a thermal pressure, positive in compression, whose slope with temperature is Σ c·γᵢ/V over the modes, where c is a mode's heat capacity. Letting the cell yield turns that into α = S·Σ c·γ/V. At 300 K, Cv = 2.6707 k per atom and V = 15.229 Å³ per atom, so Cv/V = 2.4212 MPa/K.

| Direction | γ, weighted by heat capacity | Thermal pressure's slope (MPa/K) | α (10⁻⁶/K) |
| --- | --- | --- | --- |
| xx | 1.299 | 3.146 | 19.11 |
| yy | 1.356 | 3.284 | 27.05 |
| zz | 1.280 | 3.100 | 32.84 |
| yz | −0.060 | −0.145 | −12.17 |
| xz | 0.021 | 0.052 | 8.34 |
| xy | 0.001 | 0.002 | 0.23 |

The first three add up to a volume coefficient of 79.0×10⁻⁶/K, and the shears are engineering strains. The tensor's principal values are 17.5, 24.1, 37.4×10⁻⁶/K. Zero-point motion alone swells the static cell by 1.13% in volume. The heat capacity at constant pressure adds T·V·α·C·α, which is 0.0837 k per atom at 300 K.

| T (K) | γ = αBV/Cv | α along a (10⁻⁶/K) | along b | along c | α volume | Volume over the static one (%) | Cp (J/(K mol of atoms)) |
| --- | --- | --- | --- | --- | --- | --- | --- |
| 30 | 1.930 | 0.04 | 3.57 | 6.62 | 11.55 | 1.145 | 2.214 |
| 40 | 1.819 | 1.20 | 6.13 | 10.35 | 19.35 | 1.160 | 3.939 |
| 50 | 1.740 | 2.70 | 8.61 | 13.77 | 26.95 | 1.184 | 5.741 |
| 75 | 1.603 | 6.44 | 13.57 | 20.32 | 42.34 | 1.271 | 9.817 |
| 100 | 1.514 | 9.53 | 16.97 | 24.43 | 52.92 | 1.391 | 13.027 |
| 125 | 1.454 | 11.98 | 19.38 | 27.03 | 60.31 | 1.533 | 15.506 |
| 150 | 1.412 | 13.88 | 21.15 | 28.74 | 65.62 | 1.691 | 17.423 |
| 200 | 1.360 | 16.50 | 23.50 | 30.76 | 72.48 | 2.038 | 20.090 |
| 250 | 1.332 | 18.10 | 24.91 | 31.85 | 76.50 | 2.411 | 21.775 |
| 300 | 1.315 | 19.12 | 25.80 | 32.49 | 79.00 | 2.800 | 22.901 |
| 350 | 1.304 | 19.79 | 26.39 | 32.91 | 80.64 | 3.200 | 23.699 |
| 400 | 1.297 | 20.25 | 26.80 | 33.18 | 81.77 | 3.606 | 24.294 |
| 450 | 1.292 | 20.58 | 27.09 | 33.38 | 82.57 | 4.017 | 24.761 |
| 500 | 1.288 | 20.82 | 27.30 | 33.52 | 83.16 | 4.431 | 25.143 |
| 600 | 1.284 | 21.15 | 27.59 | 33.71 | 83.95 | 5.267 | 25.747 |
| 700 | 1.281 | 21.35 | 27.77 | 33.83 | 84.44 | 6.109 | 26.228 |

Under 30 K the mesh is too coarse for the few modes that count. By 800 K the strain from warming has passed 1.7% in the mean or 3% in one direction, and a theory of first order gives no value.

#### The quasi-harmonic approximation over volume

At each of these volumes the cell's shape and the atoms were relaxed in the static potential, and the phonons were calculated again. Energies are in meV per atom, the static one being measured from the static minimum.

| Change (%) | Volume (Å³/atom) | Static energy | Static pressure (GPa) | Lowest mode (THz) | Mean (THz) | Phonons' free energy at 0 K | 300 K | 600 K | 900 K | In the fit |
| --- | --- | --- | --- | --- | --- | --- | --- | --- | --- | --- |
| −3.5 | 14.696 | 2.57 | 1.614 | 0.17 | 6.963 | 43.19 | 0.12 | −114.99 | −269.01 | yes |
| −2.0 | 14.924 | 0.81 | 0.872 | 0.16 | 6.847 | 42.47 | −1.50 | −117.99 | −273.46 | yes |
| −1.0 | 15.077 | 0.20 | 0.419 | 0.15 | 6.772 | 42.01 | −2.59 | −120.03 | −276.47 | yes |
| 0.0 | 15.229 | 0.00 | 0.000 | 0.14 | 6.701 | 41.57 | −3.66 | −122.04 | −279.44 | yes |
| 1.0 | 15.381 | 0.19 | −0.387 | 0.12 | 6.633 | 41.15 | −4.73 | −124.06 | −282.45 | yes |
| 2.0 | 15.533 | 0.72 | −0.741 | 0.11 | 6.568 | 40.74 | −5.78 | −126.04 | −285.38 | yes |
| 3.5 | 15.762 | 2.13 | −1.212 | 0.07 | 6.478 | 40.19 | −7.27 | −128.87 | −289.58 | yes |
| 5.0 | 15.990 | 4.15 | −1.615 | 0.06i | 6.398 | 39.69 | −8.71 | −131.62 | −293.67 | no |
| 7.0 | 16.295 | 7.63 | −2.020 | 0.13i | 6.310 | 39.14 | −10.56 | −135.18 | −298.96 | no |
| 9.5 | 16.676 | 12.72 | −2.194 | 0.35i | 6.272 | 38.91 | −11.60 | −137.17 | −301.90 | no |

Modes that are imaginary or under 0.1 THz are left out of the sums, and take their entropy with them. So the fit uses the longest run of volumes round the static one in which a real lowest mode keeps a third of its frequency, the share that is left out changes by under 0.05%, the cell relaxed, and the results lie on smooth curves.

The static energy is fitted by a third-order Birch–Murnaghan curve, which gives the calculated pressures within 0.01 GPa, and the phonons' free energy by a parabola, which misses it at 300 K by at most 0.021 meV per atom. Their sum F is least at the equilibrium volume. There B = V·∂²F/∂V², α = (∂s/∂V)/B with s the entropy, and Cp = Cv + T·V·B·α².

| T (K) | Volume (Å³/atom) | B (GPa) | α volume (10⁻⁶/K) | The same to first order | Cp (J/(K mol of atoms)) |
| --- | --- | --- | --- | --- | --- |
| 0 | 15.3997 | 39.0 | 0.0 | 0.0 | 0.000 |
| 50 | 15.4083 | 38.7 | 29.5 | 26.9 | 5.898 |
| 75 | 15.4229 | 38.3 | 45.7 | 42.3 | 9.996 |
| 100 | 15.4429 | 37.9 | 57.1 | 52.9 | 13.211 |
| 125 | 15.4666 | 37.4 | 65.3 | 60.3 | 15.692 |
| 150 | 15.4933 | 36.9 | 71.7 | 65.6 | 17.612 |
| 200 | 15.5527 | 35.8 | 80.8 | 72.5 | 20.285 |
| 250 | 15.6183 | 34.7 | 87.2 | 76.5 | 21.986 |
| 300 | 15.6884 | 33.7 | 92.3 | 79.0 | 23.137 |

By 350 K the least free energy has left the volumes in the fit, and no value is given.

#### Error bars

The first-order calculation was repeated with a supercell of 180 atoms, a mesh of 6×6×4 and strains of ±1.0%. Its lowest mode is 0.08 THz. At 300 K the two runs give the following.

| Run | α along a (10⁻⁶/K) | along b | along c | α volume | γ = αBV/Cv | Static B (GPa) | Cp (J/(K mol of atoms)) | Entropy (J/(K mol of atoms)) |
| --- | --- | --- | --- | --- | --- | --- | --- | --- |
| Main | 19.12 | 25.80 | 32.49 | 79.00 | 1.32 | 40.30 | 22.90 | 29.15 |
| Repeated | 17.39 | 27.03 | 34.50 | 80.41 | 1.34 | 40.29 | 22.93 | 29.23 |

The fit over volume was repeated without an outer volume.

| Fit | B (GPa) | α volume (10⁻⁶/K) |
| --- | --- | --- |
| All volumes | 33.65 | 92.31 |
| Without the smallest | 34.24 | 89.42 |

| Value | Source | Arithmetic | Change |
| --- | --- | --- | --- |
| Volume expansion, first order (10⁻⁶/K) | supercell, mesh and strain | 80.41 − 79.00 | 1.41 |
| Volume expansion, first order (10⁻⁶/K) | the two theories | 92.31 − 79.00 | 13.31 |
| Volume expansion, quasi-harmonic over volume (10⁻⁶/K) | the two theories | 79.00 − 92.31 | −13.31 |
| Volume expansion, quasi-harmonic over volume (10⁻⁶/K) | the fit's range | 89.42 − 92.31 | −2.89 |
| Grüneisen parameter, αBV/Cv | supercell, mesh and strain | 1.34 − 1.32 | 0.02 |
| Grüneisen parameter, αBV/Cv | the two theories | 13.31 × 0.0166, which is BV/Cv in 10⁶ K | 0.22 |
| Cp (J/(K mol of atoms)) | supercell, mesh and strain | 22.93 − 22.90 | 0.03 |
| Cp (J/(K mol of atoms)) | the expansion's bar | 2 × 13.38/79.00 × 0.70, which is Cp − Cv | 0.24 |
| Vibrational entropy (J/(K mol of atoms)) | supercell, mesh and strain | 29.23 − 29.15 | 0.08 |
| Static bulk modulus (GPa) | supercell, mesh and strain | 40.29 − 40.30 | −0.01 |
| Bulk modulus, quasi-harmonic over volume (GPa) | the fit's range | 34.24 − 33.65 | 0.59 |

A value's bar is the root of the sum of the squares of its changes, and at least one in the last place that is printed.

### The polymorph's values

| At 300 K | Value | Error bar | The bar covers | Spread among orderings |
| --- | --- | --- | --- | --- |
| Volume expansion, first order (10⁻⁶/K) | 78.8 | ±13.2 | supercell, mesh and strain; the two theories; the potential against DFT (for some orderings) | 0.2 |
| Volume expansion, quasi-harmonic over volume (10⁻⁶/K) | 91.8 | ±13.2 | the two theories; the fit's range; the potential against DFT (for some orderings) | 0.3 |
| Grüneisen parameter, αBV/Cv | 1.31 | ±0.22 | supercell, mesh and strain; the two theories; the potential against DFT (for some orderings) | 0.00 |
| Cp (J/(K mol of atoms)) | 22.89 | ±0.23 | supercell, mesh and strain; the expansion's bar | 0.00 |
| Vibrational entropy (J/(K mol of atoms)) | 29.12 | ±0.15 | supercell, mesh and strain; the potential against DFT (for some orderings) | 0.02 |
| Static bulk modulus (GPa) | 40.4 | ±0.3 | supercell, mesh and strain; the potential against DFT (for some orderings) | 0.2 |
| Bulk modulus, quasi-harmonic over volume (GPa) | 33.8 | ±0.4 | the fit's range; the potential against DFT (for some orderings) | 0.1 |
| Cp (J/(g K)) | 0.673 | ±0.007 | supercell, mesh and strain; the expansion's bar | 0.000 |
| Debye temperature of the hot limit, from the mean square frequency (K) | 481 | not calculated | nothing | 0 |

The linear expansion of ordering F2-7 at 300 K, to first order and in 10⁻⁶/K, is:

| Run | Along a | Along b | Along c | Least principal value | Middle | Greatest |
| --- | --- | --- | --- | --- | --- | --- |
| Main | 18.6 | 25.8 | 33.6 | 16.8 | 24.5 | 37.7 |
| Repeated with other settings | 18.1 | 26.6 | 34.6 | 16.1 | 24.9 | 39.5 |

As a test, six supercells were drawn from the harmonic phonons' own distribution of displacements, with zero-point motion. This is the rms force that the harmonic constants miss in them, as a share of the whole, at the first of 100, 300 and 600 K where it passes 40%. A large share need not shift an element's mean frequency much.

| T (K) | All atoms of ordering F2-7 | F | Mg | K | Zn | Sn |
| --- | --- | --- | --- | --- | --- | --- |
| 300 | 37% | 36% | 29% | 50% | 33% | 35% |
| 600 | 50% | 50% | 40% | 61% | 43% | 46% |

| T (K) | All atoms of ordering F2-1 | F | Mg | K | Zn | Sn |
| --- | --- | --- | --- | --- | --- | --- |
| 600 | 50% | 49% | 37% | 65% | 42% | 44% |

| T (K) | All atoms of ordering F2-25 | F | Mg | Zn | K | Sn |
| --- | --- | --- | --- | --- | --- | --- |
| 300 | 33% | 32% | 33% | 33% | 41% | 32% |
| 600 | 59% | 59% | 34% | 42% | 77% | 47% |

Each error bar is the weighted mean of the orderings' own. No bar covers anharmonicity beyond the quasi-harmonic level or the functional's error. The test against DFT enters only as overall ratios of the forces in a fixed cell, and strains nothing, so the potential's error can be far over these bars, most of all in the bulk modulus. In ordering F2-7 50% of the rms force at 600 K isn't harmonic, so its values at that temperature and above are rough. For K in ordering F2-7 50% of the rms force isn't harmonic at 300 K, so that element's motion is rough from there. In ordering F2-1 50% of the rms force at 600 K isn't harmonic, so its values at that temperature and above are rough. In ordering F2-25 59% of the rms force at 600 K isn't harmonic, so its values at that temperature and above are rough. For K in ordering F2-25 41% of the rms force isn't harmonic at 300 K, so that element's motion is rough from there. No separate long-range electric term is added to the phonons, so the splitting of longitudinal from transverse optical modes is missing at Γ and rough near it. Values above room temperature assume that the phase survives.

## Inelastic neutron scattering of polymorph F2

The phonons here are calculated in the learned interatomic potential that was used for the structure search.

A neutron that creates a phonon loses that phonon's energy, so the scattering at each momentum transfer Q maps the spectrum. For one mode of angular frequency ω and eigenvector e, the strength is |Σ b·exp(−Q·U·Q/2)·(Q·e)/√m|²·(n + 1)·ħ/(2ω). Σ runs over the primitive cell's N atoms, b is the natural element's coherent scattering length in pymatgen's table, U the atom's mean square displacement, m its mass and n the mode's occupation. The dynamical matrix is taken at Q with the atoms' positions in its phases, so e already holds the phase factor through which the atoms interfere. S(Q, E) is the sum of the strengths in an energy bin, averaged over the directions of Q, and divided by N and by the bin's width. Modes under 0.1 THz are left out.

Polymorph F2 is an ensemble of orderings. This covers ordering F2-7 (P1, 60 atoms), ordering F2-1 (P1, 60 atoms) and ordering F2-25 (P1, 60 atoms), which stand for 55%, 29% and 16% of its weight at 300 K, each for itself and for any uncalculated orderings that are assigned to it.

### Ordering F2-7

The phonons are the learned potential's, from a supercell of 480 atoms. In each of 40 shells of Q, 0.25 1/Å thick, 100 vectors were drawn at random. The table gives S(Q, E) in thousandths of fm² per meV and atom, averaged over ranges of Q in 1/Å. Empty rows are skipped. Below the optical modes the scattering comes from few of the vectors, and is the least sure. Warming fills the low modes, but its thermal factor also weakens every one-phonon line, so the warm spectrum can lie under the cold one at high energies.

| Energy (meV) | 20 K, Q 0 to 2 | 20 K, Q 2 to 4 | 20 K, Q 4 to 6 | 20 K, Q 6 to 8 | 20 K, Q 8 to 10 | 300 K, Q 2 to 10 |
| --- | --- | --- | --- | --- | --- | --- |
| 0.0 to 1.8 | 0.2 | 2.6 | 10.9 | 7.2 | 53.5 | 100.5 |
| 1.8 to 3.6 | 0.6 | 4.7 | 22.1 | 29.3 | 59.9 | 120.4 |
| 3.6 to 5.4 | 1.9 | 21.3 | 54.9 | 95.2 | 131.3 | 197.6 |
| 5.4 to 7.2 | 2.9 | 35.9 | 87.1 | 163.7 | 201.1 | 244.6 |
| 7.2 to 9.0 | 2.8 | 41.1 | 104.8 | 177.9 | 242.2 | 239.2 |
| 9.0 to 10.8 | 2.8 | 39.5 | 100.5 | 173.3 | 238.1 | 201.7 |
| 10.8 to 12.6 | 2.5 | 37.1 | 91.7 | 167.0 | 224.8 | 175.0 |
| 12.6 to 14.4 | 3.0 | 39.2 | 101.5 | 172.9 | 236.3 | 170.4 |
| 14.4 to 16.2 | 3.4 | 39.2 | 97.2 | 170.8 | 238.1 | 153.2 |
| 16.2 to 18.0 | 3.4 | 35.1 | 87.5 | 147.3 | 204.8 | 127.1 |
| 18.0 to 19.7 | 3.4 | 29.9 | 75.0 | 134.3 | 179.9 | 104.9 |
| 19.7 to 21.5 | 3.6 | 29.0 | 68.5 | 123.0 | 164.4 | 89.5 |
| 21.5 to 23.3 | 3.6 | 25.7 | 63.6 | 113.5 | 152.1 | 79.3 |
| 23.3 to 25.1 | 3.9 | 26.9 | 64.3 | 112.9 | 157.0 | 77.1 |
| 25.1 to 26.9 | 3.8 | 23.5 | 56.4 | 106.1 | 136.9 | 67.9 |
| 26.9 to 28.7 | 3.3 | 19.2 | 46.1 | 80.7 | 113.8 | 53.1 |
| 28.7 to 30.5 | 2.9 | 15.0 | 36.7 | 65.0 | 90.4 | 40.0 |
| 30.5 to 32.3 | 2.8 | 14.3 | 33.7 | 61.8 | 88.8 | 37.0 |
| 32.3 to 34.1 | 2.3 | 11.5 | 25.8 | 45.9 | 67.1 | 27.7 |
| 34.1 to 35.9 | 2.2 | 10.7 | 26.0 | 46.2 | 65.5 | 27.2 |
| 35.9 to 37.7 | 0.9 | 6.5 | 15.8 | 27.9 | 39.9 | 16.9 |
| 37.7 to 39.5 | 1.0 | 7.0 | 18.5 | 32.7 | 48.3 | 20.0 |
| 39.5 to 41.3 | 1.0 | 6.9 | 17.8 | 31.5 | 47.2 | 19.2 |
| 41.3 to 43.1 | 1.1 | 9.2 | 22.6 | 41.5 | 59.0 | 24.7 |
| 43.1 to 44.9 | 0.7 | 6.6 | 16.5 | 30.0 | 42.9 | 17.7 |
| 44.9 to 46.7 | 0.8 | 6.6 | 16.4 | 29.9 | 41.2 | 16.7 |
| 46.7 to 48.5 | 0.7 | 5.8 | 15.2 | 28.5 | 41.4 | 16.5 |
| 48.5 to 50.3 | 0.8 | 5.0 | 13.6 | 22.7 | 35.9 | 13.5 |
| 50.3 to 52.1 | 0.9 | 4.8 | 13.5 | 21.6 | 34.5 | 12.7 |
| 52.1 to 53.9 | 0.9 | 3.5 | 9.6 | 14.6 | 25.2 | 9.2 |
| 53.9 to 55.7 | 0.6 | 2.7 | 7.7 | 11.3 | 18.9 | 7.2 |
| 55.7 to 57.4 | 0.7 | 2.9 | 8.6 | 13.4 | 21.8 | 8.1 |
| 57.4 to 59.2 | 0.8 | 3.2 | 8.6 | 14.9 | 22.6 | 8.2 |
| 59.2 to 61.0 | 0.8 | 2.8 | 8.1 | 13.0 | 20.4 | 7.4 |
| 61.0 to 62.8 | 1.0 | 3.6 | 9.9 | 15.4 | 24.2 | 8.7 |
| 62.8 to 64.6 | 0.6 | 2.3 | 5.7 | 9.5 | 15.2 | 5.2 |
| 64.6 to 66.4 | 0.8 | 2.8 | 8.5 | 13.7 | 21.9 | 7.8 |
| 66.4 to 68.2 | 0.6 | 2.0 | 5.6 | 8.3 | 15.1 | 5.0 |
| 68.2 to 70.0 | 0.3 | 1.0 | 2.9 | 4.5 | 8.6 | 2.9 |

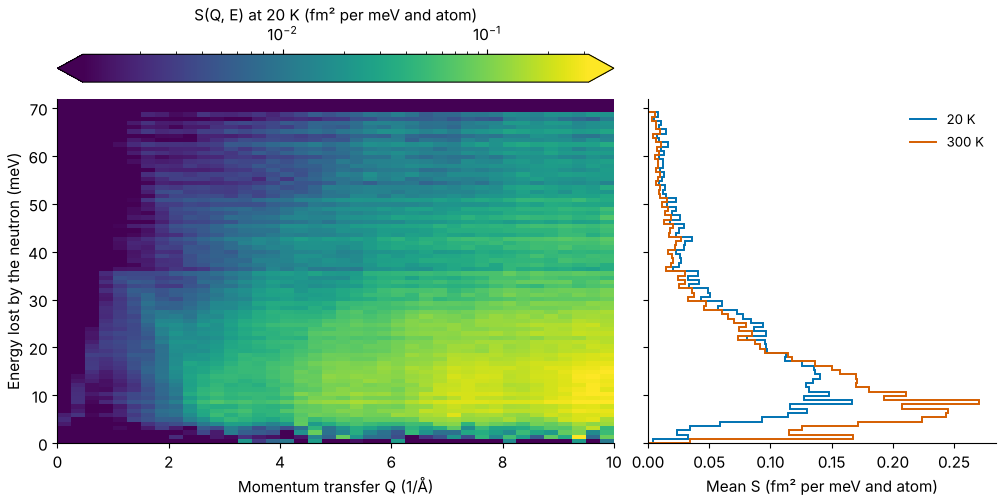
The coherent one-phonon scattering by a powder of ordering F2-7 at 20 K (left, on a logarithmic scale), and its mean over Q from 2 to 10 1/Å at two temperatures (right). The speckle comes from sampling 100 vectors in each shell of Q.

These are the peaks of the mean spectrum at 20 K. A peak is a bin, 0.90 meV wide, that stands over three combined standard errors above the dip between it and any higher one. The search starts after the first bin that lies wholly above 0.1 THz, and at most the ten highest are listed.

| Energy (meV) | THz | S (fm² per meV and atom) | Standard error of S over ten batches of directions |
| --- | --- | --- | --- |
| 6.7 | 1.63 | 0.1297 | ±0.0020 |
| 8.5 | 2.06 | 0.1669 | ±0.0024 |
| 10.3 | 2.50 | 0.1481 | ±0.0016 |
| 13.9 | 3.36 | 0.1401 | ±0.0026 |
| 22.9 | 5.53 | 0.0963 | ±0.0011 |
| 24.7 | 5.97 | 0.0939 | ±0.0015 |
| 29.2 | 7.05 | 0.0604 | ±0.0007 |
| 31.0 | 7.49 | 0.0507 | ±0.0008 |
| 33.7 | 8.14 | 0.0415 | ±0.0009 |
| 35.5 | 8.57 | 0.0411 | ±0.0008 |

### Ordering F2-1

The phonons are the learned potential's, from a supercell of 480 atoms. In each of 40 shells of Q, 0.25 1/Å thick, 100 vectors were drawn at random. The table gives S(Q, E) in thousandths of fm² per meV and atom, averaged over ranges of Q in 1/Å. Empty rows are skipped. Below the optical modes the scattering comes from few of the vectors, and is the least sure. Warming fills the low modes, but its thermal factor also weakens every one-phonon line, so the warm spectrum can lie under the cold one at high energies.

| Energy (meV) | 20 K, Q 0 to 2 | 20 K, Q 2 to 4 | 20 K, Q 4 to 6 | 20 K, Q 6 to 8 | 20 K, Q 8 to 10 | 300 K, Q 2 to 10 |
| --- | --- | --- | --- | --- | --- | --- |
| 0.0 to 1.8 | 0.2 | 2.6 | 14.2 | 9.5 | 37.1 | 93.5 |
| 1.8 to 3.6 | 0.5 | 4.5 | 21.5 | 22.6 | 61.4 | 113.8 |
| 3.6 to 5.3 | 1.6 | 18.7 | 50.3 | 86.8 | 117.4 | 189.1 |
| 5.3 to 7.1 | 2.9 | 35.0 | 84.4 | 162.0 | 198.2 | 245.3 |
| 7.1 to 8.9 | 2.9 | 42.3 | 105.5 | 184.0 | 249.0 | 248.5 |
| 8.9 to 10.7 | 2.8 | 38.9 | 99.1 | 169.8 | 234.9 | 200.3 |
| 10.7 to 12.5 | 2.6 | 36.8 | 93.0 | 166.5 | 224.6 | 176.0 |
| 12.5 to 14.2 | 2.9 | 39.2 | 101.9 | 175.4 | 238.0 | 173.8 |
| 14.2 to 16.0 | 3.4 | 39.1 | 96.3 | 170.3 | 237.2 | 154.1 |
| 16.0 to 17.8 | 3.3 | 35.2 | 88.0 | 146.7 | 205.3 | 127.8 |
| 17.8 to 19.6 | 3.5 | 31.0 | 77.4 | 137.7 | 186.1 | 108.8 |
| 19.6 to 21.3 | 3.6 | 29.5 | 71.9 | 128.3 | 171.2 | 94.6 |
| 21.3 to 23.1 | 3.7 | 27.3 | 65.6 | 116.8 | 159.0 | 83.3 |
| 23.1 to 24.9 | 3.7 | 26.3 | 64.5 | 111.4 | 155.0 | 77.5 |
| 24.9 to 26.7 | 4.0 | 23.3 | 56.0 | 105.2 | 137.9 | 67.6 |
| 26.7 to 28.5 | 3.2 | 17.8 | 43.0 | 76.9 | 104.9 | 49.4 |
| 28.5 to 30.2 | 3.0 | 15.6 | 38.0 | 66.4 | 93.7 | 41.4 |
| 30.2 to 32.0 | 2.9 | 14.9 | 35.3 | 63.5 | 90.5 | 38.6 |
| 32.0 to 33.8 | 2.2 | 11.9 | 27.1 | 51.0 | 71.9 | 30.7 |
| 33.8 to 35.6 | 2.5 | 12.3 | 28.7 | 52.4 | 73.2 | 30.7 |
| 35.6 to 37.4 | 1.0 | 6.8 | 15.7 | 28.1 | 40.7 | 17.2 |
| 37.4 to 39.1 | 0.8 | 6.8 | 17.9 | 33.3 | 45.5 | 19.8 |
| 39.1 to 40.9 | 1.0 | 8.7 | 21.9 | 38.7 | 56.1 | 23.7 |
| 40.9 to 42.7 | 0.9 | 6.9 | 17.1 | 31.5 | 45.9 | 18.5 |
| 42.7 to 44.5 | 0.8 | 7.0 | 17.5 | 32.4 | 47.9 | 19.1 |
| 44.5 to 46.3 | 0.7 | 6.4 | 16.5 | 29.0 | 41.2 | 16.3 |
| 46.3 to 48.0 | 0.6 | 4.9 | 12.9 | 22.9 | 33.6 | 13.6 |
| 48.0 to 49.8 | 0.9 | 5.4 | 14.5 | 24.9 | 37.7 | 14.9 |
| 49.8 to 51.6 | 1.3 | 6.6 | 18.4 | 29.6 | 48.1 | 18.2 |
| 51.6 to 53.4 | 0.6 | 3.5 | 9.1 | 14.7 | 23.4 | 8.9 |
| 53.4 to 55.1 | 0.6 | 3.0 | 8.4 | 13.3 | 22.3 | 8.2 |
| 55.1 to 56.9 | 0.9 | 3.4 | 10.2 | 15.4 | 25.5 | 9.7 |
| 56.9 to 58.7 | 0.7 | 2.9 | 8.1 | 13.0 | 21.4 | 7.5 |
| 58.7 to 60.5 | 0.7 | 2.7 | 7.8 | 12.7 | 19.8 | 7.2 |
| 60.5 to 62.3 | 0.9 | 2.9 | 8.5 | 13.4 | 21.3 | 7.9 |
| 62.3 to 64.0 | 0.7 | 2.9 | 7.5 | 11.7 | 19.8 | 6.5 |
| 64.0 to 65.8 | 0.8 | 2.7 | 7.1 | 11.7 | 19.1 | 6.7 |
| 65.8 to 67.6 | 1.1 | 3.3 | 9.7 | 15.3 | 24.5 | 8.9 |
| 67.6 to 69.4 | 0.2 | 0.7 | 1.8 | 2.9 | 5.5 | 1.6 |

These are the peaks of the mean spectrum at 20 K. A peak is a bin, 0.89 meV wide, that stands over three combined standard errors above the dip between it and any higher one. The search starts after the first bin that lies wholly above 0.1 THz, and at most the ten highest are listed.

| Energy (meV) | THz | S (fm² per meV and atom) | Standard error of S over ten batches of directions |
| --- | --- | --- | --- |
| 8.4 | 2.04 | 0.1719 | ±0.0028 |
| 10.2 | 2.47 | 0.1537 | ±0.0017 |
| 13.8 | 3.33 | 0.1410 | ±0.0020 |
| 22.7 | 5.48 | 0.0949 | ±0.0007 |
| 34.2 | 8.28 | 0.0430 | ±0.0011 |
| 40.5 | 9.79 | 0.0330 | ±0.0005 |
| 43.1 | 10.43 | 0.0284 | ±0.0004 |
| 44.9 | 10.86 | 0.0268 | ±0.0004 |
| 50.3 | 12.15 | 0.0276 | ±0.0005 |
| 66.3 | 16.02 | 0.0195 | ±0.0004 |

### Ordering F2-25

The phonons are the learned potential's, from a supercell of 480 atoms. In each of 40 shells of Q, 0.25 1/Å thick, 100 vectors were drawn at random. The table gives S(Q, E) in thousandths of fm² per meV and atom, averaged over ranges of Q in 1/Å. Empty rows are skipped. Below the optical modes the scattering comes from few of the vectors, and is the least sure. Warming fills the low modes, but its thermal factor also weakens every one-phonon line, so the warm spectrum can lie under the cold one at high energies.

| Energy (meV) | 20 K, Q 0 to 2 | 20 K, Q 2 to 4 | 20 K, Q 4 to 6 | 20 K, Q 6 to 8 | 20 K, Q 8 to 10 | 300 K, Q 2 to 10 |
| --- | --- | --- | --- | --- | --- | --- |
| 0.0 to 1.8 | 0.2 | 3.3 | 15.6 | 10.1 | 32.9 | 92.4 |
| 1.8 to 3.6 | 0.6 | 5.1 | 21.4 | 29.7 | 57.7 | 115.8 |
| 3.6 to 5.4 | 1.8 | 20.5 | 55.0 | 98.4 | 130.1 | 199.2 |
| 5.4 to 7.2 | 2.9 | 35.8 | 85.2 | 160.8 | 200.9 | 237.9 |
| 7.2 to 8.9 | 2.8 | 40.9 | 102.8 | 177.6 | 241.8 | 234.5 |
| 8.9 to 10.7 | 2.9 | 39.6 | 102.0 | 171.7 | 236.9 | 198.7 |
| 10.7 to 12.5 | 2.6 | 38.5 | 96.1 | 170.7 | 230.4 | 178.0 |
| 12.5 to 14.3 | 3.0 | 39.6 | 102.6 | 178.3 | 242.5 | 172.4 |
| 14.3 to 16.1 | 3.4 | 38.7 | 95.2 | 167.5 | 233.3 | 148.8 |
| 16.1 to 17.9 | 3.3 | 34.7 | 86.6 | 145.4 | 201.6 | 123.9 |
| 17.9 to 19.7 | 3.7 | 32.4 | 79.5 | 143.5 | 191.4 | 110.2 |
| 19.7 to 21.5 | 3.6 | 27.4 | 66.9 | 118.3 | 160.6 | 85.9 |
| 21.5 to 23.3 | 3.7 | 26.2 | 64.9 | 114.7 | 152.0 | 78.3 |
| 23.3 to 25.1 | 3.8 | 27.1 | 63.4 | 113.5 | 153.2 | 75.9 |
| 25.1 to 26.8 | 3.6 | 22.5 | 54.7 | 102.7 | 136.8 | 65.1 |
| 26.8 to 28.6 | 3.4 | 19.9 | 47.1 | 82.1 | 115.7 | 53.5 |
| 28.6 to 30.4 | 3.1 | 16.9 | 39.8 | 69.8 | 101.3 | 43.2 |
| 30.4 to 32.2 | 2.6 | 13.1 | 31.8 | 56.5 | 79.8 | 33.2 |
| 32.2 to 34.0 | 2.4 | 11.9 | 28.9 | 51.1 | 72.9 | 29.8 |
| 34.0 to 35.8 | 2.2 | 10.6 | 25.8 | 45.5 | 64.5 | 26.6 |
| 35.8 to 37.6 | 0.8 | 5.5 | 12.2 | 23.9 | 33.0 | 13.6 |
| 37.6 to 39.4 | 0.9 | 6.2 | 15.3 | 27.3 | 40.3 | 16.2 |
| 39.4 to 41.2 | 0.9 | 7.6 | 19.4 | 34.5 | 49.9 | 20.9 |
| 41.2 to 42.9 | 1.2 | 9.0 | 22.8 | 42.3 | 60.9 | 24.8 |
| 42.9 to 44.7 | 0.9 | 7.1 | 19.3 | 34.7 | 48.3 | 20.2 |
| 44.7 to 46.5 | 1.1 | 8.4 | 20.0 | 36.7 | 52.1 | 20.4 |
| 46.5 to 48.3 | 0.6 | 4.6 | 12.8 | 22.0 | 31.8 | 12.5 |
| 48.3 to 50.1 | 0.6 | 4.5 | 12.1 | 21.0 | 31.7 | 11.6 |
| 50.1 to 51.9 | 0.8 | 4.9 | 13.5 | 22.5 | 36.4 | 13.1 |
| 51.9 to 53.7 | 0.7 | 2.6 | 7.3 | 10.1 | 17.9 | 6.7 |
| 53.7 to 55.5 | 1.1 | 4.6 | 13.2 | 19.6 | 34.1 | 12.5 |
| 55.5 to 57.3 | 0.7 | 2.7 | 7.4 | 12.1 | 19.4 | 7.0 |
| 57.3 to 59.1 | 0.8 | 2.9 | 8.1 | 13.6 | 20.0 | 7.5 |
| 59.1 to 60.8 | 0.7 | 2.8 | 8.2 | 12.8 | 21.4 | 7.5 |
| 60.8 to 62.6 | 1.1 | 4.2 | 11.6 | 18.0 | 28.6 | 10.1 |
| 62.6 to 64.4 | 0.5 | 1.8 | 4.7 | 8.1 | 13.0 | 4.0 |
| 64.4 to 66.2 | 0.8 | 2.7 | 7.6 | 12.8 | 20.1 | 6.8 |
| 66.2 to 68.0 | 0.7 | 2.3 | 6.4 | 9.9 | 16.0 | 5.7 |
| 68.0 to 69.8 | 0.3 | 0.8 | 2.5 | 3.4 | 7.6 | 2.3 |

These are the peaks of the mean spectrum at 20 K. A peak is a bin, 0.89 meV wide, that stands over three combined standard errors above the dip between it and any higher one. The search starts after the first bin that lies wholly above 0.1 THz, and at most the ten highest are listed.

| Energy (meV) | THz | S (fm² per meV and atom) | Standard error of S over ten batches of directions |
| --- | --- | --- | --- |
| 8.5 | 2.06 | 0.1664 | ±0.0030 |
| 10.3 | 2.49 | 0.1479 | ±0.0018 |
| 13.9 | 3.35 | 0.1447 | ±0.0026 |
| 22.8 | 5.52 | 0.0944 | ±0.0010 |
| 30.0 | 7.25 | 0.0582 | ±0.0006 |
| 39.8 | 9.63 | 0.0311 | ±0.0007 |
| 42.5 | 10.28 | 0.0393 | ±0.0006 |
| 45.2 | 10.93 | 0.0318 | ±0.0006 |
| 48.8 | 11.79 | 0.0197 | ±0.0005 |
| 55.0 | 13.30 | 0.0255 | ±0.0005 |

### Limits

As a test, six supercells were drawn from the harmonic phonons' own distribution of displacements, with zero-point motion. This is the rms force that the harmonic constants miss in them, as a share of the whole, at the first of 100, 300 and 600 K where it passes 40%. A large share need not shift an element's mean frequency much.

| T (K) | All atoms of ordering F2-7 | F | Mg | K | Zn | Sn |
| --- | --- | --- | --- | --- | --- | --- |
| 300 | 37% | 36% | 29% | 50% | 33% | 35% |
| 600 | 50% | 50% | 40% | 61% | 43% | 46% |

| T (K) | All atoms of ordering F2-1 | F | Mg | K | Zn | Sn |
| --- | --- | --- | --- | --- | --- | --- |
| 600 | 50% | 49% | 37% | 65% | 42% | 44% |

| T (K) | All atoms of ordering F2-25 | F | Mg | Zn | K | Sn |
| --- | --- | --- | --- | --- | --- | --- |
| 300 | 33% | 32% | 33% | 33% | 41% | 32% |
| 600 | 59% | 59% | 34% | 42% | 77% | 47% |

The bars cover the sampling alone. Incoherent scattering, absorption, scattering by several phonons and the modes' widths are left out, as is which Q and E an instrument can reach. In ordering F2-7 50% of the rms force at 600 K isn't harmonic, so its values at that temperature and above are rough. For K in ordering F2-7 50% of the rms force isn't harmonic at 300 K, so that element's motion is rough from there. In ordering F2-1 50% of the rms force at 600 K isn't harmonic, so its values at that temperature and above are rough. In ordering F2-25 59% of the rms force at 600 K isn't harmonic, so its values at that temperature and above are rough. For K in ordering F2-25 41% of the rms force isn't harmonic at 300 K, so that element's motion is rough from there. No separate long-range electric term is added to the phonons, so the splitting of longitudinal from transverse optical modes is missing at Γ and rough near it.

## Powder patterns and thermal motion of polymorph F2

DFT here is VASP in r²SCAN+rVV10.

The phonons here are calculated in the learned interatomic potential that was used for the structure search.

A powder pattern is how a laboratory would recognise the phase. The lines' places follow from the cell by Bragg's law, λ = 2d sin θ, and their strengths from the structure factor F = Σ f·exp(−2π² g·U·g)·exp(2πi g·r), summed over the atoms. Here g is the reciprocal vector of length 1/d, r an atom's place, U its tensor of mean square displacements, and f its scattering strength. For X-rays f starts at the atomic number and falls with sin θ/λ, and for neutrons it's a fixed length, which doesn't grow with the atomic number. Both come from standard tables for neutral, natural atoms. The wavelength is set to λ = 1.5406 Å (copper Kα₁) throughout.

Polymorph F2 is an ensemble of orderings. Patterns were simulated for ordering F2-7 (P1, 60 atoms), ordering F2-1 (P1, 60 atoms) and ordering F2-25 (P1, 60 atoms), which stand for 55%, 29% and 16% of its weight at 300 K, each for itself and for any uncalculated orderings that are assigned to it. The drawn pattern is their sum with those weights. Each is a periodic ordering, so disorder within a crystal isn't included.

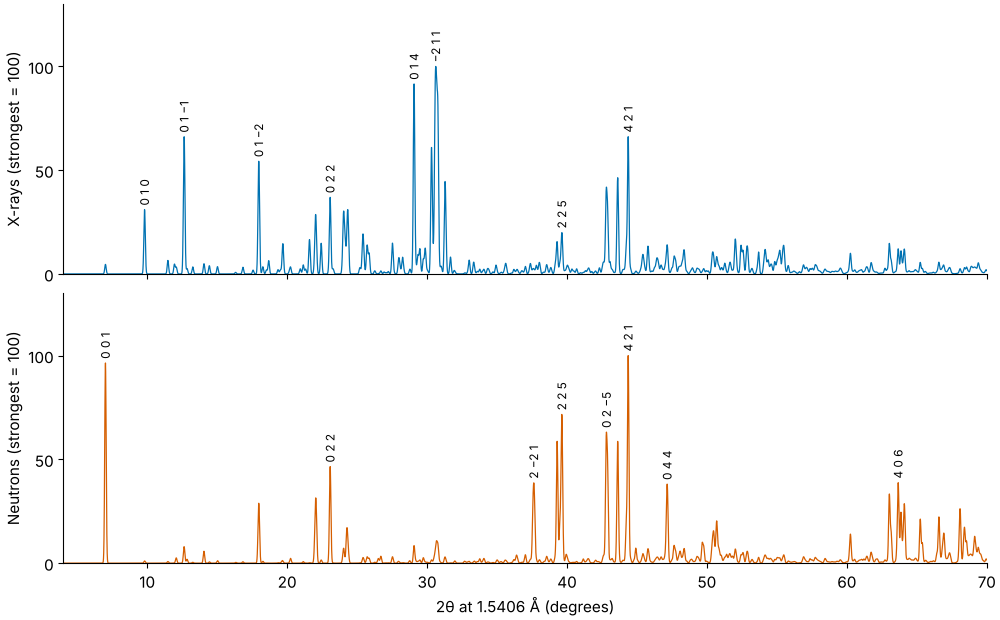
The calculated powder pattern of ordering F2-7, ordering F2-1 and ordering F2-25, added by their weights as separate crystallites, for X-rays (top) and neutrons (bottom). Lines are given a full width of 0.12°, and some strong peaks are labelled, in the conventional cell of ordering F2-7, by the reflection that adds the most at their top.

### Ordering F2-7

DFT's static cell, in P1, has a = 8.100, b = 9.841 and c = 12.662 Å, with α = 81.2°, β = 81.5° and γ = 65.7°. The thermal strain comes from the learned potential's phonons in twelve strained cells. To first order it is the elastic compliance times Σ E·γ/V, where E is a mode's energy with its zero-point part, γ its Grüneisen tensor and V the volume. At 300 K that gives 0.74%, 0.93% and 1.11% along a, b and c. The cell then has a = 8.159, b = 9.932 and c = 12.803 Å, with α = 81.3°, β = 81.4° and γ = 65.7°, which is 2.8% larger in volume. The fractional coordinates are left as DFT's.

#### Thermal motion

An atom of mass m has U = Σ E·e·e*/(m·ω²), averaged over the mesh's wave vectors and summed over the branches, where E is a mode's energy with its zero-point part and e the atom's part of its eigenvector. These come from the learned potential's harmonic phonons, on a mesh of 8×6×4. A finite mesh misses a little of the longest waves' motion. At 300 K the distinct sites have the following, in Å², with B = 8π²U for the mean.

| Element and Wyckoff letter | x | y | z | Least U | Middle | Greatest | Mean U | B |
| --- | --- | --- | --- | --- | --- | --- | --- | --- |
| F a | 0.4716 | 0.5463 | 0.3836 | 0.0129 | 0.0319 | 0.0442 | 0.0297 | 2.34 |
| F a | 0.4612 | 0.0579 | 0.4047 | 0.0096 | 0.0153 | 0.0194 | 0.0148 | 1.17 |
| F a | 0.2303 | 0.4328 | 0.5333 | 0.0130 | 0.0219 | 0.0242 | 0.0197 | 1.55 |
| F a | 0.3649 | 0.4423 | 0.1047 | 0.0134 | 0.0211 | 0.0423 | 0.0256 | 2.02 |
| F a | 0.5797 | 0.0835 | 0.9529 | 0.0074 | 0.0247 | 0.0291 | 0.0204 | 1.61 |
| F a | 0.5742 | 0.7387 | 0.4643 | 0.0083 | 0.0158 | 0.0284 | 0.0175 | 1.38 |
| F a | 0.4366 | 0.8841 | 0.8896 | 0.0082 | 0.0223 | 0.0296 | 0.0200 | 1.58 |
| F a | 0.6246 | 0.7575 | 0.2424 | 0.0144 | 0.0205 | 0.0332 | 0.0227 | 1.79 |
| F a | 0.6112 | 0.2530 | 0.2518 | 0.0139 | 0.0326 | 0.0477 | 0.0314 | 2.48 |
| F a | 0.7899 | 0.1999 | 0.8207 | 0.0085 | 0.0163 | 0.0180 | 0.0142 | 1.12 |
| F a | 0.5720 | 0.5775 | 0.9675 | 0.0108 | 0.0236 | 0.0256 | 0.0200 | 1.58 |
| F a | 0.7259 | 0.2636 | 0.0291 | 0.0095 | 0.0226 | 0.0325 | 0.0215 | 1.70 |
| F a | 0.9320 | 0.8909 | 0.8768 | 0.0071 | 0.0158 | 0.0169 | 0.0133 | 1.05 |
| F a | 0.0611 | 0.5940 | 0.9645 | 0.0105 | 0.0173 | 0.0197 | 0.0158 | 1.25 |
| F a | 0.8656 | 0.9350 | 0.0866 | 0.0100 | 0.0174 | 0.0233 | 0.0169 | 1.33 |
| F a | 0.7997 | 0.6927 | 0.8184 | 0.0071 | 0.0160 | 0.0189 | 0.0140 | 1.10 |
| F a | 0.5181 | 0.3147 | 0.6786 | 0.0073 | 0.0150 | 0.0204 | 0.0142 | 1.12 |
| F a | 0.1678 | 0.3062 | 0.0273 | 0.0106 | 0.0192 | 0.0668 | 0.0322 | 2.54 |
| F a | 0.3846 | 0.1157 | 0.6176 | 0.0074 | 0.0149 | 0.0191 | 0.0138 | 1.09 |
| F a | 0.0673 | 0.0771 | 0.9467 | 0.0071 | 0.0213 | 0.0288 | 0.0191 | 1.51 |
| F a | 0.2928 | 0.6924 | 0.8195 | 0.0071 | 0.0163 | 0.0184 | 0.0139 | 1.10 |
| F a | 0.7521 | 0.4310 | 0.5379 | 0.0106 | 0.0214 | 0.0247 | 0.0189 | 1.49 |
| F a | 0.5207 | 0.8077 | 0.6749 | 0.0083 | 0.0171 | 0.0186 | 0.0147 | 1.16 |
| F a | 0.1567 | 0.5003 | 0.7544 | 0.0071 | 0.0151 | 0.0194 | 0.0139 | 1.09 |
| F a | 0.8750 | 0.1227 | 0.6124 | 0.0070 | 0.0161 | 0.0205 | 0.0145 | 1.15 |
| F a | 0.0260 | 0.8015 | 0.6726 | 0.0086 | 0.0160 | 0.0169 | 0.0138 | 1.09 |
| F a | 0.2957 | 0.1899 | 0.8408 | 0.0117 | 0.0157 | 0.0186 | 0.0154 | 1.21 |
| F a | 0.7405 | 0.9243 | 0.5397 | 0.0074 | 0.0161 | 0.0197 | 0.0144 | 1.14 |
| F a | 0.9025 | 0.6911 | 0.3876 | 0.0115 | 0.0240 | 0.0599 | 0.0318 | 2.51 |
| F a | 0.6596 | 0.4988 | 0.7488 | 0.0068 | 0.0154 | 0.0189 | 0.0137 | 1.08 |
| F a | 0.1813 | 0.2398 | 0.2439 | 0.0150 | 0.0347 | 0.0456 | 0.0318 | 2.51 |
| F a | 0.0196 | 0.3075 | 0.6826 | 0.0072 | 0.0150 | 0.0193 | 0.0138 | 1.09 |
| F a | 0.2406 | 0.9395 | 0.5402 | 0.0074 | 0.0146 | 0.0175 | 0.0132 | 1.04 |
| F a | 0.1946 | 0.7505 | 0.2378 | 0.0138 | 0.0216 | 0.0628 | 0.0328 | 2.59 |
| F a | 0.9551 | 0.0612 | 0.3972 | 0.0108 | 0.0160 | 0.0197 | 0.0155 | 1.22 |
| F a | 0.1494 | 0.7364 | 0.4590 | 0.0082 | 0.0160 | 0.0337 | 0.0193 | 1.52 |
| Mg a | 0.8263 | 0.0706 | 0.9589 | 0.0070 | 0.0085 | 0.0092 | 0.0082 | 0.65 |
| Mg a | 0.7695 | 0.3113 | 0.6779 | 0.0067 | 0.0074 | 0.0086 | 0.0075 | 0.60 |
| Mg a | 0.0449 | 0.6954 | 0.8183 | 0.0067 | 0.0071 | 0.0085 | 0.0074 | 0.59 |
| Mg a | 0.4921 | 0.9313 | 0.5357 | 0.0073 | 0.0084 | 0.0086 | 0.0081 | 0.64 |
| K a | 0.4332 | 0.3900 | 0.8895 | 0.0135 | 0.0144 | 0.0157 | 0.0145 | 1.15 |
| K a | 0.1106 | 0.2305 | 0.4650 | 0.0139 | 0.0189 | 0.0199 | 0.0176 | 1.39 |
| K a | 0.9291 | 0.3894 | 0.8824 | 0.0132 | 0.0136 | 0.0153 | 0.0140 | 1.11 |
| K a | 0.6034 | 0.2358 | 0.4644 | 0.0162 | 0.0183 | 0.0192 | 0.0179 | 1.41 |
| K a | 0.3829 | 0.6179 | 0.6057 | 0.0134 | 0.0143 | 0.0160 | 0.0145 | 1.15 |
| K a | 0.7256 | 0.7664 | 0.0313 | 0.0148 | 0.0177 | 0.0178 | 0.0168 | 1.32 |
| K a | 0.8796 | 0.6241 | 0.6079 | 0.0136 | 0.0160 | 0.0172 | 0.0156 | 1.23 |
| K a | 0.1995 | 0.7623 | 0.0291 | 0.0140 | 0.0162 | 0.0179 | 0.0160 | 1.27 |
| K a | 0.7778 | 0.9618 | 0.2850 | 0.0145 | 0.0232 | 0.0308 | 0.0228 | 1.80 |
| K a | 0.1582 | 0.0007 | 0.7449 | 0.0118 | 0.0146 | 0.0152 | 0.0139 | 1.10 |
| K a | 0.2936 | 0.9398 | 0.3104 | 0.0151 | 0.0164 | 0.0340 | 0.0218 | 1.72 |
| K a | 0.6586 | 0.0027 | 0.7464 | 0.0119 | 0.0144 | 0.0157 | 0.0140 | 1.10 |
| Zn a | 0.5472 | 0.6900 | 0.8195 | 0.0065 | 0.0069 | 0.0082 | 0.0072 | 0.57 |
| Zn a | 0.2686 | 0.3120 | 0.6793 | 0.0063 | 0.0067 | 0.0120 | 0.0084 | 0.66 |
| Zn a | 0.9904 | 0.9334 | 0.5322 | 0.0074 | 0.0079 | 0.0089 | 0.0081 | 0.64 |
| Sn a | 0.6271 | 0.4177 | 0.1403 | 0.0087 | 0.0152 | 0.0165 | 0.0135 | 1.06 |
| Sn a | 0.3173 | 0.0658 | 0.9976 | 0.0077 | 0.0088 | 0.0097 | 0.0087 | 0.69 |
| Sn a | 0.0962 | 0.4404 | 0.1552 | 0.0110 | 0.0127 | 0.0170 | 0.0136 | 1.07 |
| Sn a | 0.1994 | 0.5763 | 0.3553 | 0.0068 | 0.0119 | 0.0161 | 0.0116 | 0.92 |
| Sn a | 0.7299 | 0.5767 | 0.3589 | 0.0073 | 0.0115 | 0.0156 | 0.0115 | 0.91 |

| T (K) | Mean U of F | Mean U of Mg | Mean U of K | Mean U of Zn | Mean U of Sn |
| --- | --- | --- | --- | --- | --- |
| 0 | 0.0049 | 0.0025 | 0.0037 | 0.0017 | 0.0016 |
| 100 | 0.0079 | 0.0036 | 0.0064 | 0.0031 | 0.0042 |
| 200 | 0.0133 | 0.0056 | 0.0114 | 0.0054 | 0.0079 |
| 300 | 0.0191 | 0.0078 | 0.0166 | 0.0079 | 0.0118 |
| 400 | 0.0251 | 0.0101 | 0.0220 | 0.0104 | 0.0156 |
| 600 | 0.0372 | 0.0149 | 0.0327 | 0.0155 | 0.0234 |
| 900 | 0.0555 | 0.0221 | 0.0490 | 0.0231 | 0.0350 |

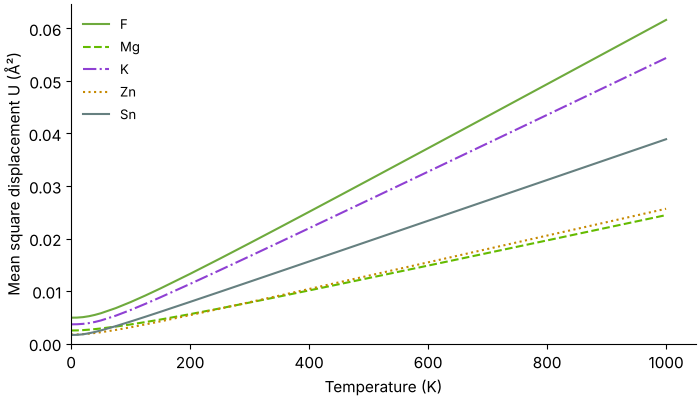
The harmonic mean square displacement along one direction in ordering F2-7, averaged over directions and over each element's atoms. What remains at 0 K is zero-point motion.

#### The strongest X-ray line, worked through

For 0 1 4, d = 3.0690 Å, so 2θ = 29.07° and sin θ/λ = 0.1629 per Å. Each element's sum is over its atoms in the calculated cell of 60, and holds their phases and thermal factors.

| Element | f (electrons) | Sum, real part | Imaginary part |
| --- | --- | --- | --- |
| F | 7.35 | −9.149 | −0.670 |
| Mg | 9.27 | 3.633 | −0.156 |
| K | 14.85 | 9.796 | 0.829 |
| Zn | 25.63 | 2.838 | 0.357 |
| Sn | 42.52 | 4.753 | 0.636 |

Adding f times each sum gives |F| = 389.1 electrons. The line's strength is |F|² times the number of equivalent reflections, 2, times the Lorentz and polarisation factor (1 + cos²2θ)/(sin²θ·cos θ) = 28.9. Neutrons have the same form without the factor 1 + cos²2θ.

#### Lines

From 2θ = 3.1° to 70°, 332 distinct reflections reach 1% of the strongest for X-rays or for neutrons. These are the 150 strongest. Reflections that overlap are listed apart.

| h k l | d (Å) | 2θ (°) | Equivalents | X-ray F (electrons) | X-ray strength (strongest = 100) | Neutron F (fm) | Neutron strength (strongest = 100) |
| --- | --- | --- | --- | --- | --- | --- | --- |
| 0 0 1 | 12.5958 | 7.01 | 2 | 14.2 | 2.5 | 42.2 | 82.3 |
| 0 1 0 | 9.0096 | 9.81 | 2 | 81.0 | 40.5 | 6.2 | 0.9 |
| 0 1 1 | 7.6985 | 11.49 | 2 | 41.0 | 7.6 | 6.2 | 0.7 |
| 1 0 0 | 7.4029 | 11.95 | 2 | 36.3 | 5.5 | 2.0 | 0.1 |
| 0 1 −1 | 7.0062 | 12.62 | 2 | 137.3 | 70.0 | 22.4 | 7.2 |
| 1 1 1 | 6.8818 | 12.85 | 2 | 32.7 | 3.8 | 10.9 | 1.6 |
| 1 0 1 | 6.6722 | 13.26 | 2 | 40.1 | 5.4 | 5.2 | 0.4 |
| 0 0 2 | 6.2979 | 14.05 | 2 | 39.3 | 4.6 | 20.6 | 4.9 |
| 1 0 −1 | 6.1271 | 14.44 | 2 | 43.2 | 5.3 | 7.4 | 0.6 |
| 1 1 −1 | 5.8936 | 15.02 | 2 | 50.4 | 6.6 | 10.0 | 1.0 |
| 1 1 2 | 5.2568 | 16.85 | 2 | 40.1 | 3.3 | 7.6 | 0.5 |
| 0 1 −2 | 4.9368 | 17.95 | 2 | 194.2 | 68.2 | 61.3 | 26.9 |
| 1 −1 0 | 4.8516 | 18.27 | 2 | 48.1 | 4.0 | 10.1 | 0.7 |
| 1 2 1 | 4.7454 | 18.68 | 2 | 75.4 | 9.5 | 1.8 | 0.0 |
| −1 1 1 | 4.5118 | 19.66 | 2 | 53.0 | 4.2 | 12.1 | 0.9 |
| 0 2 0 | 4.5048 | 19.69 | 2 | 88.8 | 11.8 | 6.9 | 0.3 |
| 0 2 1 | 4.3819 | 20.25 | 2 | 51.3 | 3.7 | 18.6 | 2.0 |
| 1 2 −1 | 4.2417 | 20.93 | 2 | 47.6 | 3.0 | 2.3 | 0.0 |
| 0 0 3 | 4.1986 | 21.14 | 2 | 63.4 | 5.2 | 11.2 | 0.7 |
| 0 2 −1 | 4.1142 | 21.58 | 2 | 133.4 | 22.0 | 6.6 | 0.2 |
| 2 1 0 | 4.0333 | 22.02 | 2 | 145.5 | 25.1 | 60.6 | 17.7 |
| 2 1 1 | 4.0209 | 22.09 | 2 | 120.8 | 17.2 | 59.3 | 16.8 |
| 0 1 3 | 3.9591 | 22.44 | 2 | 105.5 | 12.7 | 14.7 | 1.0 |
| 1 1 3 | 3.9570 | 22.45 | 2 | 59.1 | 4.0 | 9.2 | 0.4 |
| 1 −1 2 | 3.8628 | 23.01 | 2 | 70.1 | 5.3 | 8.3 | 0.3 |
| 0 2 2 | 3.8493 | 23.09 | 2 | 194.4 | 40.6 | 96.4 | 40.8 |
| 2 0 0 | 3.7015 | 24.02 | 2 | 151.9 | 22.8 | 29.7 | 3.6 |
| 2 2 1 | 3.6955 | 24.06 | 2 | 123.6 | 15.1 | 28.5 | 3.3 |
| 2 1 −1 | 3.6835 | 24.14 | 2 | 121.7 | 14.5 | 11.0 | 0.5 |
| 0 1 −3 | 3.6687 | 24.24 | 2 | 71.6 | 5.0 | 54.0 | 11.7 |
| 2 2 0 | 3.6613 | 24.29 | 2 | 87.4 | 7.4 | 28.8 | 3.3 |
| 2 1 2 | 3.6555 | 24.33 | 2 | 119.5 | 13.8 | 16.7 | 1.1 |
| 2 0 1 | 3.6486 | 24.38 | 2 | 129.2 | 16.0 | 30.3 | 3.6 |
| 1 2 −2 | 3.5339 | 25.18 | 2 | 69.5 | 4.3 | 6.6 | 0.2 |
| 1 0 −3 | 3.5085 | 25.37 | 2 | 68.6 | 4.1 | 5.3 | 0.1 |
| 0 2 −2 | 3.5031 | 25.41 | 2 | 167.2 | 24.6 | 27.4 | 2.7 |
| 2 0 −1 | 3.4613 | 25.72 | 2 | 134.9 | 15.6 | 25.3 | 2.3 |
| 1 2 3 | 3.4574 | 25.75 | 2 | 64.1 | 3.5 | 11.7 | 0.5 |
| 2 2 2 | 3.4409 | 25.87 | 2 | 123.2 | 12.9 | 24.5 | 2.1 |
| 0 2 3 | 3.2358 | 27.54 | 2 | 150.9 | 16.9 | 30.1 | 2.8 |
| 2 1 −2 | 3.1857 | 27.99 | 2 | 102.2 | 7.5 | 0.9 | 0.0 |
| 2 1 3 | 3.1555 | 28.26 | 2 | 111.8 | 8.8 | 5.8 | 0.1 |
| 0 1 4 | 3.0690 | 29.07 | 2 | 389.1 | 100.0 | 49.6 | 7.0 |
| 2 0 −2 | 3.0635 | 29.13 | 2 | 108.6 | 7.8 | 14.6 | 0.6 |
| 1 3 −1 | 3.0570 | 29.19 | 2 | 74.7 | 3.7 | 17.2 | 0.8 |
| 2 2 3 | 3.0387 | 29.37 | 2 | 116.6 | 8.8 | 15.9 | 0.7 |
| 2 −1 0 | 3.0269 | 29.49 | 2 | 111.9 | 8.0 | 19.3 | 1.0 |
| 2 3 1 | 3.0256 | 29.50 | 2 | 91.3 | 5.3 | 11.3 | 0.3 |
| 0 3 0 | 3.0032 | 29.72 | 2 | 108.1 | 7.4 | 28.5 | 2.2 |
| 0 3 1 | 2.9890 | 29.87 | 2 | 141.5 | 12.5 | 12.5 | 0.4 |
| 2 2 −2 | 2.9468 | 30.31 | 2 | 358.6 | 77.7 | 24.2 | 1.5 |
| 0 2 −3 | 2.9298 | 30.49 | 2 | 159.4 | 15.2 | 31.5 | 2.6 |
| 2 0 3 | 2.9211 | 30.58 | 2 | 335.6 | 66.8 | 18.4 | 0.9 |
| −2 1 1 | 2.9127 | 30.67 | 2 | 371.9 | 81.5 | 54.8 | 7.7 |
| 2 3 2 | 2.9022 | 30.78 | 2 | 394.1 | 90.8 | 55.3 | 7.8 |
| 0 1 −4 | 2.8847 | 30.97 | 2 | 82.3 | 3.9 | 8.2 | 0.2 |
| 0 3 −1 | 2.8580 | 31.27 | 2 | 321.1 | 58.2 | 33.4 | 2.7 |
| 0 3 2 | 2.8218 | 31.68 | 2 | 136.7 | 10.3 | 6.9 | 0.1 |
| 0 2 4 | 2.7103 | 33.02 | 2 | 117.4 | 6.9 | 17.1 | 0.7 |
| 2 1 4 | 2.6858 | 33.33 | 2 | 92.3 | 4.2 | 8.5 | 0.2 |
| 0 3 −2 | 2.6119 | 34.31 | 2 | 82.1 | 3.1 | 16.2 | 0.5 |
| 0 3 3 | 2.5662 | 34.94 | 2 | 107.7 | 5.2 | 9.6 | 0.2 |
| 0 0 5 | 2.5192 | 35.61 | 2 | 91.9 | 3.6 | 14.8 | 0.4 |
| 3 3 1 | 2.4797 | 36.20 | 2 | 88.2 | 3.2 | 29.4 | 1.6 |
| −2 1 3 | 2.4032 | 37.39 | 2 | 100.7 | 3.9 | 24.1 | 1.0 |
| 2 4 0 | 2.3921 | 37.57 | 2 | 30.5 | 0.4 | 113.0 | 22.4 |
| 2 −2 1 | 2.3866 | 37.66 | 2 | 35.6 | 0.5 | 117.7 | 24.2 |
| 0 1 −5 | 2.3660 | 38.00 | 2 | 149.4 | 8.2 | 31.0 | 1.7 |
| 0 3 −3 | 2.3354 | 38.52 | 2 | 108.6 | 4.2 | 37.3 | 2.3 |
| 2 0 −4 | 2.2909 | 39.30 | 2 | 177.4 | 10.8 | 171.2 | 47.5 |
| 0 3 4 | 2.2898 | 39.32 | 2 | 135.2 | 6.3 | 45.6 | 3.4 |
| 2 4 −1 | 2.2808 | 39.48 | 2 | 146.7 | 7.3 | 107.0 | 18.4 |
| 2 −2 2 | 2.2716 | 39.64 | 2 | 168.2 | 9.5 | 102.8 | 16.9 |
| 2 2 5 | 2.2715 | 39.65 | 2 | 214.1 | 15.4 | 177.1 | 50.0 |
| 2 3 −3 | 2.2510 | 40.02 | 2 | 102.4 | 3.5 | 20.6 | 0.7 |
| 3 2 4 | 2.2151 | 40.70 | 2 | 109.2 | 3.8 | 24.1 | 0.9 |
| −2 1 4 | 2.1335 | 42.33 | 2 | 114.6 | 3.8 | 16.9 | 0.4 |
| 2 4 −2 | 2.1209 | 42.59 | 2 | 109.1 | 3.4 | 39.9 | 2.2 |
| 0 2 −5 | 2.1112 | 42.80 | 2 | 498.3 | 70.4 | 241.9 | 81.4 |
| 0 0 6 | 2.0993 | 43.05 | 2 | 158.7 | 7.0 | 29.6 | 1.2 |
| 0 4 3 | 2.0724 | 43.64 | 2 | 445.5 | 53.8 | 200.4 | 54.0 |
| 4 2 1 | 2.0398 | 44.38 | 2 | 577.4 | 87.1 | 276.7 | 100.0 |
| 4 2 0 | 2.0166 | 44.91 | 2 | 78.1 | 1.6 | 74.2 | 7.0 |
| 0 1 −6 | 2.0011 | 45.28 | 2 | 115.1 | 3.3 | 25.3 | 0.8 |
| 2 3 −4 | 1.9964 | 45.39 | 2 | 176.4 | 7.7 | 50.6 | 3.2 |
| 2 0 −5 | 1.9943 | 45.44 | 2 | 134.3 | 4.5 | 34.3 | 1.5 |
| 2 −1 5 | 1.9819 | 45.74 | 2 | 188.7 | 8.7 | 51.9 | 3.3 |
| 2 5 1 | 1.9796 | 45.80 | 2 | 121.3 | 3.6 | 28.3 | 1.0 |
| 2 5 0 | 1.9544 | 46.42 | 2 | 149.1 | 5.2 | 33.6 | 1.4 |
| 2 −3 1 | 1.9509 | 46.51 | 2 | 138.7 | 4.5 | 29.8 | 1.1 |
| 2 4 −3 | 1.9425 | 46.72 | 2 | 158.1 | 5.8 | 52.5 | 3.3 |
| 2 −2 4 | 1.9314 | 47.01 | 2 | 128.6 | 3.8 | 45.9 | 2.5 |
| 0 4 4 | 1.9246 | 47.19 | 2 | 269.6 | 16.5 | 177.5 | 37.0 |
| 0 4 −3 | 1.9075 | 47.64 | 2 | 231.8 | 12.0 | 91.9 | 9.8 |
| 4 3 −1 | 1.8908 | 48.08 | 2 | 124.7 | 3.4 | 52.2 | 3.1 |
| 2 5 −1 | 1.8864 | 48.20 | 2 | 163.4 | 5.8 | 38.4 | 1.7 |
| 2 −3 2 | 1.8807 | 48.36 | 2 | 180.4 | 7.0 | 39.0 | 1.7 |
| 4 1 3 | 1.8797 | 48.39 | 2 | 165.0 | 5.8 | 63.2 | 4.5 |
| 0 2 −6 | 1.8344 | 49.66 | 2 | 76.5 | 1.2 | 114.1 | 14.0 |
| 0 5 1 | 1.8091 | 50.40 | 2 | 192.2 | 7.2 | 69.7 | 5.1 |
| 0 3 6 | 1.8069 | 50.47 | 2 | 107.1 | 2.2 | 59.3 | 3.7 |
| 4 0 −1 | 1.8060 | 50.50 | 2 | 168.1 | 5.5 | 95.7 | 9.6 |
| 0 0 7 | 1.7994 | 50.69 | 2 | 60.7 | 0.7 | 74.2 | 5.7 |
| −2 3 3 | 1.7993 | 50.69 | 2 | 175.9 | 6.0 | 81.3 | 6.9 |
| 4 4 3 | 1.7988 | 50.71 | 2 | 115.4 | 2.6 | 77.9 | 6.3 |
| 2 5 4 | 1.7933 | 50.88 | 2 | 158.7 | 4.8 | 78.1 | 6.3 |
| 4 3 −2 | 1.7896 | 50.99 | 2 | 82.4 | 1.3 | 54.7 | 3.1 |
| 2 −3 3 | 1.7809 | 51.26 | 2 | 139.4 | 3.7 | 31.7 | 1.0 |
| 0 4 5 | 1.7686 | 51.64 | 2 | 133.6 | 3.3 | 54.6 | 3.0 |
| 2 4 −4 | 1.7669 | 51.69 | 2 | 143.3 | 3.8 | 43.7 | 1.9 |
| 4 0 3 | 1.7578 | 51.98 | 2 | 128.4 | 3.0 | 30.6 | 0.9 |
| 2 1 −6 | 1.7570 | 52.01 | 2 | 289.1 | 15.2 | 58.6 | 3.4 |
| 2 −2 5 | 1.7565 | 52.02 | 2 | 135.6 | 3.4 | 38.7 | 1.5 |
| 2 0 −6 | 1.7543 | 52.09 | 2 | 130.5 | 3.1 | 35.2 | 1.2 |
| 2 1 7 | 1.7438 | 52.43 | 2 | 278.3 | 13.9 | 53.8 | 2.9 |
| −2 2 5 | 1.7384 | 52.60 | 2 | 276.2 | 13.5 | 68.4 | 4.6 |
| 2 4 6 | 1.7287 | 52.92 | 2 | 299.6 | 15.7 | 73.5 | 5.2 |
| 4 1 −3 | 1.7059 | 53.69 | 2 | 286.1 | 13.9 | 50.9 | 2.5 |
| 4 3 5 | 1.6917 | 54.17 | 2 | 303.4 | 15.3 | 57.6 | 3.1 |
| 2 5 −3 | 1.6730 | 54.83 | 2 | 230.2 | 8.6 | 46.1 | 1.9 |
| 4 0 4 | 1.6680 | 55.01 | 2 | 153.9 | 3.8 | 42.9 | 1.7 |
| 2 −3 4 | 1.6655 | 55.10 | 2 | 202.5 | 6.6 | 44.2 | 1.8 |
| 4 5 0 | 1.6630 | 55.19 | 2 | 279.1 | 12.4 | 45.7 | 1.9 |
| 4 −1 2 | 1.6576 | 55.38 | 2 | 223.2 | 7.9 | 34.0 | 1.0 |
| 2 6 1 | 1.6550 | 55.48 | 2 | 239.6 | 9.0 | 50.0 | 2.3 |
| 2 −4 0 | 1.6542 | 55.51 | 2 | 206.1 | 6.7 | 41.9 | 1.6 |
| −2 4 1 | 1.6464 | 55.79 | 2 | 141.2 | 3.1 | 14.9 | 0.2 |
| 2 4 −5 | 1.6050 | 57.36 | 2 | 153.8 | 3.5 | 54.9 | 2.6 |
| 2 −2 6 | 1.5956 | 57.73 | 2 | 172.3 | 4.3 | 55.5 | 2.6 |
| 0 2 8 | 1.5345 | 60.26 | 2 | 307.8 | 12.4 | 129.3 | 13.2 |
| 0 6 0 | 1.5016 | 61.73 | 2 | 189.6 | 4.4 | 81.8 | 5.1 |
| 0 3 −7 | 1.4801 | 62.72 | 2 | 170.9 | 3.5 | 40.4 | 1.2 |
| 0 6 −1 | 1.4739 | 63.02 | 2 | 204.3 | 4.9 | 101.0 | 7.6 |
| 4 4 −4 | 1.4734 | 63.04 | 2 | 372.5 | 16.4 | 207.3 | 31.8 |
| 4 0 6 | 1.4606 | 63.66 | 2 | 339.2 | 13.3 | 214.3 | 33.5 |
| −4 2 2 | 1.4564 | 63.87 | 2 | 302.5 | 10.5 | 173.1 | 21.8 |
| 4 6 4 | 1.4511 | 64.12 | 2 | 366.2 | 15.3 | 200.4 | 29.0 |
| 0 6 −2 | 1.4290 | 65.24 | 2 | 278.7 | 8.5 | 190.4 | 25.5 |
| −4 2 3 | 1.4032 | 66.59 | 2 | 236.0 | 5.8 | 174.4 | 20.8 |
| 4 6 −2 | 1.3971 | 66.92 | 2 | 164.9 | 2.8 | 71.5 | 3.5 |
| 4 6 5 | 1.3965 | 66.95 | 2 | 148.7 | 2.3 | 141.0 | 13.5 |
| 4 −2 4 | 1.3894 | 67.34 | 2 | 181.2 | 3.4 | 86.0 | 5.0 |
| 0 2 9 | 1.3758 | 68.10 | 2 | 165.6 | 2.7 | 194.3 | 25.1 |
| 0 6 −3 | 1.3714 | 68.35 | 2 | 63.5 | 0.4 | 102.3 | 6.9 |
| 2 7 −1 | 1.3704 | 68.40 | 2 | 177.6 | 3.1 | 70.6 | 3.3 |
| 4 4 −5 | 1.3701 | 68.42 | 2 | 73.4 | 0.5 | 126.2 | 10.5 |
| 2 −5 2 | 1.3678 | 68.55 | 2 | 169.8 | 2.8 | 72.3 | 3.4 |
| 0 1 −9 | 1.3626 | 68.85 | 2 | 186.1 | 3.4 | 42.5 | 1.2 |
| 4 0 7 | 1.3579 | 69.12 | 2 | 56.6 | 0.3 | 101.0 | 6.6 |
| 4 2 −6 | 1.3559 | 69.23 | 2 | 66.6 | 0.4 | 72.6 | 3.4 |

### Ordering F2-1

DFT's static cell, in P1, has a = 8.100, b = 9.833 and c = 12.667 Å, with α = 81.0°, β = 81.4° and γ = 65.7°. The thermal strain comes from the learned potential's phonons in twelve strained cells. To first order it is the elastic compliance times Σ E·γ/V, where E is a mode's energy with its zero-point part, γ its Grüneisen tensor and V the volume. At 300 K that gives 0.76%, 0.93% and 1.08% along a, b and c. The cell then has a = 8.161, b = 9.925 and c = 12.805 Å, with α = 81.1°, β = 81.3° and γ = 65.7°, which is 2.8% larger in volume. The fractional coordinates are left as DFT's.

#### Thermal motion

An atom of mass m has U = Σ E·e·e*/(m·ω²), averaged over the mesh's wave vectors and summed over the branches, where E is a mode's energy with its zero-point part and e the atom's part of its eigenvector. These come from the learned potential's harmonic phonons, on a mesh of 8×6×4. A finite mesh misses a little of the longest waves' motion. At 300 K the distinct sites have the following, in Å², with B = 8π²U for the mean.

| Element and Wyckoff letter | x | y | z | Least U | Middle | Greatest | Mean U | B |
| --- | --- | --- | --- | --- | --- | --- | --- | --- |
| F a | 0.4712 | 0.5439 | 0.3811 | 0.0131 | 0.0314 | 0.0468 | 0.0304 | 2.40 |
| F a | 0.4623 | 0.0611 | 0.4032 | 0.0099 | 0.0158 | 0.0205 | 0.0154 | 1.22 |
| F a | 0.2295 | 0.4350 | 0.5333 | 0.0128 | 0.0222 | 0.0245 | 0.0198 | 1.57 |
| F a | 0.3632 | 0.4436 | 0.1061 | 0.0132 | 0.0212 | 0.0401 | 0.0248 | 1.96 |
| F a | 0.5805 | 0.0813 | 0.9523 | 0.0073 | 0.0246 | 0.0286 | 0.0202 | 1.59 |
| F a | 0.5699 | 0.7347 | 0.4611 | 0.0085 | 0.0157 | 0.0320 | 0.0187 | 1.48 |
| F a | 0.4378 | 0.8809 | 0.8864 | 0.0077 | 0.0203 | 0.0275 | 0.0185 | 1.46 |
| F a | 0.6263 | 0.7553 | 0.2410 | 0.0142 | 0.0209 | 0.0343 | 0.0232 | 1.83 |
| F a | 0.6163 | 0.2540 | 0.2521 | 0.0141 | 0.0311 | 0.0468 | 0.0307 | 2.42 |
| F a | 0.7892 | 0.2009 | 0.8213 | 0.0084 | 0.0162 | 0.0179 | 0.0142 | 1.12 |
| F a | 0.5706 | 0.5783 | 0.9640 | 0.0104 | 0.0218 | 0.0239 | 0.0187 | 1.47 |
| F a | 0.7235 | 0.2633 | 0.0292 | 0.0094 | 0.0224 | 0.0322 | 0.0213 | 1.68 |
| F a | 0.9323 | 0.8906 | 0.8772 | 0.0069 | 0.0160 | 0.0167 | 0.0132 | 1.04 |
| F a | 0.0620 | 0.5919 | 0.9639 | 0.0104 | 0.0169 | 0.0190 | 0.0154 | 1.22 |
| F a | 0.8653 | 0.9340 | 0.0868 | 0.0100 | 0.0173 | 0.0232 | 0.0168 | 1.33 |
| F a | 0.7954 | 0.6931 | 0.8188 | 0.0072 | 0.0147 | 0.0176 | 0.0132 | 1.04 |
| F a | 0.5167 | 0.3180 | 0.6798 | 0.0072 | 0.0150 | 0.0204 | 0.0142 | 1.12 |
| F a | 0.1718 | 0.3012 | 0.0296 | 0.0105 | 0.0195 | 0.0603 | 0.0301 | 2.38 |
| F a | 0.3818 | 0.1207 | 0.6199 | 0.0075 | 0.0158 | 0.0206 | 0.0146 | 1.16 |
| F a | 0.0669 | 0.0766 | 0.9468 | 0.0071 | 0.0214 | 0.0284 | 0.0190 | 1.50 |
| F a | 0.2965 | 0.6929 | 0.8195 | 0.0072 | 0.0149 | 0.0171 | 0.0131 | 1.03 |
| F a | 0.7509 | 0.4334 | 0.5385 | 0.0105 | 0.0214 | 0.0246 | 0.0188 | 1.49 |
| F a | 0.5225 | 0.8049 | 0.6770 | 0.0084 | 0.0166 | 0.0185 | 0.0145 | 1.15 |
| F a | 0.1555 | 0.5021 | 0.7549 | 0.0069 | 0.0150 | 0.0195 | 0.0138 | 1.09 |
| F a | 0.8740 | 0.1258 | 0.6128 | 0.0071 | 0.0159 | 0.0201 | 0.0144 | 1.13 |
| F a | 0.0257 | 0.8028 | 0.6733 | 0.0086 | 0.0159 | 0.0168 | 0.0138 | 1.09 |
| F a | 0.2953 | 0.1895 | 0.8418 | 0.0116 | 0.0157 | 0.0181 | 0.0152 | 1.20 |
| F a | 0.7457 | 0.9247 | 0.5399 | 0.0073 | 0.0176 | 0.0212 | 0.0154 | 1.21 |
| F a | 0.8991 | 0.6905 | 0.3883 | 0.0119 | 0.0242 | 0.0504 | 0.0288 | 2.28 |
| F a | 0.6574 | 0.5028 | 0.7508 | 0.0066 | 0.0143 | 0.0177 | 0.0129 | 1.02 |
| F a | 0.1879 | 0.2392 | 0.2470 | 0.0149 | 0.0348 | 0.0452 | 0.0316 | 2.50 |
| F a | 0.0172 | 0.3111 | 0.6837 | 0.0072 | 0.0150 | 0.0191 | 0.0138 | 1.09 |
| F a | 0.2368 | 0.9403 | 0.5407 | 0.0073 | 0.0153 | 0.0185 | 0.0137 | 1.08 |
| F a | 0.1911 | 0.7529 | 0.2381 | 0.0135 | 0.0216 | 0.0592 | 0.0314 | 2.48 |
| F a | 0.9562 | 0.0633 | 0.3969 | 0.0109 | 0.0164 | 0.0197 | 0.0157 | 1.24 |
| F a | 0.1479 | 0.7368 | 0.4584 | 0.0083 | 0.0160 | 0.0305 | 0.0183 | 1.44 |
| Mg a | 0.8260 | 0.0703 | 0.9591 | 0.0069 | 0.0084 | 0.0092 | 0.0082 | 0.64 |
| Mg a | 0.7674 | 0.3150 | 0.6793 | 0.0067 | 0.0073 | 0.0085 | 0.0075 | 0.59 |
| Mg a | 0.0446 | 0.6961 | 0.8185 | 0.0066 | 0.0074 | 0.0084 | 0.0075 | 0.59 |
| Mg a | 0.5471 | 0.6901 | 0.8195 | 0.0067 | 0.0073 | 0.0084 | 0.0074 | 0.59 |
| K a | 0.4321 | 0.3894 | 0.8909 | 0.0135 | 0.0143 | 0.0154 | 0.0144 | 1.14 |
| K a | 0.1105 | 0.2317 | 0.4669 | 0.0139 | 0.0191 | 0.0202 | 0.0177 | 1.40 |
| K a | 0.9300 | 0.3889 | 0.8840 | 0.0131 | 0.0134 | 0.0151 | 0.0139 | 1.09 |
| K a | 0.6040 | 0.2373 | 0.4654 | 0.0166 | 0.0181 | 0.0193 | 0.0180 | 1.42 |
| K a | 0.3814 | 0.6194 | 0.6056 | 0.0131 | 0.0142 | 0.0159 | 0.0144 | 1.14 |
| K a | 0.7271 | 0.7647 | 0.0314 | 0.0145 | 0.0176 | 0.0178 | 0.0167 | 1.32 |
| K a | 0.8791 | 0.6254 | 0.6076 | 0.0133 | 0.0159 | 0.0172 | 0.0155 | 1.22 |
| K a | 0.1987 | 0.7606 | 0.0295 | 0.0139 | 0.0161 | 0.0178 | 0.0160 | 1.26 |
| K a | 0.7816 | 0.9618 | 0.2848 | 0.0147 | 0.0230 | 0.0291 | 0.0223 | 1.76 |
| K a | 0.1576 | 0.0024 | 0.7446 | 0.0120 | 0.0147 | 0.0152 | 0.0140 | 1.10 |
| K a | 0.2961 | 0.9378 | 0.3114 | 0.0153 | 0.0165 | 0.0323 | 0.0214 | 1.69 |
| K a | 0.6587 | 0.0041 | 0.7457 | 0.0121 | 0.0144 | 0.0157 | 0.0141 | 1.11 |
| Zn a | 0.2666 | 0.3156 | 0.6803 | 0.0063 | 0.0067 | 0.0120 | 0.0083 | 0.66 |
| Zn a | 0.9910 | 0.9351 | 0.5323 | 0.0068 | 0.0084 | 0.0090 | 0.0081 | 0.64 |
| Zn a | 0.4942 | 0.9306 | 0.5352 | 0.0069 | 0.0084 | 0.0089 | 0.0081 | 0.64 |
| Sn a | 0.6267 | 0.4194 | 0.1388 | 0.0087 | 0.0153 | 0.0161 | 0.0134 | 1.05 |
| Sn a | 0.3197 | 0.0610 | 0.9965 | 0.0076 | 0.0087 | 0.0099 | 0.0087 | 0.69 |
| Sn a | 0.0956 | 0.4378 | 0.1560 | 0.0109 | 0.0128 | 0.0168 | 0.0135 | 1.06 |
| Sn a | 0.1971 | 0.5768 | 0.3552 | 0.0068 | 0.0121 | 0.0158 | 0.0116 | 0.91 |
| Sn a | 0.7306 | 0.5735 | 0.3577 | 0.0073 | 0.0114 | 0.0152 | 0.0113 | 0.89 |

| T (K) | Mean U of F | Mean U of Mg | Mean U of K | Mean U of Zn | Mean U of Sn |
| --- | --- | --- | --- | --- | --- |
| 0 | 0.0049 | 0.0025 | 0.0037 | 0.0018 | 0.0016 |
| 100 | 0.0078 | 0.0036 | 0.0064 | 0.0032 | 0.0042 |
| 200 | 0.0131 | 0.0055 | 0.0113 | 0.0056 | 0.0079 |
| 300 | 0.0188 | 0.0076 | 0.0165 | 0.0082 | 0.0117 |
| 400 | 0.0247 | 0.0099 | 0.0218 | 0.0108 | 0.0155 |
| 600 | 0.0366 | 0.0145 | 0.0325 | 0.0160 | 0.0232 |
| 900 | 0.0546 | 0.0215 | 0.0486 | 0.0239 | 0.0348 |

#### The strongest X-ray line, worked through

For 0 1 4, d = 3.0716 Å, so 2θ = 29.05° and sin θ/λ = 0.1628 per Å. Each element's sum is over its atoms in the calculated cell of 60, and holds their phases and thermal factors.

| Element | f (electrons) | Sum, real part | Imaginary part |
| --- | --- | --- | --- |
| F | 7.35 | −9.193 | −0.649 |
| Mg | 9.28 | 3.713 | −0.725 |
| K | 14.86 | 9.754 | 0.958 |
| Zn | 25.64 | 2.743 | 1.037 |
| Sn | 42.52 | 4.768 | 0.508 |

Adding f times each sum gives |F| = 388.2 electrons. The line's strength is |F|² times the number of equivalent reflections, 2, times the Lorentz and polarisation factor (1 + cos²2θ)/(sin²θ·cos θ) = 29.0. Neutrons have the same form without the factor 1 + cos²2θ.

#### Lines

From 2θ = 3.1° to 70°, 330 distinct reflections reach 1% of the strongest for X-rays or for neutrons. These are the 150 strongest. Reflections that overlap are listed apart.

| h k l | d (Å) | 2θ (°) | Equivalents | X-ray F (electrons) | X-ray strength (strongest = 100) | Neutron F (fm) | Neutron strength (strongest = 100) |
| --- | --- | --- | --- | --- | --- | --- | --- |
| 0 0 1 | 12.5892 | 7.02 | 2 | 30.8 | 11.5 | 42.1 | 81.4 |
| 0 1 0 | 8.9983 | 9.82 | 2 | 59.3 | 21.8 | 6.2 | 0.9 |
| 0 1 1 | 7.7077 | 11.47 | 2 | 38.7 | 6.7 | 6.1 | 0.6 |
| 1 0 0 | 7.4035 | 11.94 | 2 | 41.3 | 7.1 | 2.0 | 0.1 |
| 1 1 0 | 7.3181 | 12.08 | 2 | 39.4 | 6.3 | 11.8 | 2.2 |
| 0 1 −1 | 6.9864 | 12.66 | 2 | 162.7 | 97.9 | 21.8 | 6.8 |
| 0 0 2 | 6.2946 | 14.06 | 2 | 51.5 | 7.9 | 20.5 | 4.9 |
| 0 1 −2 | 4.9240 | 18.00 | 2 | 187.6 | 63.5 | 61.4 | 26.8 |
| 1 2 1 | 4.7471 | 18.68 | 2 | 59.8 | 6.0 | 1.5 | 0.0 |
| −1 1 1 | 4.5138 | 19.65 | 2 | 52.4 | 4.1 | 12.3 | 0.9 |
| 0 2 0 | 4.4991 | 19.72 | 2 | 116.0 | 20.1 | 6.4 | 0.2 |
| 0 0 3 | 4.1964 | 21.15 | 2 | 58.7 | 4.4 | 11.3 | 0.7 |
| 1 2 2 | 4.1679 | 21.30 | 2 | 50.7 | 3.3 | 3.4 | 0.1 |
| 0 2 −1 | 4.1042 | 21.64 | 2 | 113.2 | 15.8 | 6.4 | 0.2 |
| 2 1 0 | 4.0329 | 22.02 | 2 | 141.8 | 23.9 | 61.4 | 18.1 |
| 2 1 1 | 4.0225 | 22.08 | 2 | 109.2 | 14.1 | 58.3 | 16.2 |
| 0 1 3 | 3.9636 | 22.41 | 2 | 115.1 | 15.2 | 14.1 | 0.9 |
| 1 −1 2 | 3.8562 | 23.05 | 2 | 62.1 | 4.2 | 8.2 | 0.3 |
| 0 2 2 | 3.8539 | 23.06 | 2 | 193.0 | 40.2 | 96.7 | 41.0 |
| 2 0 0 | 3.7018 | 24.02 | 2 | 141.5 | 19.8 | 29.8 | 3.6 |
| 2 2 1 | 3.6966 | 24.06 | 2 | 114.4 | 13.0 | 28.8 | 3.4 |
| 2 1 −1 | 3.6814 | 24.16 | 2 | 146.3 | 21.0 | 11.7 | 0.5 |
| 0 1 −3 | 3.6608 | 24.29 | 2 | 63.3 | 3.9 | 54.1 | 11.6 |
| 2 2 0 | 3.6590 | 24.31 | 2 | 108.5 | 11.4 | 28.5 | 3.2 |
| 2 1 2 | 3.6578 | 24.31 | 2 | 141.5 | 19.3 | 15.0 | 0.9 |
| 2 0 1 | 3.6485 | 24.38 | 2 | 150.7 | 21.8 | 30.5 | 3.7 |
| 1 2 −2 | 3.5242 | 25.25 | 2 | 72.4 | 4.7 | 7.0 | 0.2 |
| 0 2 −2 | 3.4932 | 25.48 | 2 | 161.3 | 22.8 | 27.8 | 2.8 |
| 2 0 −1 | 3.4617 | 25.71 | 2 | 115.2 | 11.4 | 25.0 | 2.2 |
| 2 2 2 | 3.4443 | 25.85 | 2 | 106.3 | 9.6 | 25.0 | 2.2 |
| 2 0 2 | 3.3354 | 26.71 | 2 | 37.5 | 1.1 | 30.4 | 3.1 |
| 0 2 3 | 3.2406 | 27.50 | 2 | 165.3 | 20.4 | 29.1 | 2.7 |
| 2 1 −2 | 3.1830 | 28.01 | 2 | 82.1 | 4.8 | 1.4 | 0.0 |
| 1 −2 1 | 3.1722 | 28.11 | 2 | 68.5 | 3.3 | 6.1 | 0.1 |
| 2 1 3 | 3.1576 | 28.24 | 2 | 88.2 | 5.5 | 5.8 | 0.1 |
| 0 1 4 | 3.0716 | 29.05 | 2 | 388.2 | 100.0 | 49.3 | 6.8 |
| 2 0 −2 | 3.0636 | 29.12 | 2 | 136.0 | 12.2 | 14.9 | 0.6 |
| 1 3 −1 | 3.0499 | 29.26 | 2 | 75.8 | 3.8 | 16.9 | 0.8 |
| 2 2 3 | 3.0426 | 29.33 | 2 | 145.5 | 13.8 | 14.5 | 0.6 |
| 2 −1 0 | 3.0265 | 29.49 | 2 | 126.6 | 10.3 | 18.8 | 1.0 |
| 2 3 1 | 3.0253 | 29.50 | 2 | 102.4 | 6.7 | 13.7 | 0.5 |
| 0 3 0 | 2.9994 | 29.76 | 2 | 101.3 | 6.5 | 28.0 | 2.1 |
| 0 3 1 | 2.9883 | 29.88 | 2 | 160.5 | 16.1 | 11.7 | 0.4 |
| 2 2 −2 | 2.9416 | 30.36 | 2 | 356.7 | 76.8 | 23.3 | 1.4 |
| 0 2 −3 | 2.9216 | 30.57 | 2 | 177.5 | 18.7 | 32.5 | 2.7 |
| 2 0 3 | 2.9201 | 30.59 | 2 | 336.3 | 67.2 | 18.8 | 0.9 |
| −2 1 1 | 2.9134 | 30.66 | 2 | 371.4 | 81.5 | 54.4 | 7.5 |
| 2 3 2 | 2.9044 | 30.76 | 2 | 395.2 | 91.7 | 56.0 | 7.9 |
| 0 1 −4 | 2.8794 | 31.03 | 2 | 106.1 | 6.5 | 7.1 | 0.1 |
| 0 3 −1 | 2.8520 | 31.34 | 2 | 320.8 | 58.0 | 33.3 | 2.7 |
| 0 3 2 | 2.8236 | 31.66 | 2 | 120.3 | 8.0 | 6.6 | 0.1 |
| 0 2 4 | 2.7143 | 32.97 | 2 | 99.0 | 5.0 | 16.5 | 0.6 |
| 2 1 4 | 2.6873 | 33.31 | 2 | 90.2 | 4.0 | 8.8 | 0.2 |
| 0 3 −2 | 2.6050 | 34.40 | 2 | 89.5 | 3.7 | 15.1 | 0.5 |
| 0 3 3 | 2.5692 | 34.89 | 2 | 94.3 | 4.0 | 7.7 | 0.1 |
| 0 0 5 | 2.5178 | 35.63 | 2 | 112.7 | 5.4 | 11.6 | 0.3 |
| −2 1 3 | 2.4045 | 37.37 | 2 | 120.0 | 5.5 | 25.9 | 1.2 |
| 2 4 0 | 2.3890 | 37.62 | 2 | 40.2 | 0.6 | 115.5 | 23.3 |
| 2 −2 1 | 2.3846 | 37.69 | 2 | 49.7 | 0.9 | 119.8 | 24.9 |
| 0 1 −5 | 2.3621 | 38.07 | 2 | 130.6 | 6.3 | 32.9 | 1.8 |
| 0 3 −3 | 2.3288 | 38.63 | 2 | 104.0 | 3.9 | 37.8 | 2.4 |
| 0 3 4 | 2.2931 | 39.26 | 2 | 167.1 | 9.6 | 52.8 | 4.5 |
| 2 0 −4 | 2.2906 | 39.30 | 2 | 175.4 | 10.6 | 171.1 | 47.2 |
| 2 4 −1 | 2.2763 | 39.56 | 2 | 145.6 | 7.2 | 105.4 | 17.7 |
| 2 2 5 | 2.2743 | 39.60 | 2 | 211.6 | 15.1 | 176.4 | 49.5 |
| 2 −2 2 | 2.2687 | 39.70 | 2 | 171.5 | 9.9 | 102.3 | 16.6 |
| 2 3 −3 | 2.2455 | 40.12 | 2 | 121.2 | 4.8 | 21.0 | 0.7 |
| 2 −1 4 | 2.2317 | 40.38 | 2 | 103.8 | 3.5 | 15.7 | 0.4 |
| 2 4 −2 | 2.1157 | 42.70 | 2 | 130.8 | 4.9 | 39.3 | 2.2 |
| 0 2 −5 | 2.1062 | 42.90 | 2 | 498.4 | 70.2 | 243.6 | 81.8 |
| 0 0 6 | 2.0982 | 43.08 | 2 | 153.9 | 6.6 | 29.3 | 1.2 |
| 0 4 3 | 2.0741 | 43.60 | 2 | 443.3 | 53.6 | 198.7 | 52.9 |
| 0 4 −2 | 2.0521 | 44.09 | 2 | 115.7 | 3.6 | 33.8 | 1.5 |
| 4 2 1 | 2.0401 | 44.37 | 2 | 578.2 | 87.6 | 277.3 | 100.0 |
| 4 2 0 | 2.0165 | 44.92 | 2 | 67.4 | 1.2 | 72.3 | 6.6 |
| 0 1 −6 | 1.9981 | 45.35 | 2 | 116.5 | 3.4 | 24.2 | 0.7 |
| 2 0 −5 | 1.9939 | 45.45 | 2 | 145.6 | 5.3 | 34.9 | 1.5 |
| 2 3 −4 | 1.9915 | 45.51 | 2 | 171.3 | 7.3 | 50.6 | 3.2 |
| 2 2 6 | 1.9806 | 45.78 | 2 | 121.3 | 3.6 | 21.7 | 0.6 |
| 2 −1 5 | 1.9794 | 45.80 | 2 | 188.3 | 8.6 | 53.2 | 3.5 |
| 2 5 1 | 1.9783 | 45.83 | 2 | 110.2 | 3.0 | 26.8 | 0.9 |
| 4 3 0 | 1.9612 | 46.25 | 2 | 114.2 | 3.1 | 18.2 | 0.4 |
| 2 5 0 | 1.9517 | 46.49 | 2 | 137.6 | 4.5 | 31.4 | 1.2 |
| 2 −3 1 | 1.9489 | 46.56 | 2 | 127.9 | 3.8 | 28.9 | 1.0 |
| 2 4 −3 | 1.9374 | 46.86 | 2 | 142.2 | 4.7 | 51.9 | 3.2 |
| 2 −2 4 | 1.9281 | 47.09 | 2 | 112.7 | 2.9 | 44.7 | 2.3 |
| 0 4 4 | 1.9269 | 47.13 | 2 | 273.2 | 17.1 | 180.7 | 38.3 |
| −2 2 4 | 1.9137 | 47.47 | 2 | 133.4 | 4.0 | 34.1 | 1.3 |
| 2 4 5 | 1.9049 | 47.70 | 2 | 121.5 | 3.3 | 33.9 | 1.3 |
| 0 4 −3 | 1.9023 | 47.77 | 2 | 229.5 | 11.7 | 91.7 | 9.6 |
| 4 3 −1 | 1.8894 | 48.12 | 2 | 114.1 | 2.8 | 51.5 | 3.0 |
| 2 5 −1 | 1.8827 | 48.30 | 2 | 180.7 | 7.1 | 40.0 | 1.8 |
| 4 1 3 | 1.8801 | 48.37 | 2 | 163.5 | 5.8 | 63.8 | 4.6 |
| 2 −3 2 | 1.8780 | 48.43 | 2 | 197.2 | 8.4 | 41.2 | 1.9 |
| 4 4 1 | 1.8588 | 48.97 | 2 | 120.3 | 3.0 | 11.2 | 0.1 |
| 0 2 −6 | 1.8304 | 49.78 | 2 | 72.5 | 1.1 | 112.1 | 13.4 |
| 0 3 6 | 1.8095 | 50.39 | 2 | 106.6 | 2.2 | 57.3 | 3.4 |
| 0 5 1 | 1.8080 | 50.44 | 2 | 192.8 | 7.3 | 69.5 | 5.0 |
| 4 0 −1 | 1.8061 | 50.49 | 2 | 167.2 | 5.5 | 95.2 | 9.5 |
| −2 3 3 | 1.8004 | 50.66 | 2 | 177.0 | 6.1 | 82.1 | 7.0 |
| 4 4 3 | 1.8000 | 50.67 | 2 | 113.7 | 2.5 | 80.3 | 6.7 |
| 0 0 7 | 1.7985 | 50.72 | 2 | 60.4 | 0.7 | 74.5 | 5.8 |
| 2 5 4 | 1.7953 | 50.82 | 2 | 161.5 | 5.0 | 79.8 | 6.6 |
| 4 3 −2 | 1.7878 | 51.04 | 2 | 80.4 | 1.2 | 55.4 | 3.1 |
| 2 −3 3 | 1.7778 | 51.35 | 2 | 135.7 | 3.5 | 33.5 | 1.1 |
| 2 3 −5 | 1.7717 | 51.54 | 2 | 45.1 | 0.4 | 53.7 | 2.9 |
| 0 4 5 | 1.7711 | 51.56 | 2 | 143.0 | 3.8 | 49.3 | 2.4 |
| 2 4 −4 | 1.7621 | 51.84 | 2 | 140.4 | 3.6 | 42.3 | 1.8 |
| 2 1 −6 | 1.7553 | 52.06 | 2 | 287.4 | 15.1 | 58.4 | 3.4 |
| 2 −2 5 | 1.7534 | 52.12 | 2 | 133.1 | 3.2 | 38.1 | 1.4 |
| 2 1 7 | 1.7442 | 52.42 | 2 | 278.6 | 13.9 | 54.5 | 2.9 |
| −2 2 5 | 1.7399 | 52.56 | 2 | 274.8 | 13.5 | 68.4 | 4.6 |
| 2 4 6 | 1.7316 | 52.83 | 2 | 299.9 | 15.9 | 73.6 | 5.2 |
| 4 1 −3 | 1.7054 | 53.70 | 2 | 285.3 | 13.8 | 51.0 | 2.5 |
| 4 3 5 | 1.6935 | 54.11 | 2 | 303.8 | 15.4 | 57.5 | 3.1 |
| 4 −1 0 | 1.6856 | 54.38 | 2 | 147.0 | 3.6 | 21.7 | 0.4 |
| 2 3 7 | 1.6801 | 54.58 | 2 | 144.1 | 3.4 | 29.6 | 0.8 |
| 2 5 −3 | 1.6685 | 54.99 | 2 | 230.1 | 8.5 | 46.2 | 1.9 |
| 4 0 4 | 1.6677 | 55.02 | 2 | 166.5 | 4.5 | 42.6 | 1.6 |
| 2 −3 4 | 1.6623 | 55.21 | 2 | 199.4 | 6.3 | 41.8 | 1.6 |
| 4 5 0 | 1.6615 | 55.24 | 2 | 278.7 | 12.4 | 45.4 | 1.9 |
| 4 −1 2 | 1.6571 | 55.40 | 2 | 222.6 | 7.8 | 34.3 | 1.1 |
| 2 6 1 | 1.6536 | 55.53 | 2 | 240.2 | 9.1 | 50.7 | 2.3 |
| 2 −4 0 | 1.6530 | 55.55 | 2 | 204.1 | 6.6 | 42.5 | 1.6 |
| −2 4 1 | 1.6459 | 55.81 | 2 | 141.6 | 3.1 | 16.4 | 0.2 |
| 2 4 −5 | 1.6006 | 57.53 | 2 | 164.8 | 3.9 | 53.7 | 2.4 |
| 2 −2 6 | 1.5928 | 57.84 | 2 | 183.0 | 4.8 | 54.8 | 2.5 |
| 0 2 8 | 1.5358 | 60.21 | 2 | 305.1 | 12.2 | 127.2 | 12.8 |
| 0 6 0 | 1.4997 | 61.81 | 2 | 200.6 | 5.0 | 78.4 | 4.7 |
| 0 5 −4 | 1.4969 | 61.94 | 2 | 161.0 | 3.2 | 25.0 | 0.5 |
| 0 3 −7 | 1.4765 | 62.89 | 2 | 167.0 | 3.3 | 40.4 | 1.2 |
| 0 6 −1 | 1.4714 | 63.14 | 2 | 206.8 | 5.1 | 106.4 | 8.3 |
| 4 4 −4 | 1.4708 | 63.17 | 2 | 373.0 | 16.4 | 210.6 | 32.6 |
| 4 0 6 | 1.4601 | 63.68 | 2 | 338.8 | 13.3 | 214.5 | 33.4 |
| −4 2 2 | 1.4567 | 63.85 | 2 | 299.1 | 10.3 | 172.2 | 21.4 |
| 4 6 4 | 1.4522 | 64.07 | 2 | 364.9 | 15.2 | 197.2 | 28.0 |
| 0 6 −2 | 1.4260 | 65.39 | 2 | 276.9 | 8.4 | 191.3 | 25.6 |
| −4 2 3 | 1.4037 | 66.56 | 2 | 238.6 | 6.0 | 176.8 | 21.3 |
| 4 6 5 | 1.3980 | 66.87 | 2 | 152.5 | 2.4 | 146.1 | 14.5 |
| 4 6 −2 | 1.3945 | 67.06 | 2 | 165.1 | 2.8 | 74.4 | 3.7 |
| 4 −2 4 | 1.3882 | 67.41 | 2 | 178.9 | 3.3 | 84.6 | 4.8 |
| 0 2 9 | 1.3767 | 68.04 | 2 | 165.2 | 2.7 | 193.3 | 24.7 |
| 0 6 −3 | 1.3681 | 68.53 | 2 | 58.3 | 0.3 | 97.3 | 6.2 |
| 2 7 −1 | 1.3678 | 68.55 | 2 | 179.5 | 3.2 | 73.5 | 3.5 |
| 4 4 −5 | 1.3676 | 68.56 | 2 | 67.3 | 0.4 | 123.1 | 9.9 |
| 2 −5 2 | 1.3657 | 68.67 | 2 | 169.3 | 2.8 | 72.5 | 3.4 |
| 0 1 −9 | 1.3610 | 68.94 | 2 | 183.3 | 3.3 | 41.5 | 1.1 |
| 4 0 7 | 1.3573 | 69.15 | 2 | 56.4 | 0.3 | 100.7 | 6.6 |
| 4 2 −6 | 1.3546 | 69.31 | 2 | 67.9 | 0.4 | 74.4 | 3.6 |
| 0 5 7 | 1.3436 | 69.97 | 2 | 185.0 | 3.3 | 41.0 | 1.1 |

### Ordering F2-25

DFT's static cell, in P1, has a = 8.123, b = 9.848 and c = 12.656 Å, with α = 81.0°, β = 81.4° and γ = 65.7°. The thermal strain comes from the learned potential's phonons in twelve strained cells. To first order it is the elastic compliance times Σ E·γ/V, where E is a mode's energy with its zero-point part, γ its Grüneisen tensor and V the volume. At 300 K that gives 0.75%, 0.93% and 1.08% along a, b and c. The cell then has a = 8.184, b = 9.940 and c = 12.793 Å, with α = 81.1°, β = 81.3° and γ = 65.7°, which is 2.8% larger in volume. The fractional coordinates are left as DFT's.

#### Thermal motion

An atom of mass m has U = Σ E·e·e*/(m·ω²), averaged over the mesh's wave vectors and summed over the branches, where E is a mode's energy with its zero-point part and e the atom's part of its eigenvector. These come from the learned potential's harmonic phonons, on a mesh of 8×6×4. A finite mesh misses a little of the longest waves' motion. At 300 K the distinct sites have the following, in Å², with B = 8π²U for the mean.

| Element and Wyckoff letter | x | y | z | Least U | Middle | Greatest | Mean U | B |
| --- | --- | --- | --- | --- | --- | --- | --- | --- |
| F a | 0.4669 | 0.5481 | 0.3850 | 0.0129 | 0.0322 | 0.0466 | 0.0306 | 2.41 |
| F a | 0.4615 | 0.0608 | 0.4031 | 0.0107 | 0.0156 | 0.0202 | 0.0155 | 1.23 |
| F a | 0.2311 | 0.4330 | 0.5385 | 0.0133 | 0.0209 | 0.0231 | 0.0191 | 1.51 |
| F a | 0.3630 | 0.4450 | 0.1058 | 0.0135 | 0.0218 | 0.0404 | 0.0252 | 1.99 |
| F a | 0.5797 | 0.0832 | 0.9529 | 0.0075 | 0.0252 | 0.0293 | 0.0207 | 1.63 |
| F a | 0.5716 | 0.7348 | 0.4626 | 0.0085 | 0.0169 | 0.0355 | 0.0203 | 1.60 |
| F a | 0.4368 | 0.8821 | 0.8874 | 0.0079 | 0.0211 | 0.0286 | 0.0192 | 1.52 |
| F a | 0.6243 | 0.7605 | 0.2408 | 0.0151 | 0.0209 | 0.0364 | 0.0241 | 1.91 |
| F a | 0.6122 | 0.2565 | 0.2522 | 0.0152 | 0.0328 | 0.0466 | 0.0315 | 2.49 |
| F a | 0.7877 | 0.2013 | 0.8232 | 0.0095 | 0.0175 | 0.0191 | 0.0154 | 1.21 |
| F a | 0.5705 | 0.5785 | 0.9645 | 0.0114 | 0.0223 | 0.0249 | 0.0195 | 1.54 |
| F a | 0.7230 | 0.2648 | 0.0302 | 0.0095 | 0.0235 | 0.0329 | 0.0219 | 1.73 |
| F a | 0.9301 | 0.8944 | 0.8782 | 0.0073 | 0.0175 | 0.0181 | 0.0143 | 1.13 |
| F a | 0.0602 | 0.5929 | 0.9682 | 0.0118 | 0.0178 | 0.0210 | 0.0168 | 1.33 |
| F a | 0.8660 | 0.9357 | 0.0882 | 0.0107 | 0.0178 | 0.0236 | 0.0174 | 1.37 |
| F a | 0.7908 | 0.6933 | 0.8196 | 0.0072 | 0.0161 | 0.0199 | 0.0144 | 1.14 |
| F a | 0.5113 | 0.3147 | 0.6794 | 0.0072 | 0.0152 | 0.0212 | 0.0145 | 1.15 |
| F a | 0.1720 | 0.3048 | 0.0257 | 0.0107 | 0.0204 | 0.0582 | 0.0298 | 2.35 |
| F a | 0.3814 | 0.1216 | 0.6193 | 0.0072 | 0.0154 | 0.0205 | 0.0144 | 1.13 |
| F a | 0.0654 | 0.0796 | 0.9465 | 0.0072 | 0.0216 | 0.0296 | 0.0194 | 1.54 |
| F a | 0.3005 | 0.6931 | 0.8201 | 0.0072 | 0.0164 | 0.0194 | 0.0143 | 1.13 |
| F a | 0.7559 | 0.4305 | 0.5347 | 0.0116 | 0.0229 | 0.0265 | 0.0203 | 1.60 |
| F a | 0.5219 | 0.8072 | 0.6774 | 0.0094 | 0.0172 | 0.0188 | 0.0151 | 1.20 |
| F a | 0.1590 | 0.4951 | 0.7547 | 0.0070 | 0.0154 | 0.0204 | 0.0143 | 1.13 |
| F a | 0.8791 | 0.1156 | 0.6111 | 0.0073 | 0.0157 | 0.0210 | 0.0146 | 1.16 |
| F a | 0.0261 | 0.8030 | 0.6703 | 0.0094 | 0.0165 | 0.0171 | 0.0143 | 1.13 |
| F a | 0.2966 | 0.1900 | 0.8376 | 0.0118 | 0.0153 | 0.0173 | 0.0148 | 1.17 |
| F a | 0.7504 | 0.9243 | 0.5383 | 0.0075 | 0.0162 | 0.0207 | 0.0148 | 1.17 |
| F a | 0.8983 | 0.6898 | 0.3871 | 0.0114 | 0.0239 | 0.0654 | 0.0336 | 2.65 |
| F a | 0.6557 | 0.5058 | 0.7499 | 0.0071 | 0.0152 | 0.0194 | 0.0139 | 1.10 |
| F a | 0.1904 | 0.2359 | 0.2429 | 0.0158 | 0.0360 | 0.0472 | 0.0330 | 2.60 |
| F a | 0.0265 | 0.3071 | 0.6839 | 0.0071 | 0.0151 | 0.0205 | 0.0142 | 1.13 |
| F a | 0.2339 | 0.9388 | 0.5397 | 0.0075 | 0.0146 | 0.0185 | 0.0135 | 1.07 |
| F a | 0.1951 | 0.7477 | 0.2394 | 0.0147 | 0.0220 | 0.0624 | 0.0330 | 2.61 |
| F a | 0.9586 | 0.0593 | 0.3986 | 0.0114 | 0.0159 | 0.0193 | 0.0156 | 1.23 |
| F a | 0.1397 | 0.7401 | 0.4606 | 0.0080 | 0.0161 | 0.0283 | 0.0175 | 1.38 |
| Mg a | 0.8248 | 0.0722 | 0.9612 | 0.0071 | 0.0086 | 0.0101 | 0.0086 | 0.68 |
| Zn a | 0.7695 | 0.3115 | 0.6772 | 0.0068 | 0.0074 | 0.0093 | 0.0078 | 0.62 |
| Zn a | 0.0456 | 0.6944 | 0.8182 | 0.0066 | 0.0071 | 0.0093 | 0.0077 | 0.60 |
| Mg a | 0.5461 | 0.6919 | 0.8200 | 0.0068 | 0.0070 | 0.0095 | 0.0078 | 0.61 |
| K a | 0.4337 | 0.3906 | 0.8895 | 0.0135 | 0.0150 | 0.0158 | 0.0148 | 1.17 |
| K a | 0.1114 | 0.2304 | 0.4655 | 0.0144 | 0.0189 | 0.0212 | 0.0182 | 1.43 |
| K a | 0.9271 | 0.3902 | 0.8826 | 0.0134 | 0.0140 | 0.0155 | 0.0143 | 1.13 |
| K a | 0.6057 | 0.2365 | 0.4650 | 0.0164 | 0.0193 | 0.0197 | 0.0185 | 1.46 |
| K a | 0.3827 | 0.6181 | 0.6059 | 0.0137 | 0.0150 | 0.0164 | 0.0150 | 1.19 |
| K a | 0.7261 | 0.7678 | 0.0311 | 0.0148 | 0.0180 | 0.0186 | 0.0171 | 1.35 |
| K a | 0.8779 | 0.6241 | 0.6080 | 0.0138 | 0.0157 | 0.0187 | 0.0161 | 1.27 |
| K a | 0.1979 | 0.7625 | 0.0299 | 0.0144 | 0.0169 | 0.0187 | 0.0167 | 1.32 |
| K a | 0.7807 | 0.9632 | 0.2865 | 0.0146 | 0.0245 | 0.0301 | 0.0231 | 1.82 |
| K a | 0.1574 | 0.0008 | 0.7445 | 0.0125 | 0.0144 | 0.0156 | 0.0142 | 1.12 |
| K a | 0.2945 | 0.9385 | 0.3107 | 0.0151 | 0.0165 | 0.0338 | 0.0218 | 1.72 |
| K a | 0.6603 | 0.0027 | 0.7457 | 0.0127 | 0.0142 | 0.0159 | 0.0142 | 1.12 |
| Mg a | 0.2683 | 0.3118 | 0.6810 | 0.0066 | 0.0069 | 0.0124 | 0.0086 | 0.68 |
| Mg a | 0.9932 | 0.9322 | 0.5318 | 0.0073 | 0.0079 | 0.0100 | 0.0084 | 0.67 |
| Zn a | 0.4934 | 0.9326 | 0.5359 | 0.0075 | 0.0084 | 0.0095 | 0.0085 | 0.67 |
| Sn a | 0.6251 | 0.4215 | 0.1393 | 0.0086 | 0.0157 | 0.0174 | 0.0139 | 1.10 |
| Sn a | 0.3182 | 0.0645 | 0.9950 | 0.0078 | 0.0093 | 0.0100 | 0.0091 | 0.71 |
| Sn a | 0.0980 | 0.4369 | 0.1551 | 0.0110 | 0.0133 | 0.0175 | 0.0139 | 1.10 |
| Sn a | 0.1970 | 0.5754 | 0.3588 | 0.0069 | 0.0119 | 0.0178 | 0.0122 | 0.96 |
| Sn a | 0.7279 | 0.5771 | 0.3559 | 0.0073 | 0.0113 | 0.0161 | 0.0116 | 0.91 |

| T (K) | Mean U of F | Mean U of Mg | Mean U of Zn | Mean U of K | Mean U of Sn |
| --- | --- | --- | --- | --- | --- |
| 0 | 0.0049 | 0.0025 | 0.0017 | 0.0037 | 0.0017 |
| 100 | 0.0080 | 0.0038 | 0.0031 | 0.0065 | 0.0043 |
| 200 | 0.0135 | 0.0060 | 0.0055 | 0.0116 | 0.0082 |
| 300 | 0.0195 | 0.0084 | 0.0080 | 0.0170 | 0.0121 |
| 400 | 0.0256 | 0.0108 | 0.0105 | 0.0225 | 0.0161 |
| 600 | 0.0379 | 0.0159 | 0.0157 | 0.0335 | 0.0241 |
| 900 | 0.0566 | 0.0237 | 0.0234 | 0.0501 | 0.0361 |

#### The strongest X-ray line, worked through

For 0 1 4, d = 3.0685 Å, so 2θ = 29.08° and sin θ/λ = 0.1629 per Å. Each element's sum is over its atoms in the calculated cell of 60, and holds their phases and thermal factors.

| Element | f (electrons) | Sum, real part | Imaginary part |
| --- | --- | --- | --- |
| F | 7.35 | −9.115 | −0.661 |
| Mg | 9.27 | 3.690 | −0.084 |
| Zn | 25.63 | 2.811 | 0.375 |
| K | 14.85 | 9.763 | 0.900 |
| Sn | 42.51 | 4.782 | 0.551 |

Adding f times each sum gives |F| = 389.7 electrons. The line's strength is |F|² times the number of equivalent reflections, 2, times the Lorentz and polarisation factor (1 + cos²2θ)/(sin²θ·cos θ) = 28.9. Neutrons have the same form without the factor 1 + cos²2θ.

#### Lines

From 2θ = 3.1° to 70°, 313 distinct reflections reach 1% of the strongest for X-rays or for neutrons. These are the 150 strongest. Reflections that overlap are listed apart.

| h k l | d (Å) | 2θ (°) | Equivalents | X-ray F (electrons) | X-ray strength (strongest = 100) | Neutron F (fm) | Neutron strength (strongest = 100) |
| --- | --- | --- | --- | --- | --- | --- | --- |
| 0 0 1 | 12.5803 | 7.02 | 2 | 15.6 | 2.9 | 42.3 | 81.7 |
| 0 1 0 | 9.0120 | 9.81 | 2 | 80.6 | 40.0 | 6.2 | 0.9 |
| 0 1 1 | 7.7081 | 11.47 | 2 | 42.3 | 8.0 | 6.4 | 0.7 |
| 1 1 0 | 7.3370 | 12.05 | 2 | 27.1 | 3.0 | 12.0 | 2.2 |
| 0 1 −1 | 6.9959 | 12.64 | 2 | 138.3 | 70.6 | 22.7 | 7.3 |
| 0 0 2 | 6.2901 | 14.07 | 2 | 39.6 | 4.7 | 20.7 | 4.9 |
| 1 0 −1 | 6.1380 | 14.42 | 2 | 46.3 | 6.1 | 5.8 | 0.4 |
| 1 1 2 | 5.2636 | 16.83 | 2 | 66.6 | 9.1 | 10.4 | 0.9 |
| 0 1 −2 | 4.9273 | 17.99 | 2 | 192.4 | 66.5 | 60.9 | 26.2 |
| 1 −1 0 | 4.8598 | 18.24 | 2 | 64.7 | 7.3 | 11.8 | 1.0 |
| 1 2 0 | 4.7873 | 18.52 | 2 | 83.6 | 11.8 | 1.2 | 0.0 |
| 1 0 −2 | 4.5846 | 19.35 | 2 | 83.5 | 10.8 | 7.7 | 0.4 |
| 1 −1 1 | 4.5463 | 19.51 | 2 | 70.2 | 7.5 | 3.8 | 0.1 |
| 0 2 0 | 4.5060 | 19.69 | 2 | 88.9 | 11.8 | 6.9 | 0.3 |
| 0 2 1 | 4.3866 | 20.23 | 2 | 50.9 | 3.7 | 18.9 | 2.0 |
| 1 2 −1 | 4.2398 | 20.94 | 2 | 61.8 | 5.0 | 2.2 | 0.0 |
| 0 0 3 | 4.1934 | 21.17 | 2 | 63.2 | 5.1 | 10.6 | 0.6 |
| 0 2 −1 | 4.1110 | 21.60 | 2 | 134.4 | 22.2 | 6.7 | 0.2 |
| 2 1 0 | 4.0445 | 21.96 | 2 | 149.0 | 26.4 | 61.5 | 18.2 |
| 2 1 1 | 4.0326 | 22.02 | 2 | 119.0 | 16.8 | 58.9 | 16.6 |
| 0 1 3 | 3.9597 | 22.43 | 2 | 108.9 | 13.5 | 14.6 | 1.0 |
| 1 1 3 | 3.9588 | 22.44 | 2 | 65.3 | 4.9 | 7.3 | 0.2 |
| 0 2 2 | 3.8541 | 23.06 | 2 | 196.5 | 41.5 | 96.4 | 40.6 |
| 2 0 0 | 3.7118 | 23.96 | 2 | 152.2 | 23.0 | 29.3 | 3.5 |
| 2 2 1 | 3.7045 | 24.00 | 2 | 121.9 | 14.7 | 29.1 | 3.4 |
| 2 1 −1 | 3.6909 | 24.09 | 2 | 124.2 | 15.1 | 11.8 | 0.6 |
| 2 2 0 | 3.6685 | 24.24 | 2 | 86.5 | 7.2 | 28.8 | 3.3 |
| 2 1 2 | 3.6639 | 24.27 | 2 | 114.7 | 12.7 | 15.6 | 1.0 |
| 0 1 −3 | 3.6617 | 24.29 | 2 | 73.1 | 5.1 | 54.0 | 11.5 |
| 2 0 1 | 3.6577 | 24.31 | 2 | 130.9 | 16.5 | 30.5 | 3.7 |
| 0 2 −2 | 3.4980 | 25.44 | 2 | 166.4 | 24.2 | 27.1 | 2.7 |
| 2 0 −1 | 3.4698 | 25.65 | 2 | 134.1 | 15.4 | 24.9 | 2.2 |
| 2 2 2 | 3.4490 | 25.81 | 2 | 127.2 | 13.7 | 25.4 | 2.3 |
| 2 0 2 | 3.3418 | 26.65 | 2 | 48.5 | 1.9 | 29.8 | 2.9 |
| 0 2 3 | 3.2391 | 27.52 | 2 | 150.5 | 16.8 | 30.5 | 2.9 |
| 2 1 −2 | 3.1892 | 27.95 | 2 | 99.8 | 7.1 | 0.3 | 0.0 |
| 2 1 3 | 3.1602 | 28.22 | 2 | 110.3 | 8.5 | 5.6 | 0.1 |
| 2 0 −2 | 3.0690 | 29.07 | 2 | 107.3 | 7.6 | 15.5 | 0.7 |
| 0 1 4 | 3.0685 | 29.08 | 2 | 389.7 | 100.0 | 50.1 | 7.0 |
| 2 2 3 | 3.0443 | 29.31 | 2 | 121.0 | 9.5 | 15.3 | 0.6 |
| 2 −1 0 | 3.0336 | 29.42 | 2 | 110.5 | 7.8 | 17.8 | 0.9 |
| 2 3 1 | 3.0308 | 29.45 | 2 | 93.0 | 5.5 | 13.1 | 0.5 |
| 0 3 0 | 3.0040 | 29.72 | 2 | 106.5 | 7.1 | 28.1 | 2.1 |
| 0 3 1 | 2.9917 | 29.84 | 2 | 142.6 | 12.7 | 12.7 | 0.4 |
| 2 2 −2 | 2.9476 | 30.30 | 2 | 357.2 | 76.9 | 23.4 | 1.4 |
| 0 2 −3 | 2.9245 | 30.54 | 2 | 160.0 | 15.2 | 31.9 | 2.6 |
| 2 0 3 | 2.9237 | 30.55 | 2 | 337.4 | 67.4 | 19.1 | 0.9 |
| −2 1 1 | 2.9194 | 30.60 | 2 | 371.6 | 81.5 | 54.1 | 7.5 |
| 2 3 2 | 2.9079 | 30.72 | 2 | 394.3 | 91.0 | 55.2 | 7.7 |
| 0 1 −4 | 2.8794 | 31.03 | 2 | 80.1 | 3.7 | 7.9 | 0.2 |
| 0 3 −1 | 2.8567 | 31.29 | 2 | 321.6 | 58.2 | 33.6 | 2.8 |
| 0 3 2 | 2.8252 | 31.64 | 2 | 134.5 | 9.9 | 7.3 | 0.1 |
| 1 1 −4 | 2.7198 | 32.91 | 2 | 77.4 | 3.0 | 15.4 | 0.5 |
| 0 2 4 | 2.7122 | 33.00 | 2 | 115.4 | 6.7 | 17.2 | 0.7 |
| 2 1 4 | 2.6880 | 33.31 | 2 | 96.4 | 4.6 | 9.0 | 0.2 |
| 0 3 3 | 2.5694 | 34.89 | 2 | 112.2 | 5.6 | 9.5 | 0.2 |
| 0 0 5 | 2.5161 | 35.66 | 2 | 95.5 | 3.9 | 14.3 | 0.4 |
| 3 0 1 | 2.4739 | 36.28 | 2 | 102.8 | 4.3 | 30.3 | 1.7 |
| 1 3 4 | 2.4656 | 36.41 | 2 | 93.3 | 3.5 | 9.3 | 0.2 |
| −2 1 3 | 2.4071 | 37.33 | 2 | 102.8 | 4.1 | 24.0 | 1.0 |
| 2 4 0 | 2.3937 | 37.54 | 2 | 31.4 | 0.4 | 113.1 | 22.3 |
| 2 −2 1 | 2.3896 | 37.61 | 2 | 32.7 | 0.4 | 116.1 | 23.4 |
| 0 1 −5 | 2.3617 | 38.07 | 2 | 145.8 | 7.8 | 30.3 | 1.6 |
| 3 1 −2 | 2.3484 | 38.30 | 2 | 112.9 | 4.6 | 25.1 | 1.1 |
| 0 3 −3 | 2.3320 | 38.58 | 2 | 109.2 | 4.2 | 36.3 | 2.2 |
| 0 3 4 | 2.2923 | 39.27 | 2 | 136.6 | 6.4 | 45.8 | 3.4 |
| 2 0 −4 | 2.2923 | 39.27 | 2 | 173.0 | 10.2 | 171.0 | 47.0 |
| 2 4 −1 | 2.2809 | 39.47 | 2 | 143.2 | 6.9 | 106.2 | 18.0 |
| 2 2 5 | 2.2734 | 39.61 | 2 | 210.6 | 14.9 | 176.8 | 49.5 |
| 2 −2 2 | 2.2732 | 39.62 | 2 | 170.1 | 9.7 | 104.1 | 17.1 |
| 2 3 −3 | 2.2493 | 40.05 | 2 | 103.2 | 3.5 | 20.6 | 0.7 |
| −2 1 4 | 2.1360 | 42.28 | 2 | 115.1 | 3.8 | 19.8 | 0.6 |
| 2 4 −2 | 2.1199 | 42.61 | 2 | 111.3 | 3.5 | 41.0 | 2.3 |
| 0 2 −5 | 2.1071 | 42.88 | 2 | 498.0 | 69.8 | 241.5 | 80.1 |
| 0 0 6 | 2.0967 | 43.11 | 2 | 156.4 | 6.8 | 30.3 | 1.3 |
| 0 4 3 | 2.0750 | 43.58 | 2 | 448.5 | 54.6 | 201.9 | 54.4 |
| 0 4 −2 | 2.0555 | 44.02 | 2 | 108.3 | 3.1 | 34.4 | 1.6 |
| 4 2 1 | 2.0458 | 44.24 | 2 | 579.1 | 88.0 | 277.2 | 100.0 |
| 4 2 0 | 2.0223 | 44.78 | 2 | 77.3 | 1.5 | 73.1 | 6.8 |
| 0 1 −6 | 1.9977 | 45.36 | 2 | 114.8 | 3.3 | 23.6 | 0.7 |
| 2 0 −5 | 1.9947 | 45.43 | 2 | 132.3 | 4.3 | 34.1 | 1.4 |
| 2 3 −4 | 1.9943 | 45.44 | 2 | 170.9 | 7.2 | 49.7 | 3.1 |
| 2 5 1 | 1.9813 | 45.76 | 2 | 124.4 | 3.8 | 28.0 | 1.0 |
| 2 −1 5 | 1.9809 | 45.77 | 2 | 188.2 | 8.6 | 52.8 | 3.4 |
| 2 5 0 | 1.9552 | 46.40 | 2 | 144.6 | 4.9 | 32.3 | 1.2 |
| 2 −3 1 | 1.9527 | 46.47 | 2 | 140.6 | 4.6 | 30.9 | 1.1 |
| 2 4 −3 | 1.9408 | 46.77 | 2 | 157.6 | 5.7 | 52.6 | 3.3 |
| 2 −2 4 | 1.9308 | 47.03 | 2 | 128.0 | 3.7 | 44.4 | 2.3 |
| 0 4 4 | 1.9270 | 47.12 | 2 | 271.8 | 16.8 | 176.7 | 36.4 |
| −2 2 4 | 1.9150 | 47.44 | 2 | 119.0 | 3.2 | 32.7 | 1.2 |
| 0 4 −3 | 1.9053 | 47.69 | 2 | 230.1 | 11.7 | 92.0 | 9.7 |
| 4 3 −1 | 1.8946 | 47.98 | 2 | 118.6 | 3.1 | 49.7 | 2.8 |
| 2 5 −1 | 1.8863 | 48.21 | 2 | 162.2 | 5.7 | 38.1 | 1.6 |
| 4 1 3 | 1.8843 | 48.26 | 2 | 168.4 | 6.1 | 64.8 | 4.7 |
| 2 −3 2 | 1.8816 | 48.33 | 2 | 183.6 | 7.2 | 39.5 | 1.7 |
| −3 2 1 | 1.8480 | 49.27 | 2 | 129.1 | 3.4 | 44.9 | 2.2 |
| 0 2 −6 | 1.8309 | 49.76 | 2 | 80.4 | 1.3 | 114.2 | 13.9 |
| 4 0 −1 | 1.8108 | 50.35 | 2 | 168.3 | 5.5 | 92.6 | 8.9 |
| 0 5 1 | 1.8103 | 50.37 | 2 | 194.2 | 7.4 | 69.5 | 5.0 |
| 0 3 6 | 1.8081 | 50.43 | 2 | 113.7 | 2.5 | 61.1 | 3.9 |
| 4 4 3 | 1.8032 | 50.58 | 2 | 117.6 | 2.7 | 80.5 | 6.7 |
| −2 3 3 | 1.8024 | 50.60 | 2 | 181.1 | 6.3 | 82.7 | 7.1 |
| 0 0 7 | 1.7972 | 50.76 | 2 | 65.8 | 0.8 | 75.7 | 5.9 |
| 2 5 4 | 1.7959 | 50.80 | 2 | 162.5 | 5.1 | 78.5 | 6.3 |
| 4 3 −2 | 1.7924 | 50.90 | 2 | 89.5 | 1.5 | 57.7 | 3.4 |
| 2 −3 3 | 1.7809 | 51.26 | 2 | 136.8 | 3.5 | 31.9 | 1.0 |
| 2 3 −5 | 1.7737 | 51.48 | 2 | 52.8 | 0.5 | 55.3 | 3.1 |
| 0 4 5 | 1.7707 | 51.58 | 2 | 137.2 | 3.5 | 56.3 | 3.2 |
| 2 4 −4 | 1.7648 | 51.76 | 2 | 140.0 | 3.6 | 42.9 | 1.8 |
| 4 0 3 | 1.7615 | 51.86 | 2 | 133.0 | 3.2 | 31.7 | 1.0 |
| 2 1 −6 | 1.7559 | 52.04 | 2 | 289.3 | 15.2 | 59.3 | 3.5 |
| 2 −2 5 | 1.7553 | 52.06 | 2 | 137.7 | 3.4 | 37.9 | 1.4 |
| 2 1 7 | 1.7433 | 52.45 | 2 | 280.4 | 14.0 | 55.0 | 3.0 |
| −2 2 5 | 1.7405 | 52.54 | 2 | 276.4 | 13.6 | 68.2 | 4.5 |
| 2 4 6 | 1.7307 | 52.86 | 2 | 301.3 | 15.9 | 74.0 | 5.3 |
| 4 1 −3 | 1.7092 | 53.58 | 2 | 285.2 | 13.8 | 50.0 | 2.4 |
| 4 3 5 | 1.6953 | 54.05 | 2 | 304.9 | 15.5 | 57.8 | 3.1 |
| 4 −1 0 | 1.6899 | 54.24 | 2 | 136.3 | 3.1 | 21.9 | 0.4 |
| 2 5 −3 | 1.6715 | 54.88 | 2 | 232.2 | 8.7 | 47.8 | 2.1 |
| 4 0 4 | 1.6709 | 54.90 | 2 | 159.4 | 4.1 | 45.4 | 1.9 |
| 4 5 0 | 1.6655 | 55.10 | 2 | 279.1 | 12.4 | 45.7 | 1.9 |
| 2 −3 4 | 1.6649 | 55.12 | 2 | 202.4 | 6.5 | 44.6 | 1.8 |
| 4 −1 2 | 1.6611 | 55.26 | 2 | 221.8 | 7.8 | 32.5 | 0.9 |
| 2 6 1 | 1.6561 | 55.44 | 2 | 241.2 | 9.1 | 50.1 | 2.2 |
| 2 −4 0 | 1.6560 | 55.44 | 2 | 205.1 | 6.6 | 41.2 | 1.5 |
| −2 4 1 | 1.6486 | 55.71 | 2 | 145.4 | 3.3 | 17.6 | 0.3 |
| 2 4 −5 | 1.6027 | 57.45 | 2 | 152.0 | 3.3 | 54.5 | 2.5 |
| 2 −2 6 | 1.5941 | 57.79 | 2 | 174.6 | 4.4 | 55.9 | 2.6 |
| 0 2 8 | 1.5342 | 60.27 | 2 | 309.9 | 12.5 | 131.2 | 13.5 |
| 0 6 0 | 1.5020 | 61.71 | 2 | 192.5 | 4.6 | 82.6 | 5.2 |
| 0 3 −7 | 1.4773 | 62.86 | 2 | 166.3 | 3.3 | 39.8 | 1.2 |
| 4 4 −4 | 1.4738 | 63.02 | 2 | 372.9 | 16.4 | 208.8 | 32.0 |
| 0 6 −1 | 1.4738 | 63.02 | 2 | 199.9 | 4.7 | 97.6 | 7.0 |
| 4 0 6 | 1.4619 | 63.60 | 2 | 339.3 | 13.3 | 212.8 | 32.8 |
| −4 2 2 | 1.4597 | 63.70 | 2 | 305.4 | 10.7 | 177.1 | 22.7 |
| 4 6 4 | 1.4539 | 63.98 | 2 | 367.2 | 15.4 | 199.1 | 28.5 |
| 0 6 −2 | 1.4284 | 65.27 | 2 | 277.8 | 8.4 | 189.5 | 25.1 |
| −4 2 3 | 1.4063 | 66.43 | 2 | 238.7 | 6.0 | 172.1 | 20.2 |
| 4 6 5 | 1.3992 | 66.81 | 2 | 151.2 | 2.4 | 142.3 | 13.7 |
| 4 6 −2 | 1.3976 | 66.89 | 2 | 164.6 | 2.8 | 75.0 | 3.8 |
| 4 −2 4 | 1.3909 | 67.26 | 2 | 179.7 | 3.3 | 82.8 | 4.6 |
| 0 2 9 | 1.3754 | 68.12 | 2 | 169.5 | 2.9 | 195.1 | 25.0 |
| 0 6 −3 | 1.3703 | 68.41 | 2 | 64.8 | 0.4 | 101.8 | 6.8 |
| 2 7 −1 | 1.3702 | 68.41 | 2 | 177.1 | 3.1 | 70.5 | 3.2 |
| 4 4 −5 | 1.3700 | 68.42 | 2 | 78.2 | 0.6 | 125.7 | 10.3 |
| 2 −5 2 | 1.3682 | 68.53 | 2 | 171.2 | 2.9 | 72.6 | 3.4 |
| 0 1 −9 | 1.3604 | 68.97 | 2 | 187.4 | 3.4 | 43.1 | 1.2 |
| 4 0 7 | 1.3586 | 69.08 | 2 | 55.7 | 0.3 | 101.6 | 6.7 |
| 4 2 −6 | 1.3565 | 69.20 | 2 | 72.1 | 0.5 | 73.0 | 3.4 |
| 0 5 7 | 1.3430 | 70.00 | 2 | 188.9 | 3.4 | 40.6 | 1.0 |

### Limits

As a test, six supercells were drawn from the harmonic phonons' own distribution of displacements, with zero-point motion. This is the rms force that the harmonic constants miss in them, as a share of the whole, at the first of 100, 300 and 600 K where it passes 40%. A large share need not shift an element's mean frequency much.

| T (K) | All atoms of ordering F2-7 | F | Mg | K | Zn | Sn |
| --- | --- | --- | --- | --- | --- | --- |
| 300 | 37% | 36% | 29% | 50% | 33% | 35% |
| 600 | 50% | 50% | 40% | 61% | 43% | 46% |

| T (K) | All atoms of ordering F2-1 | F | Mg | K | Zn | Sn |
| --- | --- | --- | --- | --- | --- | --- |
| 600 | 50% | 49% | 37% | 65% | 42% | 44% |

| T (K) | All atoms of ordering F2-25 | F | Mg | Zn | K | Sn |
| --- | --- | --- | --- | --- | --- | --- |
| 300 | 33% | 32% | 33% | 33% | 41% | 32% |
| 600 | 59% | 59% | 34% | 42% | 77% | 47% |

Texture, absorption, anomalous scattering and diffuse scattering are left out. Each ordering is periodic, so lines that come only from its order would be weaker, broader or absent in a disordered sample. In ordering F2-7 50% of the rms force at 600 K isn't harmonic, so its values at that temperature and above are rough. For K in ordering F2-7 50% of the rms force isn't harmonic at 300 K, so that element's motion is rough from there. In ordering F2-1 50% of the rms force at 600 K isn't harmonic, so its values at that temperature and above are rough. In ordering F2-25 59% of the rms force at 600 K isn't harmonic, so its values at that temperature and above are rough. For K in ordering F2-25 41% of the rms force isn't harmonic at 300 K, so that element's motion is rough from there. No separate long-range electric term is added to the phonons, so the splitting of longitudinal from transverse optical modes is missing at Γ and rough near it.

## Local structure and the atoms' vibrations of polymorph F2

The phonons here are calculated in the learned interatomic potential that was used for the structure search.

Total scattering and X-ray absorption fine structure see distances between atoms, blurred by vibration. Neighbours tend to move together, so the blur is less than their separate motions would give. For two atoms joined by the unit vector d, the mean square relative displacement is σ² = d·U₁·d + d·U₂·d − 2⟨(d·u₁)(d·u₂)⟩, where U is an atom's own mean square displacement and the last term is summed over all the phonons with their phases.

Polymorph F2 is an ensemble of orderings. This covers ordering F2-7 (P1, 60 atoms), ordering F2-1 (P1, 60 atoms) and ordering F2-25 (P1, 60 atoms), which stand for 55%, 29% and 16% of its weight at 300 K, each for itself and for any uncalculated orderings that are assigned to it.

### Ordering F2-7

The phonons are the learned potential's, from a supercell of 480 atoms and a mesh of 8×6×4 wave vectors. Distances are those of its static structure, with no thermal expansion.

#### Near contacts

Each row is a set of contacts that symmetry makes equal, in the first shell of its two elements. Two elements are listed if their shortest distance is within 1.25 times the larger of their nearest-neighbour distances. A shell ends at the widest gap in their distances that begins within 1.35 times the shortest. σ² is in Å². The last column is the share of the two atoms' separate motion at 300 K that their moving together removes.

| Pair | Length (Å) | In the primitive cell | σ² at 20 K | σ² at 100 K | σ² at 200 K | σ² at 300 K | σ² at 450 K | σ² at 600 K | Correlation |
| --- | --- | --- | --- | --- | --- | --- | --- | --- | --- |
| Mg–F | 1.896 | 1 | 0.0032 | 0.0032 | 0.0034 | 0.0040 | 0.0050 | 0.0062 | 78% |
| Mg–F | 1.906 | 1 | 0.0033 | 0.0033 | 0.0036 | 0.0042 | 0.0053 | 0.0066 | 79% |
| Mg–F | 1.951 | 1 | 0.0038 | 0.0039 | 0.0044 | 0.0054 | 0.0071 | 0.0090 | 72% |
| Mg–F | 1.959 | 1 | 0.0036 | 0.0037 | 0.0042 | 0.0051 | 0.0067 | 0.0085 | 65% |
| Mg–F | 1.961 | 1 | 0.0036 | 0.0037 | 0.0042 | 0.0051 | 0.0067 | 0.0084 | 65% |
| Mg–F | 1.961 | 1 | 0.0036 | 0.0037 | 0.0042 | 0.0050 | 0.0066 | 0.0083 | 64% |
| Mg–F | 1.962 | 1 | 0.0035 | 0.0037 | 0.0042 | 0.0051 | 0.0067 | 0.0084 | 70% |
| Mg–F | 1.967 | 1 | 0.0040 | 0.0041 | 0.0047 | 0.0058 | 0.0077 | 0.0098 | 70% |
| Mg–F | 1.973 | 1 | 0.0036 | 0.0038 | 0.0044 | 0.0054 | 0.0071 | 0.0090 | 68% |
| Mg–F | 1.973 | 1 | 0.0037 | 0.0039 | 0.0044 | 0.0054 | 0.0072 | 0.0091 | 68% |
| Mg–F | 1.974 | 1 | 0.0037 | 0.0038 | 0.0044 | 0.0053 | 0.0070 | 0.0089 | 62% |
| Mg–F | 1.981 | 1 | 0.0037 | 0.0039 | 0.0046 | 0.0057 | 0.0075 | 0.0096 | 68% |
| Mg–F | 1.988 | 1 | 0.0038 | 0.0039 | 0.0046 | 0.0056 | 0.0074 | 0.0094 | 59% |
| Mg–F | 1.997 | 1 | 0.0040 | 0.0042 | 0.0049 | 0.0060 | 0.0081 | 0.0103 | 59% |
| Mg–F | 2.000 | 1 | 0.0040 | 0.0041 | 0.0048 | 0.0060 | 0.0080 | 0.0102 | 57% |
| Mg–F | 2.003 | 1 | 0.0040 | 0.0042 | 0.0050 | 0.0063 | 0.0084 | 0.0108 | 60% |
| Mg–F | 2.003 | 1 | 0.0041 | 0.0042 | 0.0049 | 0.0061 | 0.0082 | 0.0105 | 56% |
| Mg–F | 2.003 | 1 | 0.0041 | 0.0042 | 0.0049 | 0.0061 | 0.0082 | 0.0105 | 57% |
| Mg–F | 2.004 | 1 | 0.0041 | 0.0043 | 0.0050 | 0.0062 | 0.0084 | 0.0107 | 58% |
| Mg–F | 2.028 | 1 | 0.0043 | 0.0045 | 0.0055 | 0.0069 | 0.0093 | 0.0120 | 53% |
| Mg–F | 2.029 | 1 | 0.0044 | 0.0046 | 0.0055 | 0.0070 | 0.0095 | 0.0122 | 52% |
| Mg–F | 2.031 | 1 | 0.0044 | 0.0046 | 0.0057 | 0.0072 | 0.0098 | 0.0126 | 55% |
| Mg–F | 2.042 | 1 | 0.0044 | 0.0047 | 0.0059 | 0.0076 | 0.0104 | 0.0134 | 60% |
| Mg–F | 2.054 | 1 | 0.0046 | 0.0050 | 0.0062 | 0.0080 | 0.0110 | 0.0142 | 54% |
| K–F | 2.538 | 1 | 0.0052 | 0.0060 | 0.0085 | 0.0116 | 0.0165 | 0.0217 | 57% |
| K–F | 2.581 | 1 | 0.0065 | 0.0076 | 0.0113 | 0.0157 | 0.0226 | 0.0298 | 60% |
| K–F | 2.597 | 1 | 0.0061 | 0.0077 | 0.0118 | 0.0165 | 0.0239 | 0.0314 | 69% |
| K–F | 2.597 | 1 | 0.0066 | 0.0078 | 0.0116 | 0.0161 | 0.0233 | 0.0307 | 57% |
| K–F | 2.597 | 1 | 0.0067 | 0.0085 | 0.0131 | 0.0184 | 0.0267 | 0.0352 | 75% |
| K–F | 2.615 | 1 | 0.0064 | 0.0076 | 0.0112 | 0.0156 | 0.0226 | 0.0297 | 50% |
| K–F | 2.621 | 1 | 0.0066 | 0.0078 | 0.0115 | 0.0161 | 0.0233 | 0.0306 | 51% |
| K–F | 2.636 | 1 | 0.0069 | 0.0082 | 0.0125 | 0.0174 | 0.0253 | 0.0333 | 48% |
| K–F | 2.637 | 1 | 0.0066 | 0.0079 | 0.0119 | 0.0166 | 0.0241 | 0.0317 | 49% |
| K–F | 2.638 | 1 | 0.0067 | 0.0080 | 0.0120 | 0.0168 | 0.0244 | 0.0321 | 56% |
| K–F | 2.641 | 1 | 0.0067 | 0.0080 | 0.0120 | 0.0168 | 0.0243 | 0.0321 | 55% |
| K–F | 2.645 | 1 | 0.0065 | 0.0081 | 0.0124 | 0.0174 | 0.0253 | 0.0333 | 44% |
| K–F | 2.653 | 1 | 0.0063 | 0.0075 | 0.0112 | 0.0156 | 0.0226 | 0.0297 | 46% |
| K–F | 2.661 | 1 | 0.0069 | 0.0092 | 0.0145 | 0.0205 | 0.0298 | 0.0394 | 48% |
| K–F | 2.663 | 1 | 0.0068 | 0.0081 | 0.0123 | 0.0172 | 0.0250 | 0.0329 | 42% |
| K–F | 2.664 | 1 | 0.0072 | 0.0094 | 0.0147 | 0.0209 | 0.0305 | 0.0402 | 45% |
| K–F | 2.668 | 1 | 0.0064 | 0.0077 | 0.0115 | 0.0161 | 0.0232 | 0.0306 | 46% |
| K–F | 2.680 | 1 | 0.0072 | 0.0093 | 0.0148 | 0.0210 | 0.0307 | 0.0405 | 44% |
| K–F | 2.680 | 1 | 0.0067 | 0.0081 | 0.0121 | 0.0170 | 0.0246 | 0.0324 | 40% |
| K–F | 2.689 | 1 | 0.0071 | 0.0088 | 0.0136 | 0.0191 | 0.0278 | 0.0367 | 44% |
| K–F | 2.690 | 1 | 0.0071 | 0.0092 | 0.0144 | 0.0204 | 0.0298 | 0.0393 | 38% |
| K–F | 2.698 | 1 | 0.0069 | 0.0083 | 0.0126 | 0.0177 | 0.0257 | 0.0338 | 39% |
| K–F | 2.701 | 1 | 0.0077 | 0.0100 | 0.0159 | 0.0226 | 0.0330 | 0.0436 | 42% |
| K–F | 2.705 | 1 | 0.0072 | 0.0089 | 0.0137 | 0.0193 | 0.0282 | 0.0371 | 39% |
| K–F | 2.708 | 1 | 0.0076 | 0.0099 | 0.0158 | 0.0224 | 0.0328 | 0.0433 | 34% |
| K–F | 2.710 | 1 | 0.0069 | 0.0085 | 0.0129 | 0.0182 | 0.0264 | 0.0348 | 37% |
| K–F | 2.714 | 1 | 0.0071 | 0.0089 | 0.0138 | 0.0194 | 0.0283 | 0.0373 | 34% |
| K–F | 2.720 | 1 | 0.0079 | 0.0103 | 0.0165 | 0.0235 | 0.0343 | 0.0454 | 33% |
| K–F | 2.725 | 1 | 0.0073 | 0.0091 | 0.0140 | 0.0198 | 0.0289 | 0.0381 | 34% |
| K–F | 2.734 | 1 | 0.0075 | 0.0093 | 0.0145 | 0.0206 | 0.0300 | 0.0396 | 34% |
| K–F | 2.736 | 1 | 0.0072 | 0.0089 | 0.0138 | 0.0194 | 0.0282 | 0.0372 | 32% |
| K–F | 2.736 | 1 | 0.0073 | 0.0090 | 0.0139 | 0.0197 | 0.0286 | 0.0378 | 33% |
| K–F | 2.737 | 1 | 0.0076 | 0.0095 | 0.0149 | 0.0210 | 0.0307 | 0.0405 | 35% |
| K–F | 2.741 | 1 | 0.0078 | 0.0099 | 0.0156 | 0.0221 | 0.0324 | 0.0427 | 33% |
| K–F | 2.744 | 1 | 0.0075 | 0.0120 | 0.0206 | 0.0298 | 0.0438 | 0.0581 | 39% |
| K–F | 2.745 | 1 | 0.0080 | 0.0107 | 0.0173 | 0.0246 | 0.0361 | 0.0477 | 30% |
| K–F | 2.754 | 1 | 0.0082 | 0.0109 | 0.0176 | 0.0252 | 0.0369 | 0.0488 | 36% |
| K–F | 2.758 | 1 | 0.0078 | 0.0099 | 0.0156 | 0.0222 | 0.0325 | 0.0429 | 27% |
| K–F | 2.764 | 1 | 0.0076 | 0.0097 | 0.0153 | 0.0216 | 0.0316 | 0.0417 | 32% |
| K–F | 2.765 | 1 | 0.0078 | 0.0099 | 0.0157 | 0.0223 | 0.0325 | 0.0430 | 31% |
| K–F | 2.767 | 1 | 0.0085 | 0.0115 | 0.0188 | 0.0269 | 0.0395 | 0.0523 | 25% |
| K–F | 2.770 | 1 | 0.0078 | 0.0101 | 0.0161 | 0.0229 | 0.0335 | 0.0443 | 30% |
| K–F | 2.772 | 1 | 0.0079 | 0.0102 | 0.0162 | 0.0231 | 0.0338 | 0.0446 | 31% |
| K–F | 2.774 | 1 | 0.0077 | 0.0097 | 0.0153 | 0.0217 | 0.0317 | 0.0418 | 31% |
| K–F | 2.775 | 1 | 0.0079 | 0.0103 | 0.0164 | 0.0234 | 0.0343 | 0.0453 | 27% |
| K–F | 2.780 | 1 | 0.0080 | 0.0109 | 0.0176 | 0.0252 | 0.0369 | 0.0489 | 19% |
| K–F | 2.782 | 1 | 0.0080 | 0.0104 | 0.0167 | 0.0238 | 0.0349 | 0.0461 | 26% |
| K–F | 2.785 | 1 | 0.0080 | 0.0103 | 0.0164 | 0.0234 | 0.0342 | 0.0452 | 28% |
| K–F | 2.792 | 1 | 0.0080 | 0.0105 | 0.0169 | 0.0241 | 0.0353 | 0.0466 | 27% |
| K–F | 2.792 | 1 | 0.0092 | 0.0142 | 0.0242 | 0.0351 | 0.0518 | 0.0687 | 27% |
| K–F | 2.794 | 1 | 0.0080 | 0.0104 | 0.0167 | 0.0237 | 0.0347 | 0.0459 | 25% |
| K–F | 2.801 | 1 | 0.0083 | 0.0114 | 0.0186 | 0.0266 | 0.0390 | 0.0516 | 29% |
| K–F | 2.803 | 1 | 0.0091 | 0.0130 | 0.0219 | 0.0315 | 0.0464 | 0.0615 | 26% |
| K–F | 2.803 | 1 | 0.0079 | 0.0101 | 0.0160 | 0.0228 | 0.0333 | 0.0440 | 31% |
| K–F | 2.803 | 1 | 0.0079 | 0.0108 | 0.0175 | 0.0250 | 0.0367 | 0.0485 | 18% |
| K–F | 2.805 | 1 | 0.0083 | 0.0115 | 0.0188 | 0.0270 | 0.0396 | 0.0524 | 19% |
| K–F | 2.807 | 1 | 0.0083 | 0.0115 | 0.0188 | 0.0269 | 0.0395 | 0.0523 | 30% |
| K–F | 2.812 | 1 | 0.0091 | 0.0124 | 0.0205 | 0.0295 | 0.0434 | 0.0575 | 25% |
| K–F | 2.813 | 1 | 0.0084 | 0.0113 | 0.0184 | 0.0263 | 0.0387 | 0.0511 | 21% |
| K–F | 2.815 | 1 | 0.0091 | 0.0125 | 0.0208 | 0.0300 | 0.0441 | 0.0584 | 21% |
| K–F | 2.817 | 1 | 0.0091 | 0.0126 | 0.0209 | 0.0301 | 0.0443 | 0.0587 | 22% |
| K–F | 2.828 | 1 | 0.0079 | 0.0108 | 0.0176 | 0.0251 | 0.0368 | 0.0486 | 19% |
| K–F | 2.829 | 1 | 0.0085 | 0.0115 | 0.0188 | 0.0270 | 0.0396 | 0.0524 | 22% |
| K–F | 2.832 | 1 | 0.0085 | 0.0114 | 0.0187 | 0.0268 | 0.0393 | 0.0521 | 17% |
| K–F | 2.833 | 1 | 0.0090 | 0.0124 | 0.0207 | 0.0297 | 0.0437 | 0.0579 | 25% |
| K–F | 2.833 | 1 | 0.0081 | 0.0105 | 0.0170 | 0.0242 | 0.0354 | 0.0468 | 23% |
| K–F | 2.842 | 1 | 0.0082 | 0.0108 | 0.0175 | 0.0250 | 0.0367 | 0.0485 | 23% |
| K–F | 2.843 | 1 | 0.0093 | 0.0132 | 0.0221 | 0.0318 | 0.0469 | 0.0621 | 18% |
| K–F | 2.845 | 1 | 0.0082 | 0.0108 | 0.0174 | 0.0249 | 0.0365 | 0.0482 | 22% |
| K–F | 2.848 | 1 | 0.0084 | 0.0116 | 0.0191 | 0.0274 | 0.0402 | 0.0532 | 17% |
| K–F | 2.854 | 1 | 0.0083 | 0.0110 | 0.0179 | 0.0256 | 0.0376 | 0.0497 | 21% |
| K–F | 2.855 | 1 | 0.0079 | 0.0103 | 0.0166 | 0.0236 | 0.0345 | 0.0456 | 21% |
| K–F | 2.858 | 1 | 0.0097 | 0.0145 | 0.0248 | 0.0360 | 0.0531 | 0.0704 | 17% |
| K–F | 2.860 | 1 | 0.0087 | 0.0118 | 0.0194 | 0.0279 | 0.0410 | 0.0543 | 19% |
| K–F | 2.862 | 1 | 0.0085 | 0.0114 | 0.0187 | 0.0268 | 0.0394 | 0.0521 | 15% |
| K–F | 2.864 | 1 | 0.0084 | 0.0113 | 0.0184 | 0.0263 | 0.0386 | 0.0511 | 23% |
| K–F | 2.868 | 1 | 0.0119 | 0.0219 | 0.0395 | 0.0579 | 0.0860 | 0.1143 | 22% |
| K–F | 2.873 | 1 | 0.0094 | 0.0134 | 0.0225 | 0.0324 | 0.0478 | 0.0633 | 22% |
| K–F | 2.874 | 1 | 0.0095 | 0.0136 | 0.0228 | 0.0330 | 0.0486 | 0.0644 | 14% |
| K–F | 2.876 | 1 | 0.0098 | 0.0146 | 0.0248 | 0.0360 | 0.0531 | 0.0704 | 14% |
| K–F | 2.876 | 1 | 0.0084 | 0.0116 | 0.0192 | 0.0275 | 0.0404 | 0.0534 | 16% |
| K–F | 2.880 | 1 | 0.0094 | 0.0133 | 0.0223 | 0.0322 | 0.0475 | 0.0629 | 13% |
| K–F | 2.882 | 1 | 0.0096 | 0.0137 | 0.0232 | 0.0335 | 0.0493 | 0.0654 | 13% |
| K–F | 2.890 | 1 | 0.0090 | 0.0126 | 0.0210 | 0.0302 | 0.0444 | 0.0588 | 19% |
| K–F | 2.891 | 1 | 0.0085 | 0.0119 | 0.0196 | 0.0281 | 0.0413 | 0.0547 | 19% |
| K–F | 2.895 | 1 | 0.0101 | 0.0159 | 0.0277 | 0.0402 | 0.0594 | 0.0789 | 11% |
| K–F | 2.896 | 1 | 0.0095 | 0.0137 | 0.0230 | 0.0333 | 0.0491 | 0.0650 | 9% |
| K–F | 2.896 | 1 | 0.0086 | 0.0120 | 0.0198 | 0.0284 | 0.0418 | 0.0553 | 8% |
| K–F | 2.897 | 1 | 0.0084 | 0.0116 | 0.0191 | 0.0274 | 0.0402 | 0.0533 | 9% |
| K–F | 2.898 | 1 | 0.0101 | 0.0155 | 0.0267 | 0.0387 | 0.0572 | 0.0759 | 9% |
| K–F | 2.898 | 1 | 0.0089 | 0.0126 | 0.0209 | 0.0301 | 0.0443 | 0.0587 | 16% |
| K–F | 2.899 | 1 | 0.0090 | 0.0128 | 0.0214 | 0.0308 | 0.0453 | 0.0600 | 16% |
| K–F | 2.899 | 1 | 0.0092 | 0.0138 | 0.0235 | 0.0340 | 0.0501 | 0.0664 | 14% |
| K–F | 2.900 | 1 | 0.0087 | 0.0119 | 0.0196 | 0.0281 | 0.0413 | 0.0547 | 10% |
| K–F | 2.907 | 1 | 0.0103 | 0.0163 | 0.0284 | 0.0413 | 0.0610 | 0.0810 | 9% |
| K–F | 2.907 | 1 | 0.0087 | 0.0119 | 0.0196 | 0.0281 | 0.0413 | 0.0546 | 18% |
| K–F | 2.911 | 1 | 0.0101 | 0.0156 | 0.0270 | 0.0392 | 0.0579 | 0.0768 | 14% |
| K–F | 2.912 | 1 | 0.0102 | 0.0154 | 0.0266 | 0.0386 | 0.0570 | 0.0755 | 9% |
| K–F | 2.912 | 1 | 0.0098 | 0.0147 | 0.0252 | 0.0366 | 0.0540 | 0.0716 | 15% |
| K–F | 2.912 | 1 | 0.0082 | 0.0109 | 0.0178 | 0.0254 | 0.0372 | 0.0492 | 17% |
| K–F | 2.917 | 1 | 0.0110 | 0.0180 | 0.0316 | 0.0461 | 0.0682 | 0.0906 | 10% |
| K–F | 2.924 | 1 | 0.0130 | 0.0252 | 0.0460 | 0.0677 | 0.1007 | 0.1338 | 11% |
| K–F | 2.925 | 1 | 0.0096 | 0.0144 | 0.0245 | 0.0355 | 0.0524 | 0.0694 | 14% |
| K–F | 2.927 | 1 | 0.0090 | 0.0128 | 0.0215 | 0.0310 | 0.0456 | 0.0604 | 14% |
| K–F | 2.928 | 1 | 0.0088 | 0.0121 | 0.0200 | 0.0287 | 0.0423 | 0.0559 | 16% |
| K–F | 2.929 | 1 | 0.0114 | 0.0191 | 0.0339 | 0.0496 | 0.0735 | 0.0976 | 15% |
| K–F | 2.933 | 1 | 0.0085 | 0.0117 | 0.0193 | 0.0278 | 0.0408 | 0.0540 | 13% |
| K–F | 2.934 | 1 | 0.0103 | 0.0158 | 0.0274 | 0.0398 | 0.0588 | 0.0780 | 5% |
| K–F | 2.935 | 1 | 0.0088 | 0.0123 | 0.0205 | 0.0294 | 0.0433 | 0.0573 | 8% |
| K–F | 2.940 | 1 | 0.0087 | 0.0124 | 0.0207 | 0.0298 | 0.0438 | 0.0580 | 6% |
| K–F | 2.940 | 1 | 0.0090 | 0.0129 | 0.0217 | 0.0313 | 0.0461 | 0.0610 | 13% |
| K–F | 2.950 | 1 | 0.0120 | 0.0210 | 0.0377 | 0.0552 | 0.0820 | 0.1089 | −1% |
| K–F | 2.962 | 1 | 0.0086 | 0.0124 | 0.0206 | 0.0297 | 0.0437 | 0.0578 | 10% |
| K–F | 2.977 | 1 | 0.0092 | 0.0134 | 0.0227 | 0.0328 | 0.0483 | 0.0640 | 4% |
| K–F | 2.988 | 1 | 0.0103 | 0.0163 | 0.0283 | 0.0411 | 0.0608 | 0.0807 | 8% |
| K–F | 2.989 | 1 | 0.0110 | 0.0184 | 0.0324 | 0.0474 | 0.0702 | 0.0932 | 10% |
| K–F | 3.020 | 1 | 0.0088 | 0.0129 | 0.0216 | 0.0311 | 0.0458 | 0.0607 | 3% |
| K–F | 3.022 | 1 | 0.0092 | 0.0137 | 0.0232 | 0.0336 | 0.0495 | 0.0656 | −2% |
| K–F | 3.073 | 1 | 0.0128 | 0.0240 | 0.0437 | 0.0642 | 0.0955 | 0.1269 | −5% |
| K–F | 3.082 | 1 | 0.0114 | 0.0195 | 0.0347 | 0.0508 | 0.0753 | 0.1001 | −2% |
| K–F | 3.113 | 1 | 0.0120 | 0.0213 | 0.0384 | 0.0563 | 0.0835 | 0.1110 | −1% |
| K–F | 3.212 | 1 | 0.0174 | 0.0404 | 0.0763 | 0.1132 | 0.1689 | 0.2248 | −25% |
| K–F | 3.242 | 1 | 0.0095 | 0.0149 | 0.0256 | 0.0372 | 0.0549 | 0.0728 | −4% |
| Zn–F | 1.941 | 1 | 0.0028 | 0.0029 | 0.0033 | 0.0040 | 0.0053 | 0.0067 | 80% |
| Zn–F | 1.991 | 1 | 0.0030 | 0.0032 | 0.0039 | 0.0048 | 0.0066 | 0.0084 | 66% |
| Zn–F | 1.994 | 1 | 0.0035 | 0.0036 | 0.0045 | 0.0057 | 0.0078 | 0.0101 | 77% |
| Zn–F | 1.999 | 1 | 0.0030 | 0.0032 | 0.0039 | 0.0049 | 0.0067 | 0.0086 | 70% |
| Zn–F | 2.005 | 1 | 0.0030 | 0.0032 | 0.0039 | 0.0049 | 0.0067 | 0.0086 | 63% |
| Zn–F | 2.013 | 1 | 0.0036 | 0.0038 | 0.0047 | 0.0061 | 0.0084 | 0.0108 | 68% |
| Zn–F | 2.015 | 1 | 0.0032 | 0.0034 | 0.0042 | 0.0054 | 0.0074 | 0.0095 | 61% |
| Zn–F | 2.020 | 1 | 0.0032 | 0.0035 | 0.0045 | 0.0058 | 0.0080 | 0.0103 | 67% |
| Zn–F | 2.024 | 1 | 0.0033 | 0.0035 | 0.0044 | 0.0057 | 0.0078 | 0.0101 | 59% |
| Zn–F | 2.026 | 1 | 0.0033 | 0.0036 | 0.0045 | 0.0057 | 0.0079 | 0.0102 | 58% |
| Zn–F | 2.039 | 1 | 0.0035 | 0.0038 | 0.0048 | 0.0062 | 0.0085 | 0.0110 | 58% |
| Zn–F | 2.045 | 1 | 0.0035 | 0.0037 | 0.0048 | 0.0062 | 0.0086 | 0.0111 | 58% |
| Zn–F | 2.047 | 1 | 0.0034 | 0.0037 | 0.0047 | 0.0061 | 0.0085 | 0.0109 | 56% |
| Zn–F | 2.048 | 1 | 0.0034 | 0.0037 | 0.0048 | 0.0062 | 0.0086 | 0.0111 | 58% |
| Zn–F | 2.050 | 1 | 0.0035 | 0.0037 | 0.0048 | 0.0062 | 0.0086 | 0.0111 | 55% |
| Zn–F | 2.067 | 1 | 0.0036 | 0.0040 | 0.0052 | 0.0068 | 0.0095 | 0.0123 | 54% |
| Zn–F | 2.105 | 1 | 0.0039 | 0.0045 | 0.0062 | 0.0083 | 0.0118 | 0.0154 | 52% |
| Zn–F | 2.253 | 1 | 0.0056 | 0.0084 | 0.0137 | 0.0195 | 0.0285 | 0.0376 | 18% |
| Sn–F | 1.997 | 1 | 0.0021 | 0.0021 | 0.0023 | 0.0027 | 0.0034 | 0.0043 | 91% |
| Sn–F | 2.000 | 1 | 0.0021 | 0.0022 | 0.0024 | 0.0027 | 0.0035 | 0.0044 | 91% |
| Sn–F | 2.041 | 1 | 0.0023 | 0.0024 | 0.0027 | 0.0032 | 0.0042 | 0.0052 | 84% |
| Sn–F | 2.053 | 1 | 0.0024 | 0.0025 | 0.0029 | 0.0035 | 0.0046 | 0.0058 | 77% |
| Sn–F | 2.063 | 1 | 0.0026 | 0.0027 | 0.0032 | 0.0039 | 0.0053 | 0.0067 | 84% |
| Sn–F | 2.063 | 1 | 0.0026 | 0.0027 | 0.0031 | 0.0037 | 0.0050 | 0.0063 | 88% |
| Sn–F | 2.072 | 1 | 0.0026 | 0.0027 | 0.0032 | 0.0039 | 0.0052 | 0.0067 | 87% |
| Sn–F | 2.074 | 1 | 0.0025 | 0.0026 | 0.0030 | 0.0037 | 0.0050 | 0.0063 | 77% |
| Sn–F | 2.104 | 1 | 0.0030 | 0.0032 | 0.0040 | 0.0051 | 0.0070 | 0.0090 | 76% |
| Sn–F | 2.133 | 1 | 0.0030 | 0.0032 | 0.0039 | 0.0049 | 0.0067 | 0.0087 | 83% |
| Sn–F | 2.157 | 1 | 0.0032 | 0.0034 | 0.0044 | 0.0057 | 0.0079 | 0.0102 | 78% |
| Sn–F | 2.160 | 1 | 0.0028 | 0.0031 | 0.0039 | 0.0050 | 0.0069 | 0.0089 | 69% |
| Sn–F | 2.172 | 1 | 0.0034 | 0.0038 | 0.0050 | 0.0066 | 0.0092 | 0.0119 | 74% |
| Sn–F | 2.183 | 1 | 0.0030 | 0.0033 | 0.0043 | 0.0055 | 0.0077 | 0.0099 | 65% |
| Sn–F | 2.193 | 1 | 0.0036 | 0.0041 | 0.0055 | 0.0074 | 0.0104 | 0.0136 | 71% |
| Sn–F | 2.193 | 1 | 0.0033 | 0.0036 | 0.0048 | 0.0064 | 0.0089 | 0.0116 | 65% |
| Sn–F | 2.199 | 1 | 0.0036 | 0.0041 | 0.0055 | 0.0073 | 0.0104 | 0.0135 | 73% |
| Sn–F | 2.209 | 1 | 0.0037 | 0.0042 | 0.0056 | 0.0075 | 0.0106 | 0.0139 | 73% |
| Sn–F | 2.267 | 1 | 0.0037 | 0.0043 | 0.0061 | 0.0082 | 0.0117 | 0.0153 | 62% |
| Sn–F | 2.494 | 1 | 0.0049 | 0.0074 | 0.0119 | 0.0170 | 0.0248 | 0.0327 | 33% |
| Sn–F | 2.545 | 1 | 0.0051 | 0.0079 | 0.0130 | 0.0185 | 0.0271 | 0.0358 | 34% |
| Sn–F | 2.565 | 1 | 0.0050 | 0.0079 | 0.0130 | 0.0186 | 0.0273 | 0.0360 | 26% |
| Sn–F | 2.626 | 1 | 0.0054 | 0.0087 | 0.0146 | 0.0210 | 0.0308 | 0.0408 | 20% |

Where a shell is narrow, a measurement sees its thermal σ² and the static variance of its lengths added together. By kind, and split at any gap of over 0.2 Å, these are:

| Pair | Contacts in the primitive cell | Mean length (Å) | Static variance (Å²) | Thermal σ² at 20 K (Å²) | At 300 K | Range of lengths (Å) | Range of σ² at 300 K |
| --- | --- | --- | --- | --- | --- | --- | --- |
| Mg–F | 24 | 1.985 | 0.0014 | 0.0039 | 0.0058 | 1.896 to 2.054 | 0.0040 to 0.0080 |
| K–F | 123 | 2.821 | 0.0157 | 0.0085 | 0.0289 | 2.538 to 3.242 | 0.0116 to 0.1132 |
| Zn–F | 18 | 2.038 | 0.0039 | 0.0035 | 0.0066 | 1.941 to 2.253 | 0.0040 to 0.0195 |
| Sn–F from 2.00 Å | 19 | 2.123 | 0.0057 | 0.0029 | 0.0051 | 1.997 to 2.267 | 0.0027 to 0.0082 |
| Sn–F from 2.49 Å | 4 | 2.557 | 0.0022 | 0.0051 | 0.0188 | 2.494 to 2.626 | 0.0170 to 0.0210 |

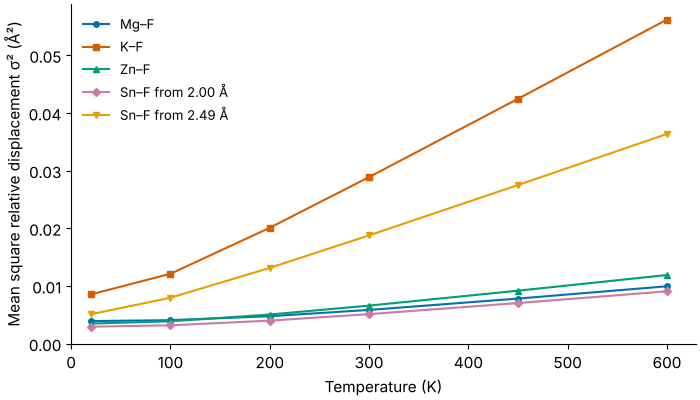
The mean σ² of each kind of near contact in ordering F2-7. A stiff bond has a small value that rises slowly.

#### Pair distribution

Every pair within 13.5 Å adds a Gaussian of variance σ² at its distance. With ρᵢⱼ(r) the pairs of two elements per Å and per atom, each counted from both of its atoms, ρ the atoms per Å³ and w an element's weight, G(r) = Σ wᵢ·wⱼ·ρᵢⱼ(r)/(⟨w⟩²·r) − 4πr·ρ. Here ρ = 1/15.211. For X-rays w is taken as the atomic number, and for neutrons it is the natural element's scattering length in pymatgen's table. At 300 K, in 1/Å²:

| r (Å) | X-rays | neutrons |
| --- | --- | --- |
| 1.20 | −0.99 | −0.99 |
| 1.30 | −1.07 | −1.07 |
| 1.40 | −1.16 | −1.16 |
| 1.50 | −1.24 | −1.24 |
| 1.60 | −1.32 | −1.32 |
| 1.70 | −1.40 | −1.40 |
| 1.80 | −1.37 | −1.26 |
| 1.90 | −0.37 | 0.42 |
| 2.00 | 2.00 | 2.81 |
| 2.10 | 1.52 | 1.38 |
| 2.20 | −0.16 | −0.54 |
| 2.30 | −1.25 | −1.40 |
| 2.40 | −1.47 | −1.46 |
| 2.50 | −0.99 | −0.74 |
| 2.60 | −0.16 | 0.76 |
| 2.70 | 0.66 | 2.84 |
| 2.80 | 0.96 | 4.12 |
| 2.90 | 0.32 | 3.04 |
| 3.00 | −0.76 | 0.74 |
| 3.10 | −1.58 | −0.92 |
| 3.20 | −1.76 | −1.61 |
| 3.30 | −0.98 | −1.55 |
| 3.40 | 0.34 | −1.13 |
| 3.50 | 0.82 | −1.05 |
| 3.60 | 0.44 | −1.36 |
| 3.70 | 0.47 | −1.50 |
| 3.80 | 0.94 | −1.22 |
| 3.90 | 1.33 | −0.58 |
| 4.00 | 1.62 | −0.09 |
| 4.10 | 1.14 | −0.37 |
| 4.20 | 0.34 | −0.69 |
| 4.30 | 0.15 | −0.21 |
| 4.40 | 0.42 | 0.80 |
| 4.50 | 0.70 | 1.57 |
| 4.60 | 0.66 | 1.75 |
| 4.70 | 0.56 | 1.93 |
| 4.80 | 0.62 | 2.39 |
| 4.90 | 0.50 | 2.48 |
| 5.00 | −0.21 | 1.58 |
| 5.10 | −1.31 | 0.03 |
| 5.20 | −2.17 | −1.32 |
| 5.30 | −2.47 | −1.94 |
| 5.40 | −2.28 | −1.88 |
| 5.50 | −1.68 | −1.32 |
| 5.60 | −0.77 | −0.57 |
| 5.70 | −0.19 | −0.18 |
| 5.80 | −0.20 | −0.20 |
| 5.90 | 0.02 | 0.02 |
| 6.00 | 0.51 | 0.50 |
| 6.10 | 0.65 | 0.72 |
| 6.20 | 0.52 | 0.69 |
| 6.30 | 0.45 | 0.68 |
| 6.40 | 0.47 | 0.42 |
| 6.50 | 0.70 | −0.14 |
| 6.60 | 1.06 | −0.67 |
| 6.70 | 1.10 | −1.03 |
| 6.80 | 0.73 | −1.29 |
| 6.90 | 0.53 | −1.34 |
| 7.00 | 0.76 | −1.04 |
| 7.10 | 1.02 | −0.33 |
| 7.20 | 1.07 | 0.76 |
| 7.30 | 1.01 | 1.75 |
| 7.40 | 0.76 | 2.28 |
| 7.50 | 0.24 | 2.16 |
| 7.60 | −0.62 | 1.24 |
| 7.70 | −1.65 | −0.21 |
| 7.80 | −2.39 | −1.50 |
| 7.90 | −2.47 | −2.08 |
| 8.00 | −1.90 | −1.89 |

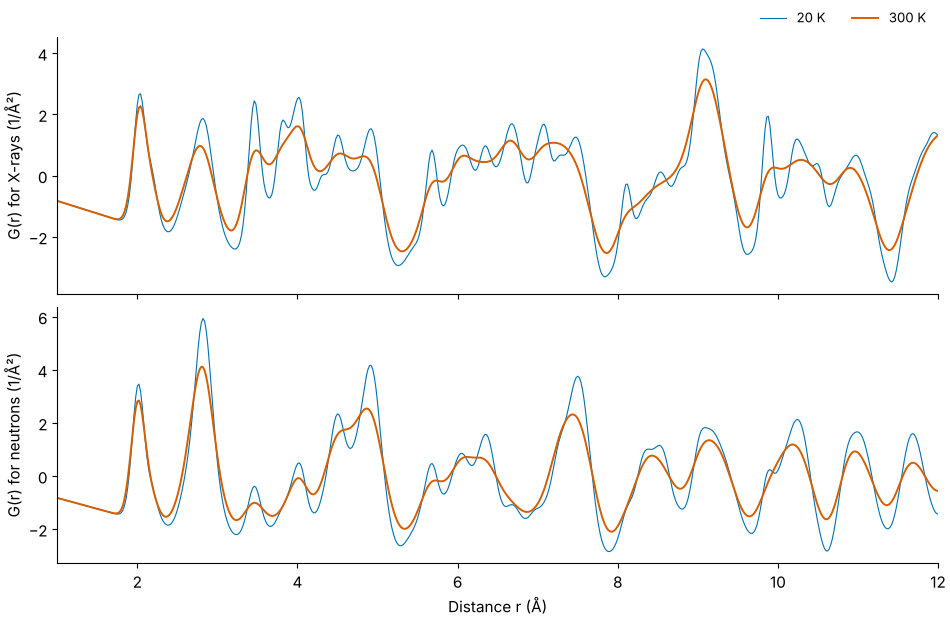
The reduced pair distribution function of ordering F2-7 at 20 and 300 K, weighted for X-rays and for neutrons. The peaks' widths come from harmonic vibration alone, with no instrument's blur.

#### Kinetic energies and isotopes

An atom's kinetic energy K is half of its share of every mode's energy, and its mean force constant is its mass times its mean square angular frequency. K exceeds the classical 3kT/2 by an amount that, when hot, goes as the force constant over the mass, so among one element's sites the stiffest draws the heavy isotopes most. Modes too soft to count elsewhere are given their classical energy here. For a nominal isotope one unit heavier than the element's mean mass m, whether or not it has one, ln β = (K/kT − 3/2)/(m + 1), to first order in the mass. For the first site below at 300 K that is (43.065/25.852 − 1.5)/(19.00 + 1) = 8.29×10⁻³. Between two phases at equilibrium the difference of their 1000 ln β is the vibrational part of the fractionation, per thousand. In the heaviest elements the nucleus's size matters more.

| Element | Atoms | Nearest neighbour (Å) | K at 20 K (meV) | K at 300 K | K at 600 K | Force constant (N/m) | 1000 ln β at 300 K | At 600 K |
| --- | --- | --- | --- | --- | --- | --- | --- | --- |
| F | 1 | 2.172 | 19.846 | 43.065 | 79.772 | 68 | 8.29 | 2.14 |
| F | 1 | 1.896 | 24.332 | 44.677 | 80.632 | 94 | 11.41 | 2.97 |
| F | 1 | 1.994 | 20.152 | 42.939 | 79.700 | 65 | 8.05 | 2.07 |
| F | 1 | 2.133 | 21.962 | 43.743 | 80.122 | 78 | 9.60 | 2.48 |
| F | 1 | 1.959 | 23.613 | 44.676 | 80.635 | 94 | 11.41 | 2.98 |
| F | 1 | 2.054 | 25.714 | 45.381 | 80.998 | 105 | 12.77 | 3.33 |
| F | 1 | 2.039 | 22.080 | 43.850 | 80.188 | 80 | 9.81 | 2.55 |
| F | 1 | 2.072 | 21.757 | 43.733 | 80.123 | 78 | 9.58 | 2.48 |
| F | 1 | 1.997 | 22.767 | 45.041 | 80.871 | 102 | 12.11 | 3.21 |
| F | 1 | 1.962 | 26.124 | 45.601 | 81.129 | 109 | 13.20 | 3.46 |
| F | 1 | 2.013 | 19.789 | 42.782 | 79.618 | 63 | 7.75 | 1.99 |
| F | 1 | 2.041 | 24.535 | 45.322 | 80.997 | 106 | 12.66 | 3.33 |
| F | 1 | 1.974 | 26.057 | 45.416 | 81.016 | 106 | 12.84 | 3.35 |
| F | 1 | 1.967 | 22.343 | 43.625 | 80.054 | 76 | 9.38 | 2.42 |
| F | 1 | 1.906 | 24.151 | 44.631 | 80.604 | 93 | 11.32 | 2.95 |
| F | 1 | 2.003 | 24.326 | 44.589 | 80.572 | 92 | 11.24 | 2.92 |
| F | 1 | 2.026 | 24.045 | 44.454 | 80.499 | 90 | 10.98 | 2.85 |
| F | 1 | 2.063 | 23.079 | 44.520 | 80.544 | 91 | 11.11 | 2.89 |
| F | 1 | 1.991 | 24.919 | 44.903 | 80.742 | 97 | 11.85 | 3.08 |
| F | 1 | 1.961 | 24.496 | 45.019 | 80.817 | 100 | 12.07 | 3.15 |
| F | 1 | 2.003 | 24.351 | 44.595 | 80.575 | 92 | 11.25 | 2.92 |
| F | 1 | 1.951 | 20.654 | 43.174 | 79.827 | 69 | 8.50 | 2.20 |
| F | 1 | 1.973 | 25.218 | 45.239 | 80.937 | 104 | 12.50 | 3.27 |
| F | 1 | 2.000 | 24.756 | 44.834 | 80.706 | 96 | 11.71 | 3.05 |
| F | 1 | 1.961 | 24.895 | 44.995 | 80.799 | 99 | 12.03 | 3.14 |
| F | 1 | 1.973 | 25.073 | 45.045 | 80.825 | 100 | 12.12 | 3.16 |
| F | 1 | 2.104 | 23.791 | 44.209 | 80.361 | 85 | 10.51 | 2.71 |
| F | 1 | 1.997 | 24.122 | 44.506 | 80.528 | 91 | 11.08 | 2.87 |
| F | 1 | 2.199 | 22.721 | 44.043 | 80.274 | 83 | 10.18 | 2.63 |
| F | 1 | 1.988 | 25.365 | 45.193 | 80.904 | 102 | 12.41 | 3.24 |
| F | 1 | 2.000 | 21.726 | 44.595 | 80.629 | 94 | 11.25 | 2.97 |
| F | 1 | 2.024 | 24.442 | 44.615 | 80.584 | 92 | 11.29 | 2.93 |
| F | 1 | 2.004 | 24.705 | 44.645 | 80.596 | 93 | 11.35 | 2.94 |
| F | 1 | 2.063 | 21.471 | 43.833 | 80.181 | 80 | 9.78 | 2.54 |
| F | 1 | 1.941 | 23.257 | 44.144 | 80.336 | 85 | 10.38 | 2.69 |
| F | 1 | 2.053 | 25.721 | 45.520 | 81.080 | 108 | 13.04 | 3.41 |
| Mg | 1 | 1.906 | 33.692 | 49.000 | 82.936 | 211 | 15.63 | 4.11 |
| Mg | 1 | 1.951 | 33.122 | 48.569 | 82.692 | 201 | 14.97 | 3.93 |
| Mg | 1 | 1.967 | 33.154 | 48.536 | 82.668 | 200 | 14.92 | 3.91 |
| Mg | 1 | 1.896 | 32.570 | 48.414 | 82.623 | 199 | 14.73 | 3.87 |
| K | 1 | 2.765 | 12.677 | 40.264 | 78.306 | 47 | 1.43 | 0.36 |
| K | 1 | 2.705 | 11.595 | 40.049 | 78.197 | 40 | 1.23 | 0.31 |
| K | 1 | 2.661 | 13.546 | 40.492 | 78.422 | 54 | 1.65 | 0.42 |
| K | 1 | 2.680 | 11.415 | 40.008 | 78.177 | 39 | 1.19 | 0.30 |
| K | 1 | 2.653 | 12.821 | 40.314 | 78.332 | 48 | 1.48 | 0.37 |
| K | 1 | 2.581 | 12.309 | 40.227 | 78.288 | 46 | 1.40 | 0.35 |
| K | 1 | 2.741 | 12.185 | 40.163 | 78.255 | 44 | 1.34 | 0.34 |
| K | 1 | 2.597 | 12.725 | 40.319 | 78.334 | 48 | 1.49 | 0.38 |
| K | 1 | 2.538 | 12.402 | 40.326 | 78.338 | 49 | 1.49 | 0.38 |
| K | 1 | 2.680 | 13.361 | 40.453 | 78.403 | 53 | 1.62 | 0.41 |
| K | 1 | 2.615 | 11.913 | 40.203 | 78.276 | 45 | 1.38 | 0.35 |
| K | 1 | 2.698 | 13.232 | 40.417 | 78.385 | 52 | 1.58 | 0.40 |
| Zn | 1 | 1.999 | 18.820 | 42.314 | 79.369 | 190 | 2.06 | 0.53 |
| Zn | 1 | 1.991 | 18.005 | 42.145 | 79.284 | 181 | 1.96 | 0.50 |
| Zn | 1 | 1.941 | 18.148 | 42.209 | 79.319 | 185 | 2.00 | 0.51 |
| Sn | 1 | 1.997 | 12.373 | 41.008 | 78.718 | 222 | 0.72 | 0.19 |
| Sn | 1 | 2.104 | 13.431 | 40.903 | 78.645 | 207 | 0.69 | 0.18 |
| Sn | 1 | 2.000 | 12.018 | 40.856 | 78.635 | 206 | 0.67 | 0.17 |
| Sn | 1 | 2.053 | 13.327 | 41.074 | 78.740 | 225 | 0.74 | 0.19 |
| Sn | 1 | 2.072 | 12.979 | 40.936 | 78.667 | 211 | 0.70 | 0.18 |

### Ordering F2-1

The phonons are the learned potential's, from a supercell of 480 atoms and a mesh of 8×6×4 wave vectors. Distances are those of its static structure, with no thermal expansion.

#### Near contacts

Each row is a set of contacts that symmetry makes equal, in the first shell of its two elements. Two elements are listed if their shortest distance is within 1.25 times the larger of their nearest-neighbour distances. A shell ends at the widest gap in their distances that begins within 1.35 times the shortest. σ² is in Å². The last column is the share of the two atoms' separate motion at 300 K that their moving together removes.

| Pair | Length (Å) | In the primitive cell | σ² at 20 K | σ² at 100 K | σ² at 200 K | σ² at 300 K | σ² at 450 K | σ² at 600 K | Correlation |
| --- | --- | --- | --- | --- | --- | --- | --- | --- | --- |
| Mg–F | 1.905 | 1 | 0.0033 | 0.0033 | 0.0036 | 0.0042 | 0.0053 | 0.0066 | 79% |
| Mg–F | 1.952 | 1 | 0.0039 | 0.0039 | 0.0045 | 0.0054 | 0.0071 | 0.0091 | 72% |
| Mg–F | 1.960 | 1 | 0.0036 | 0.0038 | 0.0043 | 0.0051 | 0.0067 | 0.0085 | 65% |
| Mg–F | 1.960 | 1 | 0.0035 | 0.0037 | 0.0042 | 0.0050 | 0.0066 | 0.0083 | 70% |
| Mg–F | 1.961 | 1 | 0.0036 | 0.0037 | 0.0042 | 0.0051 | 0.0067 | 0.0084 | 64% |
| Mg–F | 1.963 | 1 | 0.0040 | 0.0040 | 0.0046 | 0.0056 | 0.0075 | 0.0096 | 70% |
| Mg–F | 1.967 | 1 | 0.0036 | 0.0038 | 0.0043 | 0.0051 | 0.0068 | 0.0086 | 62% |
| Mg–F | 1.968 | 1 | 0.0037 | 0.0038 | 0.0043 | 0.0053 | 0.0069 | 0.0088 | 69% |
| Mg–F | 1.969 | 1 | 0.0037 | 0.0038 | 0.0044 | 0.0053 | 0.0070 | 0.0089 | 69% |
| Mg–F | 1.970 | 1 | 0.0036 | 0.0038 | 0.0043 | 0.0051 | 0.0068 | 0.0086 | 62% |
| Mg–F | 1.971 | 1 | 0.0037 | 0.0038 | 0.0044 | 0.0053 | 0.0070 | 0.0088 | 62% |
| Mg–F | 1.977 | 1 | 0.0041 | 0.0042 | 0.0049 | 0.0060 | 0.0080 | 0.0102 | 68% |
| Mg–F | 1.981 | 1 | 0.0037 | 0.0039 | 0.0046 | 0.0056 | 0.0075 | 0.0095 | 68% |
| Mg–F | 1.992 | 1 | 0.0038 | 0.0040 | 0.0046 | 0.0057 | 0.0076 | 0.0096 | 58% |
| Mg–F | 1.994 | 1 | 0.0040 | 0.0042 | 0.0049 | 0.0060 | 0.0080 | 0.0102 | 59% |
| Mg–F | 1.997 | 1 | 0.0038 | 0.0040 | 0.0047 | 0.0057 | 0.0076 | 0.0097 | 57% |
| Mg–F | 2.002 | 1 | 0.0040 | 0.0042 | 0.0050 | 0.0062 | 0.0084 | 0.0107 | 60% |
| Mg–F | 2.021 | 1 | 0.0043 | 0.0044 | 0.0053 | 0.0066 | 0.0089 | 0.0114 | 54% |
| Mg–F | 2.023 | 1 | 0.0043 | 0.0045 | 0.0053 | 0.0067 | 0.0090 | 0.0116 | 54% |
| Mg–F | 2.026 | 1 | 0.0043 | 0.0045 | 0.0055 | 0.0069 | 0.0093 | 0.0120 | 53% |
| Mg–F | 2.026 | 1 | 0.0043 | 0.0045 | 0.0054 | 0.0068 | 0.0092 | 0.0119 | 53% |
| Mg–F | 2.031 | 1 | 0.0044 | 0.0046 | 0.0055 | 0.0069 | 0.0094 | 0.0121 | 53% |
| Mg–F | 2.032 | 1 | 0.0044 | 0.0046 | 0.0055 | 0.0070 | 0.0095 | 0.0122 | 52% |
| Mg–F | 2.040 | 1 | 0.0043 | 0.0047 | 0.0059 | 0.0075 | 0.0103 | 0.0132 | 60% |
| K–F | 2.537 | 1 | 0.0052 | 0.0060 | 0.0085 | 0.0116 | 0.0165 | 0.0216 | 57% |
| K–F | 2.580 | 1 | 0.0065 | 0.0076 | 0.0112 | 0.0156 | 0.0225 | 0.0297 | 60% |
| K–F | 2.596 | 1 | 0.0066 | 0.0078 | 0.0116 | 0.0161 | 0.0233 | 0.0306 | 57% |
| K–F | 2.604 | 1 | 0.0062 | 0.0078 | 0.0119 | 0.0167 | 0.0243 | 0.0319 | 66% |
| K–F | 2.608 | 1 | 0.0068 | 0.0085 | 0.0130 | 0.0183 | 0.0266 | 0.0350 | 72% |
| K–F | 2.619 | 1 | 0.0066 | 0.0077 | 0.0114 | 0.0159 | 0.0230 | 0.0302 | 50% |
| K–F | 2.628 | 1 | 0.0066 | 0.0078 | 0.0117 | 0.0163 | 0.0236 | 0.0311 | 49% |
| K–F | 2.631 | 1 | 0.0068 | 0.0081 | 0.0121 | 0.0169 | 0.0245 | 0.0323 | 48% |
| K–F | 2.637 | 1 | 0.0061 | 0.0072 | 0.0106 | 0.0147 | 0.0213 | 0.0279 | 49% |
| K–F | 2.642 | 1 | 0.0067 | 0.0081 | 0.0122 | 0.0171 | 0.0248 | 0.0326 | 55% |
| K–F | 2.643 | 1 | 0.0065 | 0.0081 | 0.0124 | 0.0173 | 0.0252 | 0.0331 | 44% |
| K–F | 2.647 | 1 | 0.0068 | 0.0082 | 0.0124 | 0.0173 | 0.0251 | 0.0330 | 47% |
| K–F | 2.649 | 1 | 0.0068 | 0.0082 | 0.0124 | 0.0173 | 0.0251 | 0.0331 | 54% |
| K–F | 2.655 | 1 | 0.0063 | 0.0075 | 0.0112 | 0.0156 | 0.0226 | 0.0297 | 47% |
| K–F | 2.662 | 1 | 0.0068 | 0.0081 | 0.0123 | 0.0171 | 0.0249 | 0.0327 | 42% |
| K–F | 2.671 | 1 | 0.0068 | 0.0081 | 0.0122 | 0.0170 | 0.0246 | 0.0325 | 42% |
| K–F | 2.673 | 1 | 0.0070 | 0.0093 | 0.0148 | 0.0209 | 0.0305 | 0.0403 | 47% |
| K–F | 2.677 | 1 | 0.0070 | 0.0089 | 0.0139 | 0.0196 | 0.0286 | 0.0377 | 40% |
| K–F | 2.679 | 1 | 0.0074 | 0.0097 | 0.0154 | 0.0218 | 0.0318 | 0.0421 | 44% |
| K–F | 2.686 | 1 | 0.0071 | 0.0088 | 0.0135 | 0.0190 | 0.0276 | 0.0364 | 45% |
| K–F | 2.689 | 1 | 0.0073 | 0.0096 | 0.0153 | 0.0217 | 0.0317 | 0.0419 | 42% |
| K–F | 2.693 | 1 | 0.0071 | 0.0085 | 0.0130 | 0.0183 | 0.0265 | 0.0350 | 40% |
| K–F | 2.694 | 1 | 0.0073 | 0.0089 | 0.0137 | 0.0193 | 0.0281 | 0.0370 | 40% |
| K–F | 2.701 | 1 | 0.0077 | 0.0101 | 0.0160 | 0.0228 | 0.0334 | 0.0441 | 42% |
| K–F | 2.709 | 1 | 0.0077 | 0.0100 | 0.0159 | 0.0225 | 0.0330 | 0.0435 | 35% |
| K–F | 2.714 | 1 | 0.0070 | 0.0086 | 0.0131 | 0.0185 | 0.0268 | 0.0354 | 36% |
| K–F | 2.724 | 1 | 0.0073 | 0.0090 | 0.0140 | 0.0197 | 0.0287 | 0.0378 | 34% |
| K–F | 2.724 | 1 | 0.0071 | 0.0088 | 0.0136 | 0.0192 | 0.0279 | 0.0368 | 33% |
| K–F | 2.728 | 1 | 0.0078 | 0.0098 | 0.0155 | 0.0220 | 0.0322 | 0.0425 | 35% |
| K–F | 2.730 | 1 | 0.0077 | 0.0097 | 0.0152 | 0.0216 | 0.0315 | 0.0416 | 35% |
| K–F | 2.731 | 1 | 0.0081 | 0.0108 | 0.0174 | 0.0248 | 0.0364 | 0.0481 | 32% |
| K–F | 2.732 | 1 | 0.0075 | 0.0093 | 0.0145 | 0.0205 | 0.0300 | 0.0395 | 33% |
| K–F | 2.734 | 1 | 0.0075 | 0.0094 | 0.0146 | 0.0207 | 0.0302 | 0.0399 | 35% |
| K–F | 2.740 | 1 | 0.0072 | 0.0090 | 0.0139 | 0.0197 | 0.0286 | 0.0378 | 32% |
| K–F | 2.744 | 1 | 0.0081 | 0.0108 | 0.0174 | 0.0248 | 0.0363 | 0.0481 | 30% |
| K–F | 2.746 | 1 | 0.0081 | 0.0106 | 0.0171 | 0.0245 | 0.0358 | 0.0474 | 37% |
| K–F | 2.746 | 1 | 0.0075 | 0.0119 | 0.0204 | 0.0294 | 0.0433 | 0.0573 | 38% |
| K–F | 2.762 | 1 | 0.0078 | 0.0100 | 0.0159 | 0.0225 | 0.0329 | 0.0435 | 26% |
| K–F | 2.765 | 1 | 0.0085 | 0.0116 | 0.0190 | 0.0272 | 0.0400 | 0.0529 | 25% |
| K–F | 2.766 | 1 | 0.0075 | 0.0094 | 0.0147 | 0.0208 | 0.0303 | 0.0400 | 31% |
| K–F | 2.767 | 1 | 0.0078 | 0.0099 | 0.0157 | 0.0223 | 0.0326 | 0.0430 | 31% |
| K–F | 2.771 | 1 | 0.0079 | 0.0102 | 0.0163 | 0.0232 | 0.0339 | 0.0448 | 28% |
| K–F | 2.771 | 1 | 0.0076 | 0.0098 | 0.0155 | 0.0220 | 0.0321 | 0.0424 | 30% |
| K–F | 2.773 | 1 | 0.0079 | 0.0101 | 0.0162 | 0.0230 | 0.0336 | 0.0444 | 31% |
| K–F | 2.775 | 1 | 0.0075 | 0.0094 | 0.0147 | 0.0208 | 0.0304 | 0.0401 | 31% |
| K–F | 2.782 | 1 | 0.0080 | 0.0108 | 0.0176 | 0.0252 | 0.0369 | 0.0488 | 19% |
| K–F | 2.782 | 1 | 0.0079 | 0.0102 | 0.0162 | 0.0230 | 0.0337 | 0.0445 | 26% |
| K–F | 2.785 | 1 | 0.0077 | 0.0097 | 0.0153 | 0.0218 | 0.0318 | 0.0420 | 33% |
| K–F | 2.788 | 1 | 0.0078 | 0.0101 | 0.0160 | 0.0228 | 0.0334 | 0.0441 | 26% |
| K–F | 2.792 | 1 | 0.0078 | 0.0101 | 0.0161 | 0.0229 | 0.0335 | 0.0442 | 28% |
| K–F | 2.794 | 1 | 0.0081 | 0.0104 | 0.0167 | 0.0238 | 0.0348 | 0.0460 | 27% |
| K–F | 2.796 | 1 | 0.0094 | 0.0144 | 0.0248 | 0.0360 | 0.0531 | 0.0704 | 26% |
| K–F | 2.797 | 1 | 0.0082 | 0.0109 | 0.0176 | 0.0252 | 0.0369 | 0.0488 | 23% |
| K–F | 2.800 | 1 | 0.0083 | 0.0113 | 0.0185 | 0.0265 | 0.0389 | 0.0514 | 29% |
| K–F | 2.802 | 1 | 0.0083 | 0.0113 | 0.0186 | 0.0266 | 0.0390 | 0.0517 | 20% |
| K–F | 2.806 | 1 | 0.0090 | 0.0123 | 0.0203 | 0.0292 | 0.0429 | 0.0568 | 26% |
| K–F | 2.806 | 1 | 0.0090 | 0.0123 | 0.0203 | 0.0291 | 0.0428 | 0.0567 | 23% |
| K–F | 2.807 | 1 | 0.0083 | 0.0115 | 0.0188 | 0.0270 | 0.0396 | 0.0524 | 30% |
| K–F | 2.807 | 1 | 0.0091 | 0.0130 | 0.0219 | 0.0315 | 0.0464 | 0.0615 | 26% |
| K–F | 2.811 | 1 | 0.0079 | 0.0108 | 0.0176 | 0.0251 | 0.0368 | 0.0486 | 17% |
| K–F | 2.823 | 1 | 0.0107 | 0.0179 | 0.0315 | 0.0460 | 0.0682 | 0.0905 | 30% |
| K–F | 2.824 | 1 | 0.0082 | 0.0109 | 0.0178 | 0.0254 | 0.0372 | 0.0493 | 23% |
| K–F | 2.829 | 1 | 0.0092 | 0.0129 | 0.0214 | 0.0309 | 0.0455 | 0.0602 | 21% |
| K–F | 2.829 | 1 | 0.0084 | 0.0113 | 0.0185 | 0.0265 | 0.0388 | 0.0514 | 17% |
| K–F | 2.830 | 1 | 0.0079 | 0.0108 | 0.0175 | 0.0251 | 0.0367 | 0.0486 | 18% |
| K–F | 2.836 | 1 | 0.0087 | 0.0119 | 0.0196 | 0.0281 | 0.0412 | 0.0546 | 26% |
| K–F | 2.840 | 1 | 0.0079 | 0.0103 | 0.0165 | 0.0234 | 0.0343 | 0.0453 | 23% |
| K–F | 2.850 | 1 | 0.0080 | 0.0105 | 0.0169 | 0.0241 | 0.0352 | 0.0466 | 22% |
| K–F | 2.850 | 1 | 0.0083 | 0.0110 | 0.0178 | 0.0254 | 0.0372 | 0.0493 | 21% |
| K–F | 2.850 | 1 | 0.0080 | 0.0106 | 0.0171 | 0.0244 | 0.0358 | 0.0473 | 22% |
| K–F | 2.851 | 1 | 0.0094 | 0.0134 | 0.0226 | 0.0326 | 0.0481 | 0.0637 | 17% |
| K–F | 2.852 | 1 | 0.0084 | 0.0116 | 0.0192 | 0.0275 | 0.0404 | 0.0534 | 17% |
| K–F | 2.854 | 1 | 0.0096 | 0.0143 | 0.0244 | 0.0353 | 0.0521 | 0.0691 | 17% |
| K–F | 2.855 | 1 | 0.0083 | 0.0112 | 0.0182 | 0.0260 | 0.0382 | 0.0505 | 20% |
| K–F | 2.862 | 1 | 0.0092 | 0.0127 | 0.0212 | 0.0305 | 0.0450 | 0.0595 | 16% |
| K–F | 2.863 | 1 | 0.0090 | 0.0125 | 0.0207 | 0.0298 | 0.0438 | 0.0580 | 24% |
| K–F | 2.863 | 1 | 0.0078 | 0.0101 | 0.0161 | 0.0229 | 0.0336 | 0.0443 | 21% |
| K–F | 2.875 | 1 | 0.0092 | 0.0130 | 0.0217 | 0.0313 | 0.0462 | 0.0611 | 14% |
| K–F | 2.875 | 1 | 0.0085 | 0.0116 | 0.0190 | 0.0273 | 0.0401 | 0.0531 | 14% |
| K–F | 2.877 | 1 | 0.0085 | 0.0116 | 0.0190 | 0.0272 | 0.0400 | 0.0529 | 22% |
| K–F | 2.877 | 1 | 0.0089 | 0.0123 | 0.0205 | 0.0295 | 0.0433 | 0.0574 | 20% |
| K–F | 2.879 | 1 | 0.0096 | 0.0141 | 0.0240 | 0.0347 | 0.0512 | 0.0678 | 14% |
| K–F | 2.879 | 1 | 0.0084 | 0.0117 | 0.0193 | 0.0277 | 0.0406 | 0.0538 | 16% |
| K–F | 2.880 | 1 | 0.0094 | 0.0133 | 0.0224 | 0.0324 | 0.0477 | 0.0632 | 12% |
| K–F | 2.884 | 1 | 0.0095 | 0.0135 | 0.0228 | 0.0329 | 0.0484 | 0.0642 | 10% |
| K–F | 2.887 | 1 | 0.0089 | 0.0125 | 0.0209 | 0.0301 | 0.0443 | 0.0587 | 17% |
| K–F | 2.895 | 1 | 0.0109 | 0.0176 | 0.0308 | 0.0449 | 0.0665 | 0.0883 | 20% |
| K–F | 2.896 | 1 | 0.0086 | 0.0120 | 0.0199 | 0.0286 | 0.0420 | 0.0556 | 19% |
| K–F | 2.896 | 1 | 0.0093 | 0.0139 | 0.0235 | 0.0340 | 0.0502 | 0.0665 | 14% |
| K–F | 2.900 | 1 | 0.0084 | 0.0117 | 0.0193 | 0.0277 | 0.0406 | 0.0538 | 8% |
| K–F | 2.900 | 1 | 0.0101 | 0.0159 | 0.0276 | 0.0402 | 0.0594 | 0.0788 | 10% |
| K–F | 2.900 | 1 | 0.0091 | 0.0130 | 0.0217 | 0.0313 | 0.0462 | 0.0611 | 15% |
| K–F | 2.902 | 1 | 0.0100 | 0.0153 | 0.0264 | 0.0383 | 0.0566 | 0.0751 | 15% |
| K–F | 2.902 | 1 | 0.0087 | 0.0121 | 0.0200 | 0.0287 | 0.0422 | 0.0558 | 8% |
| K–F | 2.905 | 1 | 0.0102 | 0.0162 | 0.0281 | 0.0408 | 0.0604 | 0.0801 | 10% |
| K–F | 2.905 | 1 | 0.0099 | 0.0151 | 0.0259 | 0.0377 | 0.0556 | 0.0737 | 7% |
| K–F | 2.906 | 1 | 0.0086 | 0.0118 | 0.0194 | 0.0279 | 0.0410 | 0.0542 | 17% |
| K–F | 2.908 | 1 | 0.0123 | 0.0228 | 0.0413 | 0.0607 | 0.0901 | 0.1198 | 13% |
| K–F | 2.909 | 1 | 0.0087 | 0.0120 | 0.0199 | 0.0286 | 0.0420 | 0.0556 | 9% |
| K–F | 2.911 | 1 | 0.0081 | 0.0109 | 0.0176 | 0.0251 | 0.0368 | 0.0487 | 17% |
| K–F | 2.913 | 1 | 0.0088 | 0.0121 | 0.0200 | 0.0287 | 0.0422 | 0.0558 | 18% |
| K–F | 2.927 | 1 | 0.0094 | 0.0135 | 0.0228 | 0.0330 | 0.0486 | 0.0644 | 12% |
| K–F | 2.928 | 1 | 0.0086 | 0.0119 | 0.0197 | 0.0283 | 0.0416 | 0.0550 | 12% |
| K–F | 2.931 | 1 | 0.0104 | 0.0159 | 0.0275 | 0.0399 | 0.0590 | 0.0783 | 6% |
| K–F | 2.932 | 1 | 0.0096 | 0.0142 | 0.0242 | 0.0351 | 0.0518 | 0.0686 | 15% |
| K–F | 2.934 | 1 | 0.0093 | 0.0136 | 0.0230 | 0.0332 | 0.0489 | 0.0648 | 12% |
| K–F | 2.938 | 1 | 0.0094 | 0.0138 | 0.0233 | 0.0338 | 0.0498 | 0.0659 | 14% |
| K–F | 2.938 | 1 | 0.0103 | 0.0159 | 0.0275 | 0.0399 | 0.0591 | 0.0783 | 4% |
| K–F | 2.940 | 1 | 0.0088 | 0.0123 | 0.0205 | 0.0295 | 0.0433 | 0.0573 | 8% |
| K–F | 2.944 | 1 | 0.0088 | 0.0125 | 0.0208 | 0.0300 | 0.0441 | 0.0584 | 5% |
| K–F | 2.957 | 1 | 0.0086 | 0.0123 | 0.0205 | 0.0295 | 0.0434 | 0.0574 | 9% |
| K–F | 2.967 | 1 | 0.0124 | 0.0219 | 0.0393 | 0.0577 | 0.0857 | 0.1139 | −2% |
| K–F | 2.968 | 1 | 0.0091 | 0.0131 | 0.0220 | 0.0317 | 0.0467 | 0.0619 | 5% |
| K–F | 2.971 | 1 | 0.0107 | 0.0175 | 0.0306 | 0.0447 | 0.0661 | 0.0877 | 12% |
| K–F | 2.975 | 1 | 0.0119 | 0.0205 | 0.0367 | 0.0538 | 0.0798 | 0.1060 | 4% |
| K–F | 3.007 | 1 | 0.0091 | 0.0134 | 0.0226 | 0.0327 | 0.0482 | 0.0639 | −1% |
| K–F | 3.008 | 1 | 0.0088 | 0.0128 | 0.0214 | 0.0309 | 0.0455 | 0.0602 | 3% |
| K–F | 3.024 | 1 | 0.0120 | 0.0214 | 0.0385 | 0.0565 | 0.0838 | 0.1114 | 1% |
| K–F | 3.036 | 1 | 0.0111 | 0.0186 | 0.0330 | 0.0482 | 0.0715 | 0.0949 | 1% |
| K–F | 3.049 | 1 | 0.0123 | 0.0222 | 0.0401 | 0.0589 | 0.0875 | 0.1162 | −1% |
| K–F | 3.104 | 1 | 0.0110 | 0.0182 | 0.0321 | 0.0469 | 0.0694 | 0.0922 | −1% |
| K–F | 3.152 | 1 | 0.0166 | 0.0371 | 0.0697 | 0.1033 | 0.1540 | 0.2049 | −20% |
| K–F | 3.248 | 1 | 0.0098 | 0.0156 | 0.0270 | 0.0392 | 0.0579 | 0.0768 | −5% |
| Zn–F | 1.918 | 1 | 0.0026 | 0.0027 | 0.0030 | 0.0035 | 0.0046 | 0.0058 | 81% |
| Zn–F | 1.942 | 1 | 0.0028 | 0.0029 | 0.0033 | 0.0040 | 0.0053 | 0.0067 | 80% |
| Zn–F | 1.975 | 1 | 0.0030 | 0.0031 | 0.0037 | 0.0046 | 0.0062 | 0.0079 | 67% |
| Zn–F | 1.996 | 1 | 0.0035 | 0.0037 | 0.0045 | 0.0058 | 0.0080 | 0.0103 | 77% |
| Zn–F | 2.001 | 1 | 0.0031 | 0.0033 | 0.0040 | 0.0050 | 0.0068 | 0.0088 | 63% |
| Zn–F | 2.002 | 1 | 0.0031 | 0.0033 | 0.0042 | 0.0053 | 0.0072 | 0.0093 | 69% |
| Zn–F | 2.020 | 1 | 0.0032 | 0.0035 | 0.0043 | 0.0055 | 0.0075 | 0.0097 | 61% |
| Zn–F | 2.023 | 1 | 0.0032 | 0.0036 | 0.0045 | 0.0059 | 0.0081 | 0.0104 | 67% |
| Zn–F | 2.024 | 1 | 0.0033 | 0.0035 | 0.0044 | 0.0056 | 0.0077 | 0.0099 | 61% |
| Zn–F | 2.028 | 1 | 0.0033 | 0.0036 | 0.0045 | 0.0058 | 0.0079 | 0.0103 | 58% |
| Zn–F | 2.030 | 1 | 0.0034 | 0.0036 | 0.0045 | 0.0058 | 0.0080 | 0.0104 | 58% |
| Zn–F | 2.035 | 1 | 0.0034 | 0.0036 | 0.0046 | 0.0059 | 0.0081 | 0.0105 | 58% |
| Zn–F | 2.039 | 1 | 0.0034 | 0.0037 | 0.0046 | 0.0060 | 0.0083 | 0.0107 | 58% |
| Zn–F | 2.059 | 1 | 0.0035 | 0.0039 | 0.0051 | 0.0067 | 0.0093 | 0.0121 | 57% |
| Zn–F | 2.087 | 1 | 0.0038 | 0.0043 | 0.0058 | 0.0077 | 0.0109 | 0.0141 | 53% |
| Zn–F | 2.107 | 1 | 0.0040 | 0.0046 | 0.0063 | 0.0085 | 0.0121 | 0.0157 | 54% |
| Zn–F | 2.121 | 1 | 0.0041 | 0.0048 | 0.0067 | 0.0091 | 0.0129 | 0.0169 | 50% |
| Zn–F | 2.258 | 1 | 0.0056 | 0.0083 | 0.0136 | 0.0193 | 0.0283 | 0.0373 | 19% |
| Sn–F | 1.997 | 1 | 0.0021 | 0.0021 | 0.0023 | 0.0027 | 0.0034 | 0.0043 | 91% |
| Sn–F | 1.998 | 1 | 0.0021 | 0.0022 | 0.0023 | 0.0027 | 0.0035 | 0.0043 | 91% |
| Sn–F | 2.041 | 1 | 0.0023 | 0.0024 | 0.0027 | 0.0032 | 0.0042 | 0.0052 | 84% |
| Sn–F | 2.053 | 1 | 0.0025 | 0.0025 | 0.0029 | 0.0035 | 0.0046 | 0.0059 | 78% |
| Sn–F | 2.063 | 1 | 0.0025 | 0.0026 | 0.0030 | 0.0036 | 0.0048 | 0.0061 | 78% |
| Sn–F | 2.064 | 1 | 0.0026 | 0.0027 | 0.0032 | 0.0039 | 0.0053 | 0.0067 | 84% |
| Sn–F | 2.066 | 1 | 0.0026 | 0.0027 | 0.0031 | 0.0038 | 0.0050 | 0.0064 | 88% |
| Sn–F | 2.074 | 1 | 0.0027 | 0.0028 | 0.0032 | 0.0039 | 0.0053 | 0.0067 | 87% |
| Sn–F | 2.099 | 1 | 0.0030 | 0.0031 | 0.0039 | 0.0049 | 0.0067 | 0.0086 | 77% |
| Sn–F | 2.131 | 1 | 0.0030 | 0.0031 | 0.0038 | 0.0049 | 0.0067 | 0.0086 | 83% |
| Sn–F | 2.159 | 1 | 0.0032 | 0.0035 | 0.0044 | 0.0057 | 0.0080 | 0.0103 | 78% |
| Sn–F | 2.160 | 1 | 0.0028 | 0.0031 | 0.0039 | 0.0050 | 0.0068 | 0.0088 | 69% |
| Sn–F | 2.170 | 1 | 0.0034 | 0.0038 | 0.0050 | 0.0066 | 0.0093 | 0.0121 | 74% |
| Sn–F | 2.181 | 1 | 0.0029 | 0.0033 | 0.0042 | 0.0055 | 0.0076 | 0.0098 | 65% |
| Sn–F | 2.200 | 1 | 0.0037 | 0.0042 | 0.0057 | 0.0076 | 0.0108 | 0.0141 | 69% |
| Sn–F | 2.204 | 1 | 0.0032 | 0.0037 | 0.0049 | 0.0065 | 0.0091 | 0.0118 | 64% |
| Sn–F | 2.207 | 1 | 0.0037 | 0.0042 | 0.0058 | 0.0078 | 0.0110 | 0.0143 | 72% |
| Sn–F | 2.209 | 1 | 0.0038 | 0.0042 | 0.0057 | 0.0077 | 0.0109 | 0.0142 | 71% |
| Sn–F | 2.273 | 1 | 0.0038 | 0.0044 | 0.0062 | 0.0083 | 0.0119 | 0.0155 | 61% |
| Sn–F | 2.514 | 1 | 0.0049 | 0.0075 | 0.0123 | 0.0175 | 0.0255 | 0.0337 | 31% |
| Sn–F | 2.521 | 1 | 0.0050 | 0.0075 | 0.0123 | 0.0175 | 0.0256 | 0.0338 | 36% |
| Sn–F | 2.547 | 1 | 0.0049 | 0.0076 | 0.0124 | 0.0177 | 0.0258 | 0.0341 | 29% |
| Sn–F | 2.640 | 1 | 0.0053 | 0.0085 | 0.0143 | 0.0205 | 0.0301 | 0.0399 | 21% |

Where a shell is narrow, a measurement sees its thermal σ² and the static variance of its lengths added together. By kind, and split at any gap of over 0.2 Å, these are:

| Pair | Contacts in the primitive cell | Mean length (Å) | Static variance (Å²) | Thermal σ² at 20 K (Å²) | At 300 K | Range of lengths (Å) | Range of σ² at 300 K |
| --- | --- | --- | --- | --- | --- | --- | --- |
| Mg–F | 24 | 1.987 | 0.0010 | 0.0039 | 0.0058 | 1.905 to 2.040 | 0.0042 to 0.0075 |
| K–F | 123 | 2.820 | 0.0151 | 0.0085 | 0.0285 | 2.537 to 3.248 | 0.0116 to 0.1033 |
| Zn–F | 18 | 2.037 | 0.0053 | 0.0035 | 0.0067 | 1.918 to 2.258 | 0.0035 to 0.0193 |
| Sn–F from 2.00 Å | 19 | 2.124 | 0.0060 | 0.0029 | 0.0052 | 1.997 to 2.273 | 0.0027 to 0.0083 |
| Sn–F from 2.51 Å | 4 | 2.556 | 0.0025 | 0.0050 | 0.0183 | 2.514 to 2.640 | 0.0175 to 0.0205 |

#### Pair distribution

Every pair within 13.5 Å adds a Gaussian of variance σ² at its distance. With ρᵢⱼ(r) the pairs of two elements per Å and per atom, each counted from both of its atoms, ρ the atoms per Å³ and w an element's weight, G(r) = Σ wᵢ·wⱼ·ρᵢⱼ(r)/(⟨w⟩²·r) − 4πr·ρ. Here ρ = 1/15.206. For X-rays w is taken as the atomic number, and for neutrons it is the natural element's scattering length in pymatgen's table. At 300 K, in 1/Å²:

| r (Å) | X-rays | neutrons |
| --- | --- | --- |
| 1.20 | −0.99 | −0.99 |
| 1.30 | −1.07 | −1.07 |
| 1.40 | −1.16 | −1.16 |
| 1.50 | −1.24 | −1.24 |
| 1.60 | −1.32 | −1.32 |
| 1.70 | −1.40 | −1.40 |
| 1.80 | −1.37 | −1.27 |
| 1.90 | −0.29 | 0.48 |
| 2.00 | 1.93 | 2.77 |
| 2.10 | 1.43 | 1.30 |
| 2.20 | −0.15 | −0.52 |
| 2.30 | −1.21 | −1.37 |
| 2.40 | −1.46 | −1.46 |
| 2.50 | −0.99 | −0.75 |
| 2.60 | −0.17 | 0.74 |
| 2.70 | 0.67 | 2.84 |
| 2.80 | 0.98 | 4.17 |
| 2.90 | 0.34 | 3.06 |
| 3.00 | −0.76 | 0.72 |
| 3.10 | −1.58 | −0.92 |
| 3.20 | −1.75 | −1.59 |
| 3.30 | −0.97 | −1.54 |
| 3.40 | 0.34 | −1.13 |
| 3.50 | 0.78 | −1.07 |
| 3.60 | 0.44 | −1.38 |
| 3.70 | 0.54 | −1.51 |
| 3.80 | 0.99 | −1.23 |
| 3.90 | 1.31 | −0.58 |
| 4.00 | 1.70 | −0.13 |
| 4.10 | 1.35 | −0.40 |
| 4.20 | 0.35 | −0.69 |
| 4.30 | 0.03 | −0.21 |
| 4.40 | 0.29 | 0.80 |
| 4.50 | 0.58 | 1.57 |
| 4.60 | 0.62 | 1.77 |
| 4.70 | 0.63 | 1.99 |
| 4.80 | 0.72 | 2.46 |
| 4.90 | 0.55 | 2.50 |
| 5.00 | −0.24 | 1.54 |
| 5.10 | −1.37 | −0.02 |
| 5.20 | −2.22 | −1.34 |
| 5.30 | −2.50 | −1.94 |
| 5.40 | −2.30 | −1.88 |
| 5.50 | −1.71 | −1.32 |
| 5.60 | −0.86 | −0.57 |
| 5.70 | −0.29 | −0.19 |
| 5.80 | −0.17 | −0.20 |
| 5.90 | 0.08 | 0.03 |
| 6.00 | 0.44 | 0.49 |
| 6.10 | 0.57 | 0.74 |
| 6.20 | 0.48 | 0.75 |
| 6.30 | 0.44 | 0.69 |
| 6.40 | 0.53 | 0.39 |
| 6.50 | 0.81 | −0.17 |
| 6.60 | 1.17 | −0.68 |
| 6.70 | 1.16 | −1.03 |
| 6.80 | 0.79 | −1.29 |
| 6.90 | 0.54 | −1.35 |
| 7.00 | 0.66 | −1.06 |
| 7.10 | 0.89 | −0.31 |
| 7.20 | 1.04 | 0.78 |
| 7.30 | 1.00 | 1.74 |
| 7.40 | 0.79 | 2.27 |
| 7.50 | 0.30 | 2.18 |
| 7.60 | −0.59 | 1.25 |
| 7.70 | −1.64 | −0.23 |
| 7.80 | −2.39 | −1.51 |
| 7.90 | −2.49 | −2.10 |
| 8.00 | −1.95 | −1.93 |

#### Kinetic energies and isotopes

An atom's kinetic energy K is half of its share of every mode's energy, and its mean force constant is its mass times its mean square angular frequency. K exceeds the classical 3kT/2 by an amount that, when hot, goes as the force constant over the mass, so among one element's sites the stiffest draws the heavy isotopes most. Modes too soft to count elsewhere are given their classical energy here. For a nominal isotope one unit heavier than the element's mean mass m, whether or not it has one, ln β = (K/kT − 3/2)/(m + 1), to first order in the mass. For the first site below at 300 K that is (43.004/25.852 − 1.5)/(19.00 + 1) = 8.17×10⁻³. Between two phases at equilibrium the difference of their 1000 ln β is the vibrational part of the fractionation, per thousand. In the heaviest elements the nucleus's size matters more.

| Element | Atoms | Nearest neighbour (Å) | K at 20 K (meV) | K at 300 K | K at 600 K | Force constant (N/m) | 1000 ln β at 300 K | At 600 K |
| --- | --- | --- | --- | --- | --- | --- | --- | --- |
| F | 1 | 2.170 | 19.687 | 43.004 | 79.740 | 67 | 8.17 | 2.11 |
| F | 1 | 1.918 | 24.363 | 44.741 | 80.662 | 95 | 11.53 | 3.00 |
| F | 1 | 1.996 | 20.114 | 42.926 | 79.694 | 65 | 8.02 | 2.07 |
| F | 1 | 2.131 | 21.951 | 43.734 | 80.117 | 78 | 9.59 | 2.48 |
| F | 1 | 1.960 | 23.656 | 44.691 | 80.643 | 94 | 11.44 | 2.99 |
| F | 1 | 2.063 | 25.474 | 45.325 | 80.971 | 104 | 12.66 | 3.30 |
| F | 1 | 1.994 | 22.816 | 44.108 | 80.321 | 84 | 10.31 | 2.67 |
| F | 1 | 2.074 | 21.657 | 43.701 | 80.105 | 78 | 9.52 | 2.47 |
| F | 1 | 1.997 | 22.774 | 45.031 | 80.866 | 102 | 12.10 | 3.20 |
| F | 1 | 1.960 | 26.144 | 45.617 | 81.138 | 110 | 13.23 | 3.46 |
| F | 1 | 1.977 | 20.400 | 42.991 | 79.726 | 66 | 8.15 | 2.10 |
| F | 1 | 2.040 | 24.557 | 45.333 | 81.003 | 106 | 12.68 | 3.33 |
| F | 1 | 1.967 | 26.097 | 45.459 | 81.041 | 107 | 12.92 | 3.37 |
| F | 1 | 1.963 | 22.455 | 43.663 | 80.074 | 77 | 9.45 | 2.44 |
| F | 1 | 1.905 | 24.196 | 44.652 | 80.616 | 94 | 11.36 | 2.96 |
| F | 1 | 2.023 | 24.416 | 44.506 | 80.520 | 90 | 11.08 | 2.87 |
| F | 1 | 2.026 | 24.042 | 44.450 | 80.497 | 90 | 10.97 | 2.84 |
| F | 1 | 2.064 | 22.989 | 44.455 | 80.509 | 90 | 10.98 | 2.86 |
| F | 1 | 1.975 | 24.369 | 44.735 | 80.659 | 95 | 11.52 | 3.00 |
| F | 1 | 1.961 | 24.474 | 45.010 | 80.813 | 100 | 12.05 | 3.15 |
| F | 1 | 2.021 | 24.440 | 44.513 | 80.523 | 90 | 11.09 | 2.87 |
| F | 1 | 1.952 | 20.709 | 43.190 | 79.835 | 69 | 8.53 | 2.20 |
| F | 1 | 1.968 | 25.155 | 45.189 | 80.909 | 103 | 12.40 | 3.24 |
| F | 1 | 1.992 | 25.066 | 45.032 | 80.817 | 100 | 12.10 | 3.15 |
| F | 1 | 1.971 | 24.650 | 44.818 | 80.700 | 96 | 11.68 | 3.04 |
| F | 1 | 1.969 | 25.082 | 45.054 | 80.831 | 100 | 12.14 | 3.17 |
| F | 1 | 2.099 | 23.912 | 44.274 | 80.396 | 87 | 10.63 | 2.75 |
| F | 1 | 2.020 | 23.969 | 44.576 | 80.574 | 92 | 11.21 | 2.92 |
| F | 1 | 2.207 | 22.674 | 43.978 | 80.239 | 82 | 10.06 | 2.59 |
| F | 1 | 1.970 | 25.801 | 45.324 | 80.971 | 104 | 12.66 | 3.30 |
| F | 1 | 1.998 | 21.771 | 44.632 | 80.650 | 95 | 11.32 | 2.99 |
| F | 1 | 2.026 | 24.416 | 44.599 | 80.575 | 92 | 11.26 | 2.92 |
| F | 1 | 2.035 | 24.618 | 44.701 | 80.633 | 94 | 11.46 | 2.98 |
| F | 1 | 2.066 | 21.427 | 43.794 | 80.159 | 79 | 9.70 | 2.52 |
| F | 1 | 1.942 | 23.187 | 44.125 | 80.327 | 85 | 10.34 | 2.68 |
| F | 1 | 2.053 | 25.604 | 45.420 | 81.024 | 106 | 12.85 | 3.35 |
| Mg | 1 | 1.905 | 33.715 | 49.012 | 82.943 | 211 | 15.64 | 4.12 |
| Mg | 1 | 1.952 | 32.990 | 48.493 | 82.649 | 200 | 14.85 | 3.89 |
| Mg | 1 | 1.963 | 32.805 | 48.392 | 82.594 | 197 | 14.70 | 3.85 |
| Mg | 1 | 1.968 | 32.743 | 48.317 | 82.549 | 196 | 14.58 | 3.82 |
| K | 1 | 2.767 | 12.732 | 40.279 | 78.314 | 47 | 1.45 | 0.37 |
| K | 1 | 2.694 | 11.558 | 40.040 | 78.192 | 40 | 1.22 | 0.31 |
| K | 1 | 2.662 | 13.524 | 40.486 | 78.420 | 54 | 1.65 | 0.42 |
| K | 1 | 2.689 | 11.384 | 39.997 | 78.171 | 38 | 1.18 | 0.30 |
| K | 1 | 2.637 | 12.956 | 40.351 | 78.351 | 49 | 1.52 | 0.38 |
| K | 1 | 2.580 | 12.368 | 40.244 | 78.297 | 46 | 1.41 | 0.36 |
| K | 1 | 2.728 | 12.360 | 40.204 | 78.276 | 45 | 1.38 | 0.35 |
| K | 1 | 2.596 | 12.742 | 40.326 | 78.338 | 49 | 1.49 | 0.38 |
| K | 1 | 2.537 | 12.267 | 40.289 | 78.320 | 48 | 1.46 | 0.37 |
| K | 1 | 2.671 | 13.339 | 40.450 | 78.401 | 53 | 1.61 | 0.41 |
| K | 1 | 2.628 | 11.870 | 40.180 | 78.264 | 44 | 1.35 | 0.34 |
| K | 1 | 2.693 | 13.215 | 40.415 | 78.383 | 51 | 1.58 | 0.40 |
| Zn | 1 | 1.975 | 18.136 | 42.201 | 79.314 | 184 | 1.99 | 0.51 |
| Zn | 1 | 1.942 | 18.334 | 42.275 | 79.354 | 188 | 2.04 | 0.52 |
| Zn | 1 | 1.918 | 18.483 | 42.372 | 79.408 | 194 | 2.09 | 0.54 |
| Sn | 1 | 1.997 | 12.366 | 41.011 | 78.720 | 222 | 0.72 | 0.19 |
| Sn | 1 | 2.099 | 13.391 | 40.903 | 78.646 | 207 | 0.69 | 0.18 |
| Sn | 1 | 1.998 | 12.012 | 40.856 | 78.636 | 206 | 0.67 | 0.17 |
| Sn | 1 | 2.053 | 13.328 | 41.067 | 78.736 | 225 | 0.74 | 0.19 |
| Sn | 1 | 2.063 | 13.049 | 40.951 | 78.675 | 213 | 0.70 | 0.18 |

### Ordering F2-25

The phonons are the learned potential's, from a supercell of 480 atoms and a mesh of 8×6×4 wave vectors. Distances are those of its static structure, with no thermal expansion.

#### Near contacts

Each row is a set of contacts that symmetry makes equal, in the first shell of its two elements. Two elements are listed if their shortest distance is within 1.25 times the larger of their nearest-neighbour distances. A shell ends at the widest gap in their distances that begins within 1.35 times the shortest. σ² is in Å². The last column is the share of the two atoms' separate motion at 300 K that their moving together removes.

| Pair | Length (Å) | In the primitive cell | σ² at 20 K | σ² at 100 K | σ² at 200 K | σ² at 300 K | σ² at 450 K | σ² at 600 K | Correlation |
| --- | --- | --- | --- | --- | --- | --- | --- | --- | --- |
| Mg–F | 1.901 | 1 | 0.0032 | 0.0033 | 0.0035 | 0.0041 | 0.0052 | 0.0065 | 81% |
| Mg–F | 1.917 | 1 | 0.0034 | 0.0035 | 0.0038 | 0.0044 | 0.0057 | 0.0071 | 79% |
| Mg–F | 1.951 | 1 | 0.0035 | 0.0036 | 0.0041 | 0.0049 | 0.0064 | 0.0080 | 66% |
| Mg–F | 1.964 | 1 | 0.0037 | 0.0038 | 0.0043 | 0.0052 | 0.0069 | 0.0088 | 65% |
| Mg–F | 1.965 | 1 | 0.0042 | 0.0043 | 0.0050 | 0.0061 | 0.0082 | 0.0105 | 76% |
| Mg–F | 1.965 | 1 | 0.0037 | 0.0038 | 0.0043 | 0.0052 | 0.0069 | 0.0087 | 64% |
| Mg–F | 1.967 | 1 | 0.0037 | 0.0038 | 0.0043 | 0.0052 | 0.0068 | 0.0087 | 63% |
| Mg–F | 1.968 | 1 | 0.0037 | 0.0038 | 0.0044 | 0.0053 | 0.0070 | 0.0088 | 72% |
| Mg–F | 1.975 | 1 | 0.0037 | 0.0039 | 0.0045 | 0.0056 | 0.0074 | 0.0094 | 72% |
| Mg–F | 1.975 | 1 | 0.0037 | 0.0039 | 0.0044 | 0.0054 | 0.0071 | 0.0090 | 61% |
| Mg–F | 1.979 | 1 | 0.0039 | 0.0040 | 0.0046 | 0.0056 | 0.0074 | 0.0094 | 60% |
| Mg–F | 1.981 | 1 | 0.0042 | 0.0043 | 0.0050 | 0.0061 | 0.0082 | 0.0105 | 71% |
| Mg–F | 1.984 | 1 | 0.0039 | 0.0040 | 0.0047 | 0.0057 | 0.0076 | 0.0097 | 59% |
| Mg–F | 1.988 | 1 | 0.0038 | 0.0040 | 0.0047 | 0.0058 | 0.0078 | 0.0099 | 70% |
| Mg–F | 1.992 | 1 | 0.0040 | 0.0041 | 0.0048 | 0.0059 | 0.0079 | 0.0101 | 60% |
| Mg–F | 1.995 | 1 | 0.0040 | 0.0041 | 0.0048 | 0.0059 | 0.0079 | 0.0101 | 58% |
| Mg–F | 1.997 | 1 | 0.0040 | 0.0042 | 0.0050 | 0.0062 | 0.0083 | 0.0106 | 61% |
| Mg–F | 1.997 | 1 | 0.0040 | 0.0042 | 0.0049 | 0.0060 | 0.0080 | 0.0102 | 57% |
| Mg–F | 1.998 | 1 | 0.0040 | 0.0042 | 0.0049 | 0.0060 | 0.0081 | 0.0103 | 59% |
| Mg–F | 2.005 | 1 | 0.0041 | 0.0043 | 0.0051 | 0.0063 | 0.0085 | 0.0109 | 58% |
| Mg–F | 2.007 | 1 | 0.0041 | 0.0043 | 0.0051 | 0.0063 | 0.0085 | 0.0108 | 58% |
| Mg–F | 2.034 | 1 | 0.0043 | 0.0046 | 0.0057 | 0.0073 | 0.0100 | 0.0128 | 62% |
| Mg–F | 2.050 | 1 | 0.0045 | 0.0049 | 0.0061 | 0.0078 | 0.0107 | 0.0138 | 54% |
| Mg–F | 2.178 | 1 | 0.0062 | 0.0078 | 0.0114 | 0.0156 | 0.0224 | 0.0295 | 35% |
| K–F | 2.536 | 1 | 0.0052 | 0.0060 | 0.0084 | 0.0114 | 0.0163 | 0.0214 | 58% |
| K–F | 2.588 | 1 | 0.0067 | 0.0078 | 0.0116 | 0.0161 | 0.0234 | 0.0307 | 59% |
| K–F | 2.598 | 1 | 0.0066 | 0.0078 | 0.0116 | 0.0162 | 0.0234 | 0.0308 | 58% |
| K–F | 2.599 | 1 | 0.0067 | 0.0086 | 0.0134 | 0.0188 | 0.0274 | 0.0361 | 75% |
| K–F | 2.611 | 1 | 0.0063 | 0.0080 | 0.0124 | 0.0175 | 0.0254 | 0.0334 | 68% |
| K–F | 2.616 | 1 | 0.0067 | 0.0078 | 0.0116 | 0.0161 | 0.0233 | 0.0307 | 53% |
| K–F | 2.627 | 1 | 0.0068 | 0.0081 | 0.0122 | 0.0171 | 0.0248 | 0.0326 | 50% |
| K–F | 2.628 | 1 | 0.0066 | 0.0078 | 0.0117 | 0.0163 | 0.0237 | 0.0311 | 50% |
| K–F | 2.631 | 1 | 0.0066 | 0.0079 | 0.0118 | 0.0164 | 0.0238 | 0.0313 | 49% |
| K–F | 2.635 | 1 | 0.0066 | 0.0079 | 0.0118 | 0.0164 | 0.0238 | 0.0313 | 56% |
| K–F | 2.648 | 1 | 0.0068 | 0.0082 | 0.0124 | 0.0174 | 0.0253 | 0.0333 | 55% |
| K–F | 2.649 | 1 | 0.0063 | 0.0075 | 0.0112 | 0.0156 | 0.0225 | 0.0296 | 50% |
| K–F | 2.649 | 1 | 0.0066 | 0.0082 | 0.0126 | 0.0176 | 0.0256 | 0.0337 | 45% |
| K–F | 2.657 | 1 | 0.0068 | 0.0081 | 0.0122 | 0.0171 | 0.0248 | 0.0327 | 43% |
| K–F | 2.666 | 1 | 0.0072 | 0.0093 | 0.0146 | 0.0206 | 0.0301 | 0.0397 | 46% |
| K–F | 2.672 | 1 | 0.0069 | 0.0088 | 0.0137 | 0.0193 | 0.0282 | 0.0371 | 42% |
| K–F | 2.676 | 1 | 0.0071 | 0.0094 | 0.0149 | 0.0211 | 0.0309 | 0.0407 | 48% |
| K–F | 2.681 | 1 | 0.0067 | 0.0081 | 0.0121 | 0.0170 | 0.0246 | 0.0324 | 41% |
| K–F | 2.682 | 1 | 0.0072 | 0.0093 | 0.0149 | 0.0211 | 0.0308 | 0.0406 | 45% |
| K–F | 2.684 | 1 | 0.0075 | 0.0096 | 0.0152 | 0.0215 | 0.0314 | 0.0415 | 44% |
| K–F | 2.686 | 1 | 0.0065 | 0.0079 | 0.0120 | 0.0168 | 0.0244 | 0.0321 | 44% |
| K–F | 2.694 | 1 | 0.0072 | 0.0089 | 0.0138 | 0.0194 | 0.0283 | 0.0373 | 44% |
| K–F | 2.703 | 1 | 0.0072 | 0.0088 | 0.0137 | 0.0192 | 0.0280 | 0.0369 | 42% |
| K–F | 2.706 | 1 | 0.0071 | 0.0087 | 0.0134 | 0.0189 | 0.0275 | 0.0362 | 39% |
| K–F | 2.707 | 1 | 0.0071 | 0.0086 | 0.0131 | 0.0185 | 0.0268 | 0.0354 | 40% |
| K–F | 2.713 | 1 | 0.0071 | 0.0089 | 0.0138 | 0.0195 | 0.0284 | 0.0374 | 36% |
| K–F | 2.716 | 1 | 0.0077 | 0.0101 | 0.0161 | 0.0229 | 0.0335 | 0.0443 | 34% |
| K–F | 2.716 | 1 | 0.0073 | 0.0090 | 0.0139 | 0.0196 | 0.0285 | 0.0376 | 38% |
| K–F | 2.719 | 1 | 0.0079 | 0.0102 | 0.0164 | 0.0233 | 0.0341 | 0.0450 | 34% |
| K–F | 2.719 | 1 | 0.0073 | 0.0090 | 0.0139 | 0.0196 | 0.0285 | 0.0376 | 36% |
| K–F | 2.730 | 1 | 0.0073 | 0.0115 | 0.0196 | 0.0283 | 0.0416 | 0.0550 | 42% |
| K–F | 2.736 | 1 | 0.0073 | 0.0092 | 0.0143 | 0.0202 | 0.0295 | 0.0389 | 34% |
| K–F | 2.737 | 1 | 0.0075 | 0.0094 | 0.0147 | 0.0207 | 0.0303 | 0.0399 | 34% |
| K–F | 2.743 | 1 | 0.0075 | 0.0093 | 0.0145 | 0.0204 | 0.0298 | 0.0393 | 33% |
| K–F | 2.744 | 1 | 0.0078 | 0.0099 | 0.0158 | 0.0224 | 0.0327 | 0.0432 | 36% |
| K–F | 2.756 | 1 | 0.0077 | 0.0097 | 0.0154 | 0.0218 | 0.0318 | 0.0420 | 35% |
| K–F | 2.757 | 1 | 0.0076 | 0.0095 | 0.0149 | 0.0212 | 0.0309 | 0.0408 | 36% |
| K–F | 2.759 | 1 | 0.0078 | 0.0098 | 0.0156 | 0.0221 | 0.0322 | 0.0426 | 34% |
| K–F | 2.759 | 1 | 0.0082 | 0.0112 | 0.0182 | 0.0261 | 0.0382 | 0.0506 | 27% |
| K–F | 2.762 | 1 | 0.0083 | 0.0111 | 0.0180 | 0.0258 | 0.0378 | 0.0500 | 35% |
| K–F | 2.766 | 1 | 0.0076 | 0.0096 | 0.0150 | 0.0213 | 0.0311 | 0.0410 | 35% |
| K–F | 2.767 | 1 | 0.0081 | 0.0110 | 0.0179 | 0.0256 | 0.0376 | 0.0497 | 21% |
| K–F | 2.769 | 1 | 0.0079 | 0.0102 | 0.0163 | 0.0232 | 0.0339 | 0.0448 | 28% |
| K–F | 2.771 | 1 | 0.0079 | 0.0103 | 0.0164 | 0.0234 | 0.0342 | 0.0453 | 30% |
| K–F | 2.772 | 1 | 0.0079 | 0.0102 | 0.0163 | 0.0232 | 0.0340 | 0.0449 | 26% |
| K–F | 2.772 | 1 | 0.0085 | 0.0117 | 0.0191 | 0.0274 | 0.0403 | 0.0533 | 24% |
| K–F | 2.774 | 1 | 0.0079 | 0.0102 | 0.0163 | 0.0232 | 0.0340 | 0.0449 | 28% |
| K–F | 2.780 | 1 | 0.0080 | 0.0103 | 0.0164 | 0.0234 | 0.0342 | 0.0452 | 31% |
| K–F | 2.785 | 1 | 0.0084 | 0.0115 | 0.0189 | 0.0271 | 0.0398 | 0.0527 | 22% |
| K–F | 2.789 | 1 | 0.0080 | 0.0104 | 0.0167 | 0.0238 | 0.0348 | 0.0460 | 25% |
| K–F | 2.798 | 1 | 0.0082 | 0.0112 | 0.0184 | 0.0263 | 0.0386 | 0.0510 | 31% |
| K–F | 2.800 | 1 | 0.0081 | 0.0107 | 0.0172 | 0.0245 | 0.0359 | 0.0475 | 27% |
| K–F | 2.801 | 1 | 0.0090 | 0.0129 | 0.0216 | 0.0311 | 0.0457 | 0.0606 | 29% |
| K–F | 2.801 | 1 | 0.0079 | 0.0101 | 0.0161 | 0.0228 | 0.0334 | 0.0441 | 34% |
| K–F | 2.808 | 1 | 0.0084 | 0.0112 | 0.0182 | 0.0261 | 0.0382 | 0.0506 | 21% |
| K–F | 2.814 | 1 | 0.0090 | 0.0122 | 0.0202 | 0.0290 | 0.0426 | 0.0564 | 24% |
| K–F | 2.814 | 1 | 0.0084 | 0.0116 | 0.0191 | 0.0274 | 0.0403 | 0.0533 | 30% |
| K–F | 2.814 | 1 | 0.0093 | 0.0129 | 0.0215 | 0.0310 | 0.0457 | 0.0605 | 22% |
| K–F | 2.818 | 1 | 0.0098 | 0.0156 | 0.0271 | 0.0394 | 0.0582 | 0.0772 | 23% |
| K–F | 2.819 | 1 | 0.0084 | 0.0113 | 0.0185 | 0.0266 | 0.0390 | 0.0516 | 24% |
| K–F | 2.825 | 1 | 0.0093 | 0.0132 | 0.0220 | 0.0318 | 0.0468 | 0.0620 | 21% |
| K–F | 2.829 | 1 | 0.0080 | 0.0105 | 0.0168 | 0.0240 | 0.0351 | 0.0464 | 28% |
| K–F | 2.831 | 1 | 0.0079 | 0.0107 | 0.0174 | 0.0248 | 0.0364 | 0.0481 | 16% |
| K–F | 2.833 | 1 | 0.0087 | 0.0119 | 0.0196 | 0.0281 | 0.0413 | 0.0546 | 27% |
| K–F | 2.839 | 1 | 0.0085 | 0.0118 | 0.0196 | 0.0281 | 0.0413 | 0.0546 | 19% |
| K–F | 2.839 | 1 | 0.0082 | 0.0109 | 0.0176 | 0.0251 | 0.0368 | 0.0486 | 26% |
| K–F | 2.842 | 1 | 0.0092 | 0.0130 | 0.0218 | 0.0314 | 0.0463 | 0.0613 | 18% |
| K–F | 2.843 | 1 | 0.0081 | 0.0108 | 0.0174 | 0.0248 | 0.0364 | 0.0481 | 26% |
| K–F | 2.843 | 1 | 0.0084 | 0.0113 | 0.0184 | 0.0263 | 0.0386 | 0.0510 | 23% |
| K–F | 2.844 | 1 | 0.0095 | 0.0142 | 0.0241 | 0.0349 | 0.0514 | 0.0682 | 21% |
| K–F | 2.850 | 1 | 0.0086 | 0.0117 | 0.0193 | 0.0277 | 0.0406 | 0.0538 | 16% |
| K–F | 2.850 | 1 | 0.0079 | 0.0103 | 0.0165 | 0.0235 | 0.0343 | 0.0454 | 24% |
| K–F | 2.860 | 1 | 0.0084 | 0.0113 | 0.0184 | 0.0263 | 0.0386 | 0.0510 | 24% |
| K–F | 2.860 | 1 | 0.0079 | 0.0109 | 0.0177 | 0.0253 | 0.0371 | 0.0491 | 16% |
| K–F | 2.861 | 1 | 0.0084 | 0.0112 | 0.0183 | 0.0261 | 0.0383 | 0.0507 | 21% |
| K–F | 2.862 | 1 | 0.0092 | 0.0129 | 0.0216 | 0.0311 | 0.0458 | 0.0606 | 16% |
| K–F | 2.864 | 1 | 0.0090 | 0.0125 | 0.0208 | 0.0300 | 0.0441 | 0.0584 | 26% |
| K–F | 2.870 | 1 | 0.0092 | 0.0129 | 0.0215 | 0.0310 | 0.0457 | 0.0605 | 13% |
| K–F | 2.870 | 1 | 0.0086 | 0.0117 | 0.0192 | 0.0276 | 0.0405 | 0.0536 | 14% |
| K–F | 2.877 | 1 | 0.0093 | 0.0132 | 0.0221 | 0.0320 | 0.0471 | 0.0623 | 14% |
| K–F | 2.878 | 1 | 0.0123 | 0.0235 | 0.0426 | 0.0627 | 0.0932 | 0.1238 | 22% |
| K–F | 2.881 | 1 | 0.0087 | 0.0123 | 0.0205 | 0.0295 | 0.0434 | 0.0575 | 17% |
| K–F | 2.882 | 1 | 0.0097 | 0.0144 | 0.0246 | 0.0356 | 0.0525 | 0.0695 | 14% |
| K–F | 2.883 | 1 | 0.0090 | 0.0134 | 0.0227 | 0.0327 | 0.0483 | 0.0639 | 17% |
| K–F | 2.884 | 1 | 0.0088 | 0.0123 | 0.0205 | 0.0295 | 0.0433 | 0.0574 | 22% |
| K–F | 2.889 | 1 | 0.0086 | 0.0119 | 0.0195 | 0.0281 | 0.0412 | 0.0546 | 9% |
| K–F | 2.895 | 1 | 0.0089 | 0.0126 | 0.0209 | 0.0301 | 0.0443 | 0.0587 | 20% |
| K–F | 2.895 | 1 | 0.0086 | 0.0121 | 0.0201 | 0.0289 | 0.0425 | 0.0563 | 20% |
| K–F | 2.899 | 1 | 0.0087 | 0.0121 | 0.0200 | 0.0288 | 0.0423 | 0.0560 | 10% |
| K–F | 2.904 | 1 | 0.0102 | 0.0160 | 0.0278 | 0.0404 | 0.0598 | 0.0793 | 14% |
| K–F | 2.904 | 1 | 0.0090 | 0.0126 | 0.0211 | 0.0304 | 0.0447 | 0.0592 | 17% |
| K–F | 2.905 | 1 | 0.0121 | 0.0221 | 0.0399 | 0.0585 | 0.0869 | 0.1155 | 15% |
| K–F | 2.907 | 1 | 0.0110 | 0.0177 | 0.0311 | 0.0454 | 0.0672 | 0.0892 | 13% |
| K–F | 2.909 | 1 | 0.0101 | 0.0156 | 0.0270 | 0.0392 | 0.0579 | 0.0768 | 16% |
| K–F | 2.912 | 1 | 0.0087 | 0.0123 | 0.0204 | 0.0294 | 0.0432 | 0.0572 | 7% |
| K–F | 2.914 | 1 | 0.0100 | 0.0155 | 0.0268 | 0.0389 | 0.0575 | 0.0763 | 7% |
| K–F | 2.914 | 1 | 0.0102 | 0.0162 | 0.0282 | 0.0411 | 0.0607 | 0.0805 | 13% |
| K–F | 2.917 | 1 | 0.0099 | 0.0145 | 0.0247 | 0.0357 | 0.0527 | 0.0699 | 8% |
| K–F | 2.919 | 1 | 0.0083 | 0.0111 | 0.0181 | 0.0258 | 0.0379 | 0.0501 | 18% |
| K–F | 2.924 | 1 | 0.0105 | 0.0163 | 0.0282 | 0.0410 | 0.0606 | 0.0804 | 6% |
| K–F | 2.925 | 1 | 0.0089 | 0.0125 | 0.0208 | 0.0299 | 0.0439 | 0.0582 | 19% |
| K–F | 2.926 | 1 | 0.0092 | 0.0131 | 0.0221 | 0.0318 | 0.0469 | 0.0621 | 15% |
| K–F | 2.926 | 1 | 0.0091 | 0.0131 | 0.0221 | 0.0319 | 0.0470 | 0.0623 | 16% |
| K–F | 2.927 | 1 | 0.0102 | 0.0156 | 0.0268 | 0.0389 | 0.0575 | 0.0763 | 7% |
| K–F | 2.928 | 1 | 0.0085 | 0.0117 | 0.0193 | 0.0277 | 0.0407 | 0.0539 | 17% |
| K–F | 2.929 | 1 | 0.0088 | 0.0122 | 0.0202 | 0.0291 | 0.0427 | 0.0566 | 19% |
| K–F | 2.931 | 1 | 0.0096 | 0.0144 | 0.0245 | 0.0355 | 0.0524 | 0.0695 | 17% |
| K–F | 2.931 | 1 | 0.0088 | 0.0122 | 0.0202 | 0.0291 | 0.0427 | 0.0566 | 9% |
| K–F | 2.932 | 1 | 0.0116 | 0.0198 | 0.0352 | 0.0515 | 0.0763 | 0.1014 | 17% |
| K–F | 2.946 | 1 | 0.0095 | 0.0141 | 0.0240 | 0.0347 | 0.0512 | 0.0679 | 15% |
| K–F | 2.956 | 1 | 0.0084 | 0.0118 | 0.0195 | 0.0280 | 0.0412 | 0.0545 | 11% |
| K–F | 2.963 | 1 | 0.0091 | 0.0133 | 0.0223 | 0.0322 | 0.0475 | 0.0629 | 3% |
| K–F | 2.978 | 1 | 0.0108 | 0.0178 | 0.0313 | 0.0456 | 0.0676 | 0.0897 | 13% |
| K–F | 2.997 | 1 | 0.0129 | 0.0237 | 0.0429 | 0.0631 | 0.0938 | 0.1246 | −7% |
| K–F | 3.001 | 1 | 0.0094 | 0.0139 | 0.0237 | 0.0343 | 0.0505 | 0.0669 | 2% |
| K–F | 3.015 | 1 | 0.0114 | 0.0196 | 0.0349 | 0.0510 | 0.0757 | 0.1005 | 4% |
| K–F | 3.016 | 1 | 0.0086 | 0.0122 | 0.0203 | 0.0291 | 0.0428 | 0.0567 | 4% |
| K–F | 3.043 | 1 | 0.0094 | 0.0142 | 0.0243 | 0.0352 | 0.0519 | 0.0688 | −3% |
| K–F | 3.048 | 1 | 0.0104 | 0.0165 | 0.0287 | 0.0418 | 0.0618 | 0.0820 | 5% |
| K–F | 3.085 | 1 | 0.0118 | 0.0208 | 0.0373 | 0.0546 | 0.0811 | 0.1077 | 2% |
| K–F | 3.091 | 1 | 0.0129 | 0.0243 | 0.0442 | 0.0650 | 0.0967 | 0.1285 | −3% |
| K–F | 3.194 | 1 | 0.0171 | 0.0395 | 0.0745 | 0.1104 | 0.1648 | 0.2193 | −24% |
| K–F | 3.210 | 1 | 0.0095 | 0.0148 | 0.0255 | 0.0370 | 0.0546 | 0.0724 | −1% |
| Zn–F | 1.917 | 1 | 0.0026 | 0.0027 | 0.0030 | 0.0035 | 0.0046 | 0.0058 | 82% |
| Zn–F | 1.968 | 1 | 0.0032 | 0.0033 | 0.0039 | 0.0049 | 0.0066 | 0.0084 | 77% |
| Zn–F | 1.985 | 1 | 0.0029 | 0.0031 | 0.0038 | 0.0047 | 0.0064 | 0.0082 | 75% |
| Zn–F | 1.996 | 1 | 0.0030 | 0.0033 | 0.0040 | 0.0051 | 0.0070 | 0.0090 | 72% |
| Zn–F | 2.000 | 1 | 0.0035 | 0.0036 | 0.0045 | 0.0057 | 0.0078 | 0.0101 | 73% |
| Zn–F | 2.000 | 1 | 0.0030 | 0.0033 | 0.0040 | 0.0050 | 0.0069 | 0.0088 | 73% |
| Zn–F | 2.016 | 1 | 0.0032 | 0.0034 | 0.0041 | 0.0053 | 0.0072 | 0.0092 | 63% |
| Zn–F | 2.018 | 1 | 0.0032 | 0.0034 | 0.0042 | 0.0053 | 0.0072 | 0.0093 | 63% |
| Zn–F | 2.031 | 1 | 0.0032 | 0.0035 | 0.0044 | 0.0056 | 0.0077 | 0.0099 | 60% |
| Zn–F | 2.052 | 1 | 0.0035 | 0.0038 | 0.0049 | 0.0064 | 0.0089 | 0.0115 | 57% |
| Zn–F | 2.052 | 1 | 0.0034 | 0.0037 | 0.0047 | 0.0061 | 0.0085 | 0.0110 | 56% |
| Zn–F | 2.063 | 1 | 0.0036 | 0.0039 | 0.0050 | 0.0066 | 0.0092 | 0.0119 | 54% |
| Zn–F | 2.065 | 1 | 0.0036 | 0.0039 | 0.0051 | 0.0067 | 0.0093 | 0.0120 | 53% |
| Zn–F | 2.072 | 1 | 0.0036 | 0.0040 | 0.0053 | 0.0070 | 0.0098 | 0.0127 | 56% |
| Zn–F | 2.072 | 1 | 0.0037 | 0.0041 | 0.0053 | 0.0070 | 0.0098 | 0.0128 | 53% |
| Zn–F | 2.080 | 1 | 0.0037 | 0.0041 | 0.0054 | 0.0072 | 0.0101 | 0.0131 | 51% |
| Zn–F | 2.081 | 1 | 0.0037 | 0.0041 | 0.0054 | 0.0072 | 0.0100 | 0.0130 | 51% |
| Zn–F | 2.111 | 1 | 0.0040 | 0.0046 | 0.0064 | 0.0086 | 0.0122 | 0.0159 | 53% |
| Sn–F | 1.998 | 1 | 0.0021 | 0.0021 | 0.0023 | 0.0027 | 0.0035 | 0.0043 | 92% |
| Sn–F | 1.999 | 1 | 0.0021 | 0.0022 | 0.0024 | 0.0027 | 0.0035 | 0.0044 | 92% |
| Sn–F | 2.043 | 1 | 0.0023 | 0.0024 | 0.0027 | 0.0032 | 0.0042 | 0.0053 | 84% |
| Sn–F | 2.062 | 1 | 0.0024 | 0.0025 | 0.0029 | 0.0035 | 0.0047 | 0.0060 | 77% |
| Sn–F | 2.063 | 1 | 0.0025 | 0.0026 | 0.0030 | 0.0036 | 0.0048 | 0.0061 | 77% |
| Sn–F | 2.064 | 1 | 0.0026 | 0.0027 | 0.0031 | 0.0038 | 0.0050 | 0.0064 | 89% |
| Sn–F | 2.067 | 1 | 0.0027 | 0.0028 | 0.0032 | 0.0040 | 0.0053 | 0.0068 | 84% |
| Sn–F | 2.071 | 1 | 0.0026 | 0.0027 | 0.0032 | 0.0039 | 0.0052 | 0.0066 | 88% |
| Sn–F | 2.117 | 1 | 0.0031 | 0.0032 | 0.0040 | 0.0051 | 0.0070 | 0.0091 | 76% |
| Sn–F | 2.131 | 1 | 0.0030 | 0.0031 | 0.0038 | 0.0049 | 0.0067 | 0.0086 | 83% |
| Sn–F | 2.155 | 1 | 0.0032 | 0.0034 | 0.0044 | 0.0056 | 0.0078 | 0.0101 | 79% |
| Sn–F | 2.160 | 1 | 0.0033 | 0.0037 | 0.0048 | 0.0062 | 0.0087 | 0.0113 | 75% |
| Sn–F | 2.160 | 1 | 0.0028 | 0.0031 | 0.0039 | 0.0050 | 0.0069 | 0.0089 | 69% |
| Sn–F | 2.181 | 1 | 0.0030 | 0.0033 | 0.0042 | 0.0055 | 0.0076 | 0.0098 | 66% |
| Sn–F | 2.196 | 1 | 0.0036 | 0.0040 | 0.0054 | 0.0071 | 0.0101 | 0.0131 | 73% |
| Sn–F | 2.200 | 1 | 0.0032 | 0.0036 | 0.0048 | 0.0064 | 0.0089 | 0.0116 | 64% |
| Sn–F | 2.211 | 1 | 0.0037 | 0.0043 | 0.0059 | 0.0080 | 0.0113 | 0.0148 | 68% |
| Sn–F | 2.211 | 1 | 0.0037 | 0.0042 | 0.0058 | 0.0077 | 0.0110 | 0.0143 | 72% |
| Sn–F | 2.265 | 1 | 0.0037 | 0.0043 | 0.0060 | 0.0081 | 0.0115 | 0.0150 | 63% |
| Sn–F | 2.506 | 1 | 0.0050 | 0.0076 | 0.0124 | 0.0177 | 0.0258 | 0.0341 | 36% |
| Sn–F | 2.554 | 1 | 0.0048 | 0.0075 | 0.0123 | 0.0175 | 0.0257 | 0.0339 | 34% |
| Sn–F | 2.560 | 1 | 0.0053 | 0.0083 | 0.0139 | 0.0199 | 0.0291 | 0.0385 | 33% |
| Sn–F | 2.593 | 1 | 0.0053 | 0.0084 | 0.0140 | 0.0200 | 0.0294 | 0.0388 | 28% |

Where a shell is narrow, a measurement sees its thermal σ² and the static variance of its lengths added together. By kind, and split at any gap of over 0.2 Å, these are:

| Pair | Contacts in the primitive cell | Mean length (Å) | Static variance (Å²) | Thermal σ² at 20 K (Å²) | At 300 K | Range of lengths (Å) | Range of σ² at 300 K |
| --- | --- | --- | --- | --- | --- | --- | --- |
| Mg–F | 24 | 1.989 | 0.0025 | 0.0040 | 0.0062 | 1.901 to 2.178 | 0.0041 to 0.0156 |
| K–F | 123 | 2.821 | 0.0156 | 0.0085 | 0.0290 | 2.536 to 3.210 | 0.0114 to 0.1104 |
| Zn–F | 18 | 2.032 | 0.0022 | 0.0034 | 0.0060 | 1.917 to 2.111 | 0.0035 to 0.0086 |
| Sn–F from 2.00 Å | 19 | 2.124 | 0.0057 | 0.0029 | 0.0051 | 1.998 to 2.265 | 0.0027 to 0.0081 |
| Sn–F from 2.51 Å | 4 | 2.553 | 0.0010 | 0.0051 | 0.0188 | 2.506 to 2.593 | 0.0175 to 0.0200 |

#### Pair distribution

Every pair within 13.5 Å adds a Gaussian of variance σ² at its distance. With ρᵢⱼ(r) the pairs of two elements per Å and per atom, each counted from both of its atoms, ρ the atoms per Å³ and w an element's weight, G(r) = Σ wᵢ·wⱼ·ρᵢⱼ(r)/(⟨w⟩²·r) − 4πr·ρ. Here ρ = 1/15.229. For X-rays w is taken as the atomic number, and for neutrons it is the natural element's scattering length in pymatgen's table. At 300 K, in 1/Å²:

| r (Å) | X-rays | neutrons |
| --- | --- | --- |
| 1.20 | −0.99 | −0.99 |
| 1.30 | −1.07 | −1.07 |
| 1.40 | −1.16 | −1.16 |
| 1.50 | −1.24 | −1.24 |
| 1.60 | −1.32 | −1.32 |
| 1.70 | −1.40 | −1.40 |
| 1.80 | −1.36 | −1.25 |
| 1.90 | −0.34 | 0.46 |
| 2.00 | 1.90 | 2.71 |
| 2.10 | 1.57 | 1.40 |
| 2.20 | −0.10 | −0.47 |
| 2.30 | −1.25 | −1.40 |
| 2.40 | −1.48 | −1.48 |
| 2.50 | −0.99 | −0.75 |
| 2.60 | −0.16 | 0.76 |
| 2.70 | 0.65 | 2.81 |
| 2.80 | 0.94 | 4.08 |
| 2.90 | 0.33 | 3.07 |
| 3.00 | −0.74 | 0.79 |
| 3.10 | −1.57 | −0.91 |
| 3.20 | −1.74 | −1.62 |
| 3.30 | −0.95 | −1.56 |
| 3.40 | 0.35 | −1.14 |
| 3.50 | 0.80 | −1.04 |
| 3.60 | 0.44 | −1.35 |
| 3.70 | 0.50 | −1.49 |
| 3.80 | 0.92 | −1.24 |
| 3.90 | 1.26 | −0.62 |
| 4.00 | 1.58 | −0.14 |
| 4.10 | 1.16 | −0.37 |
| 4.20 | 0.27 | −0.67 |
| 4.30 | 0.00 | −0.25 |
| 4.40 | 0.30 | 0.76 |
| 4.50 | 0.70 | 1.61 |
| 4.60 | 0.76 | 1.86 |
| 4.70 | 0.63 | 1.99 |
| 4.80 | 0.62 | 2.37 |
| 4.90 | 0.45 | 2.43 |
| 5.00 | −0.27 | 1.56 |
| 5.10 | −1.33 | 0.04 |
| 5.20 | −2.18 | −1.29 |
| 5.30 | −2.51 | −1.95 |
| 5.40 | −2.35 | −1.91 |
| 5.50 | −1.76 | −1.35 |
| 5.60 | −0.84 | −0.59 |
| 5.70 | −0.13 | −0.17 |
| 5.80 | 0.18 | −0.16 |
| 5.90 | 0.55 | 0.04 |
| 6.00 | 0.81 | 0.49 |
| 6.10 | 0.68 | 0.71 |
| 6.20 | 0.43 | 0.68 |
| 6.30 | 0.34 | 0.64 |
| 6.40 | 0.39 | 0.40 |
| 6.50 | 0.64 | −0.11 |
| 6.60 | 1.02 | −0.61 |
| 6.70 | 1.14 | −0.98 |
| 6.80 | 0.87 | −1.25 |
| 6.90 | 0.62 | −1.31 |
| 7.00 | 0.64 | −1.04 |
| 7.10 | 0.71 | −0.34 |
| 7.20 | 0.77 | 0.72 |
| 7.30 | 0.85 | 1.69 |
| 7.40 | 0.76 | 2.23 |
| 7.50 | 0.25 | 2.14 |
| 7.60 | −0.65 | 1.24 |
| 7.70 | −1.65 | −0.18 |
| 7.80 | −2.37 | −1.47 |
| 7.90 | −2.42 | −2.11 |
| 8.00 | −1.83 | −1.94 |

#### Kinetic energies and isotopes

An atom's kinetic energy K is half of its share of every mode's energy, and its mean force constant is its mass times its mean square angular frequency. K exceeds the classical 3kT/2 by an amount that, when hot, goes as the force constant over the mass, so among one element's sites the stiffest draws the heavy isotopes most. Modes too soft to count elsewhere are given their classical energy here. For a nominal isotope one unit heavier than the element's mean mass m, whether or not it has one, ln β = (K/kT − 3/2)/(m + 1), to first order in the mass. For the first site below at 300 K that is (43.057/25.852 − 1.5)/(19.00 + 1) = 8.28×10⁻³. Between two phases at equilibrium the difference of their 1000 ln β is the vibrational part of the fractionation, per thousand. In the heaviest elements the nucleus's size matters more.

| Element | Atoms | Nearest neighbour (Å) | K at 20 K (meV) | K at 300 K | K at 600 K | Force constant (N/m) | 1000 ln β at 300 K | At 600 K |
| --- | --- | --- | --- | --- | --- | --- | --- | --- |
| F | 1 | 2.160 | 19.829 | 43.057 | 79.768 | 67 | 8.28 | 2.14 |
| F | 1 | 1.917 | 24.479 | 44.773 | 80.678 | 95 | 11.60 | 3.02 |
| F | 1 | 1.965 | 20.328 | 42.989 | 79.725 | 66 | 8.14 | 2.10 |
| F | 1 | 2.131 | 21.954 | 43.746 | 80.124 | 78 | 9.61 | 2.48 |
| F | 1 | 1.964 | 23.484 | 44.606 | 80.597 | 93 | 11.27 | 2.94 |
| F | 1 | 2.063 | 25.311 | 45.272 | 80.943 | 104 | 12.56 | 3.28 |
| F | 1 | 1.992 | 22.841 | 44.148 | 80.343 | 85 | 10.39 | 2.70 |
| F | 1 | 2.071 | 21.758 | 43.763 | 80.139 | 79 | 9.64 | 2.50 |
| F | 1 | 1.998 | 22.689 | 44.988 | 80.842 | 101 | 12.01 | 3.18 |
| F | 1 | 1.975 | 25.837 | 45.557 | 81.111 | 109 | 13.11 | 3.44 |
| F | 1 | 1.981 | 20.278 | 42.950 | 79.704 | 65 | 8.07 | 2.08 |
| F | 1 | 2.034 | 24.552 | 45.337 | 81.006 | 106 | 12.69 | 3.34 |
| F | 1 | 1.997 | 25.482 | 45.183 | 80.894 | 102 | 12.39 | 3.23 |
| F | 1 | 2.000 | 21.967 | 43.473 | 79.974 | 74 | 9.08 | 2.34 |
| F | 1 | 1.901 | 24.183 | 44.676 | 80.630 | 94 | 11.41 | 2.97 |
| F | 1 | 1.997 | 24.240 | 44.536 | 80.543 | 91 | 11.14 | 2.89 |
| F | 1 | 1.984 | 24.010 | 44.444 | 80.495 | 90 | 10.96 | 2.84 |
| F | 1 | 2.067 | 23.070 | 44.466 | 80.514 | 90 | 11.00 | 2.86 |
| F | 1 | 1.951 | 24.865 | 44.934 | 80.764 | 98 | 11.91 | 3.10 |
| F | 1 | 1.965 | 24.340 | 44.941 | 80.775 | 98 | 11.92 | 3.11 |
| F | 1 | 1.995 | 24.269 | 44.551 | 80.551 | 91 | 11.17 | 2.90 |
| F | 1 | 1.968 | 20.530 | 43.200 | 79.844 | 70 | 8.55 | 2.21 |
| F | 1 | 1.968 | 25.200 | 45.242 | 80.939 | 104 | 12.50 | 3.27 |
| F | 1 | 1.975 | 24.865 | 44.929 | 80.761 | 98 | 11.90 | 3.10 |
| F | 1 | 2.005 | 24.803 | 44.873 | 80.727 | 97 | 11.79 | 3.07 |
| F | 1 | 1.988 | 25.180 | 45.131 | 80.873 | 101 | 12.29 | 3.21 |
| F | 1 | 2.117 | 24.085 | 44.300 | 80.407 | 87 | 10.68 | 2.76 |
| F | 1 | 1.998 | 23.990 | 44.442 | 80.493 | 90 | 10.95 | 2.84 |
| F | 1 | 2.196 | 22.639 | 44.025 | 80.265 | 83 | 10.15 | 2.62 |
| F | 1 | 1.967 | 25.086 | 44.996 | 80.795 | 99 | 12.03 | 3.13 |
| F | 1 | 1.999 | 21.609 | 44.585 | 80.626 | 94 | 11.23 | 2.97 |
| F | 1 | 1.979 | 24.403 | 44.610 | 80.583 | 92 | 11.28 | 2.93 |
| F | 1 | 2.007 | 24.622 | 44.593 | 80.568 | 92 | 11.25 | 2.91 |
| F | 1 | 2.064 | 21.449 | 43.810 | 80.169 | 80 | 9.73 | 2.53 |
| F | 1 | 1.917 | 23.184 | 44.109 | 80.322 | 84 | 10.31 | 2.67 |
| F | 1 | 2.050 | 26.077 | 45.615 | 81.127 | 109 | 13.22 | 3.45 |
| Mg | 1 | 1.901 | 33.762 | 49.019 | 82.946 | 212 | 15.65 | 4.12 |
| Mg | 1 | 1.967 | 33.262 | 48.563 | 82.680 | 201 | 14.96 | 3.92 |
| Mg | 1 | 1.951 | 32.102 | 48.112 | 82.446 | 192 | 14.27 | 3.74 |
| Mg | 1 | 1.917 | 32.423 | 48.257 | 82.526 | 195 | 14.49 | 3.80 |
| K | 1 | 2.759 | 12.762 | 40.285 | 78.317 | 47 | 1.45 | 0.37 |
| K | 1 | 2.703 | 11.497 | 40.031 | 78.188 | 39 | 1.21 | 0.31 |
| K | 1 | 2.657 | 13.570 | 40.497 | 78.425 | 54 | 1.66 | 0.42 |
| K | 1 | 2.682 | 11.338 | 39.993 | 78.169 | 38 | 1.17 | 0.30 |
| K | 1 | 2.649 | 12.740 | 40.295 | 78.322 | 48 | 1.46 | 0.37 |
| K | 1 | 2.588 | 12.363 | 40.240 | 78.295 | 46 | 1.41 | 0.36 |
| K | 1 | 2.744 | 12.103 | 40.146 | 78.247 | 43 | 1.32 | 0.33 |
| K | 1 | 2.598 | 12.640 | 40.302 | 78.326 | 48 | 1.47 | 0.37 |
| K | 1 | 2.536 | 12.412 | 40.324 | 78.338 | 49 | 1.49 | 0.38 |
| K | 1 | 2.681 | 13.390 | 40.458 | 78.405 | 53 | 1.62 | 0.41 |
| K | 1 | 2.628 | 11.952 | 40.207 | 78.278 | 45 | 1.38 | 0.35 |
| K | 1 | 2.706 | 13.255 | 40.421 | 78.386 | 52 | 1.58 | 0.40 |
| Zn | 1 | 1.968 | 18.595 | 42.309 | 79.369 | 190 | 2.06 | 0.53 |
| Zn | 1 | 2.000 | 18.664 | 42.291 | 79.358 | 188 | 2.05 | 0.52 |
| Zn | 1 | 1.917 | 18.214 | 42.296 | 79.369 | 190 | 2.05 | 0.53 |
| Sn | 1 | 1.998 | 12.344 | 40.998 | 78.712 | 221 | 0.72 | 0.19 |
| Sn | 1 | 2.117 | 13.321 | 40.873 | 78.630 | 204 | 0.68 | 0.17 |
| Sn | 1 | 1.999 | 11.999 | 40.850 | 78.632 | 205 | 0.67 | 0.17 |
| Sn | 1 | 2.062 | 13.209 | 41.045 | 78.725 | 222 | 0.73 | 0.19 |
| Sn | 1 | 2.063 | 13.069 | 40.961 | 78.680 | 214 | 0.71 | 0.18 |

### Limits

As a test, six supercells were drawn from the harmonic phonons' own distribution of displacements, with zero-point motion. This is the rms force that the harmonic constants miss in them, as a share of the whole, at the first of 100, 300 and 600 K where it passes 40%. A large share need not shift an element's mean frequency much.

| T (K) | All atoms of ordering F2-7 | F | Mg | K | Zn | Sn |
| --- | --- | --- | --- | --- | --- | --- |
| 300 | 37% | 36% | 29% | 50% | 33% | 35% |
| 600 | 50% | 50% | 40% | 61% | 43% | 46% |

| T (K) | All atoms of ordering F2-1 | F | Mg | K | Zn | Sn |
| --- | --- | --- | --- | --- | --- | --- |
| 600 | 50% | 49% | 37% | 65% | 42% | 44% |

| T (K) | All atoms of ordering F2-25 | F | Mg | Zn | K | Sn |
| --- | --- | --- | --- | --- | --- | --- |
| 300 | 33% | 32% | 33% | 33% | 41% | 32% |
| 600 | 59% | 59% | 34% | 42% | 77% | 47% |

The motion is harmonic, so the peaks are symmetric. These values have no error bar of their own. In ordering F2-7 50% of the rms force at 600 K isn't harmonic, so its values at that temperature and above are rough. For K in ordering F2-7 50% of the rms force isn't harmonic at 300 K, so that element's motion is rough from there. In ordering F2-1 50% of the rms force at 600 K isn't harmonic, so its values at that temperature and above are rough. In ordering F2-25 59% of the rms force at 600 K isn't harmonic, so its values at that temperature and above are rough. For K in ordering F2-25 41% of the rms force isn't harmonic at 300 K, so that element's motion is rough from there. No separate long-range electric term is added to the phonons, so the splitting of longitudinal from transverse optical modes is missing at Γ and rough near it.

## Carrier masses

The bands are VASP's, in r²SCAN, with a Hubbard U where the polymorph has one.

### Carrier masses of K12Mg4Zn3Sn5F36 (F2)

The values are means over the orderings F2-1 (29%) and F2-7 (55%), by the shares that they stand for at 300 K. The other 16% of the polymorph is left out, and may differ. Each is treated as a perfect crystal, so the scattering by disorder among them is left out.

### Ordering F2-1

#### The bands

The cell, in Å, is the one relaxed in r²SCAN+rVV10, with 60 atoms. Tensors below are in its Cartesian frame, directions in square brackets are the nearest short multiples of its vectors, within 8°, and k-points are fractions of its reciprocal vectors.

```
    8.0996     0.0003    -0.0082
    4.0482     8.9615     0.0137
    1.8999     1.3076    12.4556
```

The density was found in r²SCAN without spin–orbit coupling, in VASP, with plane waves to 500 eV on a 4×3×2 mesh. rVV10, which serves the forces, is left out.

VASP printed these iterations, with the energy, its change and the residuals:

```
       N       E                     dE             d eps       ncg     rms          rms(c)
DAV:   1    -0.560815027050E+03   -0.56082E+03   -0.14953E+01 15120   0.388E+01    0.606E+00
DAV:   2    -0.560117622484E+03    0.69740E+00   -0.34596E+00 16520   0.184E+01    0.213E+00
DAV:   3    -0.560115044526E+03    0.25780E-02   -0.77916E-01 16520   0.592E+00    0.172E+00
DAV:   4    -0.560129133049E+03   -0.14089E-01   -0.19484E-01 16380   0.463E+00    0.889E-01
DAV:   5    -0.560116713016E+03    0.12420E-01   -0.28038E-02 15750   0.288E+00    0.383E-01
DAV:   6    -0.560116729444E+03   -0.16427E-04   -0.31688E-02 15680   0.102E+00    0.187E-01
DAV:   7    -0.560117256239E+03   -0.52679E-03   -0.39119E-03 13450   0.553E-01    0.146E-01
DAV:   8    -0.560116816625E+03    0.43961E-03   -0.36371E-04  8170   0.470E-01    0.883E-02
DAV:   9    -0.560116281904E+03    0.53472E-03   -0.69048E-04  9420   0.381E-01    0.312E-02
DAV:  10    -0.560116257990E+03    0.23914E-04   -0.71812E-04  9060   0.239E-01    0.412E-02
DAV:  11    -0.560116256434E+03    0.15552E-05   -0.42125E-04  7970   0.133E-01    0.424E-02
DAV:  12    -0.560116158711E+03    0.97723E-04   -0.68770E-05  6440   0.158E-01    0.261E-02
DAV:  13    -0.560116190645E+03   -0.31934E-04   -0.12876E-04  6260   0.105E-01    0.136E-02
DAV:  14    -0.560116215950E+03   -0.25305E-04   -0.58697E-05  6020   0.127E-01    0.953E-03
DAV:  15    -0.560116215817E+03    0.13317E-06   -0.38328E-05  6020   0.689E-02
   1 F= -.56011622E+03 E0= -.56011622E+03  d E =-.236796E-15
```

Transport needs the bands' slopes within a few kT of each edge, which a uniform mesh smooths over where a valley is narrow. So the levels were found on a 6×6×4 mesh, and its spacing was then halved, up to three times, wherever a band bends sharply near an edge. That gave 128 distinct k-points, 76 of them on the uniform mesh. 5 valence and 2 conduction bands come within 1.2 eV of the edges, and BoltzTraP2 fitted each by a Fourier series that reaches 99 Å in real space. The density, the levels and the fit took 14860 s on 60 CPUs (AMD EPYC).

These are the levels in eV that VASP returned at those k-points, beginning with the nearest to either edge. V1 is the highest valence level and C1 the lowest conduction level.

| k | V3 | V2 | V1 | C1 | C2 |
| --- | --- | --- | --- | --- | --- |
| (0.083, 0.083, 0.25) | 1.0445 | 1.3364 | 1.6567 | 4.7174 | 5.8657 |
| (0.083, 0.083, 0.125) | 1.0475 | 1.3367 | 1.6584 | 4.7175 | 5.8479 |
| (0.083, 0.083, 0.375) | 1.0420 | 1.3329 | 1.6566 | 4.7178 | 5.8827 |
| (0.083, 0.083, 0) | 1.0495 | 1.3334 | 1.6609 | 4.7181 | 5.8406 |
| (0.083, 0.083, 0.5) | 1.0415 | 1.3280 | 1.6582 | 4.7185 | 5.8894 |
| (0.083, 0.167, 0.25) | 1.0365 | 1.3465 | 1.6573 | 4.7185 | 5.8641 |
| (0.083, 0.167, 0.125) | 1.0391 | 1.3467 | 1.6591 | 4.7186 | 5.8460 |
| (0.083, 0.083, −0.125) | 1.0492 | 1.3284 | 1.6626 | 4.7187 | 5.8485 |
| (0.083, 0.167, 0.375) | 1.0359 | 1.3412 | 1.6572 | 4.7190 | 5.8789 |
| (0.083, 0.167, 0) | 1.0423 | 1.3416 | 1.6615 | 4.7191 | 5.8363 |
| (0.083, 0.167, 0.5) | 1.0378 | 1.3337 | 1.6588 | 4.7196 | 5.8820 |
| (0.083, 0.167, −0.125) | 1.0445 | 1.3340 | 1.6632 | 4.7198 | 5.8408 |
| (0, 0, 0) | 1.0471 | 1.3529 | 1.6307 | 4.7201 | 5.7937 |
| (0, 0, 0.25) | 1.0425 | 1.3504 | 1.6295 | 4.7202 | 5.8163 |
| (0.333, −0.333, 0) | 1.0345 | 1.3523 | 1.7574 | 4.8953 | 6.0669 |
| (0, 0, 0.5) | 1.0376 | 1.3483 | 1.6284 | 4.7203 | 5.8368 |
| (0.333, 0.5, 0) | 1.0412 | 1.3421 | 1.7571 | 4.8874 | 6.0918 |
| (0.333, −0.167, 0) | 1.0497 | 1.3422 | 1.7565 | 4.8983 | 6.0929 |
| (0.333, 0.333, −0.25) | 1.0731 | 1.3050 | 1.7563 | 4.8852 | 6.1527 |
| (0.333, 0.333, 0) | 1.0637 | 1.3209 | 1.7562 | 4.8821 | 6.1430 |
| (0.083, 0.25, 0.25) | 1.0245 | 1.3609 | 1.6583 | 4.7215 | 5.8474 |
| (0.083, 0.25, 0.125) | 1.0257 | 1.3621 | 1.6602 | 4.7216 | 5.8300 |
| (0.333, 0.167, −0.25) | 1.0839 | 1.2987 | 1.7560 | 4.8872 | 6.1974 |
| (0.333, 0.5, −0.25) | 1.0550 | 1.3226 | 1.7560 | 4.8906 | 6.0935 |
| (0.333, 0, 0) | 1.0724 | 1.3205 | 1.7556 | 4.8927 | 6.1369 |
| (0.333, 0.167, 0) | 1.0800 | 1.3090 | 1.7555 | 4.8846 | 6.1545 |
| (0.333, −0.333, −0.25) | 1.0483 | 1.3338 | 1.7554 | 4.8983 | 6.0728 |
| (0.333, 0, −0.25) | 1.0766 | 1.3110 | 1.7552 | 4.8951 | 6.1756 |
| (0.333, −0.167, −0.25) | 1.0591 | 1.3283 | 1.7549 | 4.9008 | 6.1092 |
| (0, 0.167, 0) | 1.0315 | 1.3712 | 1.6310 | 4.7245 | 5.7727 |
| (0, 0.167, 0.25) | 1.0259 | 1.3720 | 1.6296 | 4.7245 | 5.7984 |
| (0, 0.167, −0.25) | 1.0352 | 1.3599 | 1.6302 | 4.7245 | 5.7877 |
| (0, 0.167, 0.5) | 1.0290 | 1.3613 | 1.6286 | 4.7246 | 5.8117 |
| (0.333, 0.5, 0.25) | 1.0446 | 1.3418 | 1.7524 | 4.8872 | 6.1144 |
| (0.083, 0.333, 0.125) | 1.0110 | 1.3783 | 1.6614 | 4.7256 | 5.8017 |
| (0.083, 0.333, 0.25) | 1.0118 | 1.3757 | 1.6594 | 4.7256 | 5.8174 |
| (0.333, −0.333, 0.25) | 1.0377 | 1.3526 | 1.7518 | 4.8950 | 6.0943 |
| (0.333, 0.5, 0.5) | 1.0585 | 1.3222 | 1.7512 | 4.8903 | 6.1144 |
| (0.333, 0.333, 0.5) | 1.0766 | 1.3042 | 1.7507 | 4.8852 | 6.1537 |
| (0.333, 0.333, 0.25) | 1.0672 | 1.3201 | 1.7506 | 4.8821 | 6.1467 |
| (0.333, −0.333, 0.5) | 1.0515 | 1.3342 | 1.7498 | 4.8980 | 6.0999 |
| (0.25, 0.25, 0) | 1.0599 | 1.3040 | 1.7496 | 4.7851 | 6.0652 |
| (0.333, −0.167, 0.25) | 1.0529 | 1.3429 | 1.7495 | 4.8981 | 6.1182 |
| (0.25, 0.167, 0) | 1.0685 | 1.2968 | 1.7490 | 4.7857 | 6.0568 |
| (0.333, 0.167, 0.5) | 1.0874 | 1.2982 | 1.7489 | 4.8874 | 6.1943 |
| (0.333, 0.167, 0.25) | 1.0837 | 1.3084 | 1.7485 | 4.8848 | 6.1605 |
| (0.25, 0.25, −0.375) | 1.0668 | 1.2864 | 1.7482 | 4.7879 | 6.1207 |
| (0.167, 0.167, 0.25) | 1.0510 | 1.3120 | 1.7091 | 4.7297 | 5.9772 |
| (0.167, 0.167, 0.125) | 1.0526 | 1.3124 | 1.7114 | 4.7297 | 5.9556 |
| (0.333, 0, 0.25) | 1.0760 | 1.3205 | 1.7478 | 4.8928 | 6.1562 |
| (0.333, −0.167, 0.5) | 1.0621 | 1.3291 | 1.7478 | 4.9006 | 6.1361 |
| (0.25, 0.167, −0.375) | 1.0714 | 1.2830 | 1.7477 | 4.7883 | 6.1234 |
| (0.333, 0, 0.5) | 1.0799 | 1.3113 | 1.7474 | 4.8952 | 6.1980 |
| (0.167, 0.167, 0.375) | 1.0506 | 1.3067 | 1.7090 | 4.7305 | 6.0001 |
| (0.167, 0.167, 0) | 1.0547 | 1.3074 | 1.7145 | 4.7306 | 5.9483 |
| (0.167, 0.083, 0.125) | 1.0574 | 1.3075 | 1.7108 | 4.7306 | 5.9455 |
| (0.167, 0.083, 0.25) | 1.0560 | 1.3067 | 1.7083 | 4.7306 | 5.9663 |
| (0.167, 0.25, 0.125) | 1.0405 | 1.3246 | 1.7127 | 4.7308 | 5.9570 |
| (0.167, 0.25, 0.25) | 1.0397 | 1.3238 | 1.7105 | 4.7308 | 5.9789 |
| (0.25, 0.417, 0.25) | 1.0318 | 1.3330 | 1.7468 | 4.7889 | 6.0668 |
| (0.25, 0.25, 0.125) | 1.0584 | 1.3085 | 1.7465 | 4.7842 | 6.0698 |
| (0.167, 0.083, 0.375) | 1.0543 | 1.3026 | 1.7082 | 4.7313 | 5.9907 |
| (0.167, 0.083, 0) | 1.0579 | 1.3044 | 1.7140 | 4.7315 | 5.9404 |
| (0.167, 0.167, 0.5) | 1.0519 | 1.2993 | 1.7110 | 4.7316 | 6.0109 |
| (0.167, 0.167, −0.125) | 1.0563 | 1.2999 | 1.7165 | 4.7317 | 5.9596 |
| (0.167, 0.25, 0) | 1.0434 | 1.3187 | 1.7156 | 4.7317 | 5.9456 |
| (0.167, 0.25, 0.375) | 1.0414 | 1.3168 | 1.7102 | 4.7317 | 5.9972 |
| (0.25, 0.417, 0.375) | 1.0377 | 1.3235 | 1.7458 | 4.7901 | 6.0746 |
| (0.25, 0.167, 0.125) | 1.0679 | 1.3003 | 1.7456 | 4.7848 | 6.0590 |
| (0.25, 0.333, 0.25) | 1.0458 | 1.3194 | 1.7454 | 4.7859 | 6.0903 |
| (0.167, 0.083, 0.5) | 1.0534 | 1.2976 | 1.7104 | 4.7324 | 6.0046 |
| (0.25, 0.25, 0.5) | 1.0650 | 1.2914 | 1.7452 | 4.7871 | 6.1218 |
| (0.167, 0.167, −0.25) | 1.0561 | 1.2943 | 1.7164 | 4.7325 | 5.9827 |
| (0.167, 0.167, −0.375) | 1.0542 | 1.2941 | 1.7141 | 4.7325 | 6.0039 |
| (0.167, 0.083, −0.125) | 1.0572 | 1.2993 | 1.7162 | 4.7326 | 5.9543 |
| (0.167, 0.25, 0.5) | 1.0448 | 1.3074 | 1.7120 | 4.7329 | 6.0008 |
| (0.25, 0.333, 0.375) | 1.0502 | 1.3110 | 1.7447 | 4.7871 | 6.1027 |
| (0, 0.333, −0.25) | 1.0113 | 1.3906 | 1.6310 | 4.7330 | 5.7314 |
| (0, 0.333, 0) | 1.0030 | 1.4052 | 1.6319 | 4.7331 | 5.7204 |
| (0, 0.333, 0.25) | 1.0036 | 1.4010 | 1.6303 | 4.7331 | 5.7419 |
| (0, 0.333, 0.5) | 1.0117 | 1.3868 | 1.6291 | 4.7331 | 5.7519 |
| (0.167, 0, 0.25) | 1.0528 | 1.3100 | 1.7082 | 4.7333 | 5.9519 |
| (0.25, 0.167, 0.5) | 1.0706 | 1.2868 | 1.7443 | 4.7875 | 6.1230 |
| (0.167, 0.333, 0.125) | 1.0250 | 1.3402 | 1.7144 | 4.7336 | 5.9392 |
| (0.25, 0.25, 0.25) | 1.0593 | 1.3069 | 1.7440 | 4.7845 | 6.0882 |
| (0.167, 0.333, 0.25) | 1.0256 | 1.3384 | 1.7121 | 4.7337 | 5.9599 |
| (0.167, 0.25, −0.375) | 1.0482 | 1.3009 | 1.7149 | 4.7337 | 5.9891 |
| (0.25, 0.25, 0.375) | 1.0619 | 1.2999 | 1.7434 | 4.7856 | 6.1089 |
| (0.167, 0, 0) | 1.0517 | 1.3108 | 1.7143 | 4.7343 | 5.9283 |
| (0.167, 0.333, 0) | 1.0278 | 1.3343 | 1.7171 | 4.7345 | 5.9248 |
| (0.167, 0.333, 0.375) | 1.0293 | 1.3299 | 1.7116 | 4.7346 | 5.9724 |
| (0.25, 0.167, 0.25) | 1.0684 | 1.2989 | 1.7428 | 4.7850 | 6.0786 |
| (0.167, 0, 0.5) | 1.0490 | 1.3027 | 1.7102 | 4.7350 | 5.9888 |
| (0.25, 0.167, 0.375) | 1.0694 | 1.2934 | 1.7422 | 4.7861 | 6.1047 |
| (0.167, 0.333, 0.5) | 1.0343 | 1.3192 | 1.7131 | 4.7358 | 5.9696 |
| (0.167, 0, −0.25) | 1.0483 | 1.3034 | 1.7162 | 4.7359 | 5.9657 |
| (0.167, 0.333, −0.25) | 1.0371 | 1.3145 | 1.7181 | 4.7365 | 5.9371 |
| (0, 0.5, 0) | 0.9896 | 1.4211 | 1.6325 | 4.7373 | 5.6910 |
| (0, 0.5, 0.25) | 0.9963 | 1.4102 | 1.6311 | 4.7373 | 5.7057 |
| (0, 0.5, 0.5) | 1.0030 | 1.3994 | 1.6295 | 4.7373 | 5.7196 |
| (0.167, 0.417, 0.25) | 1.0122 | 1.3519 | 1.7135 | 4.7375 | 5.9246 |
| (0.167, 0.417, 0.375) | 1.0175 | 1.3424 | 1.7127 | 4.7383 | 5.9341 |
| (0.5, 0.5, 0) | 1.0671 | 1.3533 | 1.7390 | 5.0321 | 6.1009 |
| (0.5, 0.333, 0) | 1.0712 | 1.3523 | 1.7389 | 5.0364 | 6.1023 |
| (0.5, 0.167, 0) | 1.0805 | 1.3499 | 1.7384 | 5.0456 | 6.1029 |
| (0.5, 0, 0) | 1.0856 | 1.3483 | 1.7380 | 5.0504 | 6.1035 |
| (0.167, −0.167, 0.25) | 1.0280 | 1.3358 | 1.7101 | 4.7411 | 5.9100 |
| (0.167, 0.5, 0.25) | 1.0027 | 1.3613 | 1.7143 | 4.7412 | 5.8917 |
| (0.5, 0.333, −0.25) | 1.0768 | 1.3470 | 1.7360 | 5.0384 | 6.1172 |
| (0.167, 0.5, 0) | 1.0004 | 1.3610 | 1.7197 | 4.7419 | 5.8652 |
| (0.5, 0.5, 0.25) | 1.0767 | 1.3436 | 1.7356 | 5.0345 | 6.1048 |
| (0.167, −0.167, 0) | 1.0224 | 1.3403 | 1.7165 | 4.7421 | 5.8918 |
| (0.167, −0.167, 0.5) | 1.0290 | 1.3258 | 1.7113 | 4.7427 | 5.9357 |
| (0.167, 0.5, 0.5) | 1.0144 | 1.3411 | 1.7145 | 4.7431 | 5.8982 |
| (0.5, 0.167, −0.25) | 1.0835 | 1.3482 | 1.7343 | 5.0474 | 6.1241 |
| (0.167, −0.167, −0.25) | 1.0236 | 1.3302 | 1.7177 | 4.7437 | 5.9181 |
| (0.5, 0.333, 0.25) | 1.0826 | 1.3415 | 1.7339 | 5.0392 | 6.0992 |
| (0.167, 0.5, −0.25) | 1.0123 | 1.3407 | 1.7199 | 4.7439 | 5.8733 |
| (0.167, −0.333, 0.25) | 1.0034 | 1.3606 | 1.7132 | 4.7449 | 5.8720 |
| (0.5, 0, 0.25) | 1.0903 | 1.3457 | 1.7323 | 5.0526 | 6.1161 |
| (0.5, 0.5, 0.5) | 1.0868 | 1.3335 | 1.7323 | 5.0369 | 6.1077 |
| (0.5, 0.167, 0.25) | 1.0896 | 1.3425 | 1.7322 | 5.0482 | 6.1021 |
| (0.167, −0.333, 0) | 0.9978 | 1.3638 | 1.7193 | 4.7458 | 5.8538 |
| (0.167, −0.333, 0.5) | 1.0118 | 1.3443 | 1.7135 | 4.7467 | 5.8863 |
| (0.5, 0.333, 0.5) | 1.0884 | 1.3361 | 1.7309 | 5.0411 | 6.1130 |
| (0.167, −0.333, −0.25) | 1.0063 | 1.3477 | 1.7197 | 4.7476 | 5.8688 |
| (0.5, 0.167, 0.5) | 1.0923 | 1.3411 | 1.7279 | 5.0500 | 6.1229 |
| (0.5, 0, 0.5) | 1.0947 | 1.3434 | 1.7263 | 5.0547 | 6.1298 |

BoltzTraP2 returned 1.7602 eV for the valence band's top and 4.7174 eV for the conduction band's bottom. Their difference is a gap of 2.957 eV, against 2.932 eV in the run that relaxed the cell, which had rVV10 and other settings. A semilocal gap is too narrow, and a hybrid functional widens it by mixing in exact exchange. In separate runs in our DFT code, the dielectric-dependent hybrid of r²SCAN made this state's gap 2.429 eV wider than r²SCAN did, so for transport the two sides were moved that much further apart. That matters only for carriers that heat excites across it, and leaves the masses as they are.

A series can swing between its points, so 40 further k-points beside the edges were calculated and kept out of the fit:

| k | V1 calculated | V1 fitted | C1 calculated | C1 fitted |
| --- | --- | --- | --- | --- |
| (−0.005, 0.007, 0.018) | 1.6308 | 1.6309 | 4.7202 | 4.7201 |
| (0.026, −0.019, 0.013) | 1.6340 | 1.6338 | 4.7201 | 4.7200 |
| (0.016, 0.047, −0.048) | 1.6322 | 1.6330 | 4.7202 | 4.7200 |
| (0.068, −0.038, −0.088) | 1.6531 | 1.6513 | 4.7206 | 4.7205 |
| (−0.005, 0.007, 0.268) | 1.6297 | 1.6295 | 4.7203 | 4.7203 |
| (0.026, −0.019, 0.263) | 1.6317 | 1.6319 | 4.7199 | 4.7198 |
| (0.016, 0.047, 0.202) | 1.6305 | 1.6312 | 4.7200 | 4.7198 |
| (0.068, −0.038, 0.162) | 1.6491 | 1.6484 | 4.7196 | 4.7196 |
| (−0.005, 0.007, −0.482) | 1.6285 | 1.6285 | 4.7203 | 4.7203 |
| (0.026, −0.019, −0.487) | 1.6318 | 1.6316 | 4.7203 | 4.7203 |
| (0.016, 0.047, 0.452) | 1.6295 | 1.6302 | 4.7203 | 4.7201 |
| (0.068, −0.038, 0.412) | 1.6481 | 1.6471 | 4.7199 | 4.7200 |
| (−0.005, 0.174, 0.018) | 1.6311 | 1.6310 | 4.7251 | 4.7251 |
| (0.026, 0.148, 0.013) | 1.6344 | 1.6349 | 4.7221 | 4.7220 |
| (0.016, 0.214, −0.048) | 1.6329 | 1.6333 | 4.7259 | 4.7257 |
| (0.068, 0.129, −0.088) | 1.6535 | 1.6542 | 4.7193 | 4.7191 |
| (−0.005, 0.174, 0.268) | 1.6298 | 1.6297 | 4.7252 | 4.7251 |
| (0.026, 0.148, 0.263) | 1.6319 | 1.6325 | 4.7219 | 4.7219 |
| (0.016, 0.214, 0.202) | 1.6309 | 1.6318 | 4.7257 | 4.7255 |
| (0.068, 0.129, 0.162) | 1.6495 | 1.6499 | 4.7184 | 4.7182 |
| (0.329, 0.174, −0.232) | 1.7567 | 1.7567 | 4.8803 | 4.8803 |
| (0.359, 0.148, −0.237) | 1.7534 | 1.7532 | 4.9234 | 4.9238 |
| (0.349, 0.214, −0.298) | 1.7535 | 1.7532 | 4.9079 | 4.9084 |
| (0.401, 0.129, −0.338) | 1.7434 | 1.7430 | 4.9801 | 4.9810 |
| (0.329, 0.341, 0.018) | 1.7562 | 1.7562 | 4.8758 | 4.8757 |
| (0.359, 0.315, 0.013) | 1.7534 | 1.7533 | 4.9162 | 4.9166 |
| (0.349, 0.381, −0.048) | 1.7556 | 1.7557 | 4.9044 | 4.9046 |
| (0.401, 0.295, −0.088) | 1.7489 | 1.7487 | 4.9702 | 4.9710 |
| (0.329, 0.341, −0.232) | 1.7569 | 1.7570 | 4.8788 | 4.8788 |
| (0.359, 0.315, −0.237) | 1.7538 | 1.7536 | 4.9192 | 4.9196 |
| (0.349, 0.381, −0.298) | 1.7537 | 1.7536 | 4.9075 | 4.9077 |
| (0.401, 0.295, −0.338) | 1.7450 | 1.7446 | 4.9733 | 4.9740 |
| (0.329, −0.493, 0.018) | 1.7573 | 1.7574 | 4.8814 | 4.8814 |
| (0.359, 0.481, 0.013) | 1.7541 | 1.7539 | 4.9198 | 4.9201 |
| (0.349, −0.453, −0.048) | 1.7560 | 1.7558 | 4.9109 | 4.9111 |
| (0.401, 0.462, −0.088) | 1.7485 | 1.7482 | 4.9710 | 4.9714 |
| (0.329, −0.326, 0.018) | 1.7575 | 1.7576 | 4.8892 | 4.8892 |
| (0.359, −0.352, 0.013) | 1.7544 | 1.7540 | 4.9281 | 4.9282 |
| (0.349, −0.286, −0.048) | 1.7560 | 1.7557 | 4.9186 | 4.9188 |
| (0.401, −0.371, −0.088) | 1.7481 | 1.7475 | 4.9787 | 4.9788 |

Over all the bands, weighted by how near each level is to its edge, the root mean square miss is 0.3 meV. The series overshoots the calculated edges by 3 meV at most.

#### Valleys and band edges

A valley is a minimum of a band's distance from the gap. Minima with a barrier of under 15 meV between them count as one valley, which is placed at a point of symmetry if it holds one, and its depth is that of its lowest point. These lie within 0.3 eV of their edge. Copies are those that symmetry makes, less any that are joined in that way, and more copies or bands hold more carriers at the same energy.

| Carriers | k | Depth (eV) | Copies | Bands |
| --- | --- | --- | --- | --- |
| holes | (0.292, −0.354, −0.083) | 0.000 | 2 | 1 |
| electrons | (0, 0, 0) | 0.000 | 1 | 1 |

The highest valence band is 0.13 eV wide among the calculated points, and the lowest conduction band 0.34 eV.

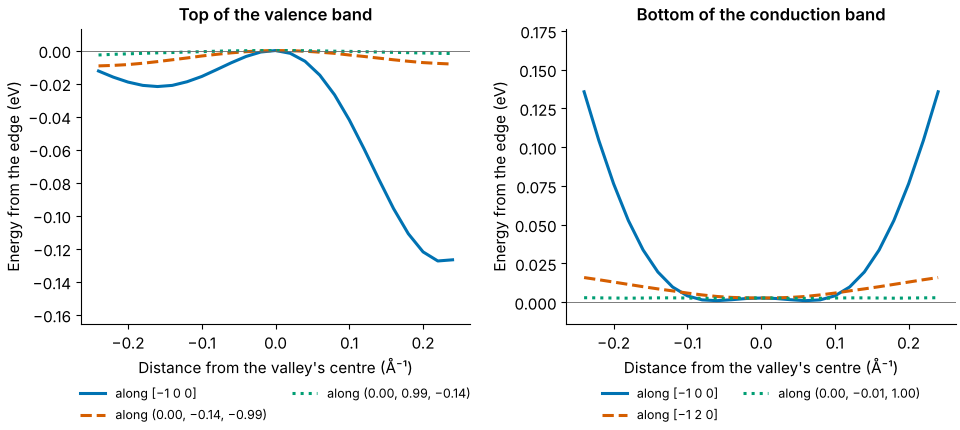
The interpolated bands of ordering F2-1 of K12Mg4Zn3Sn5F36 (F2) near each edge, in r²SCAN, along the three principal axes of that side's conductivity. Thick lines are the band at the edge, and thin ones any of the next three that come into view. The two panels have their own scales.

The band at the holes' edge, in eV from that edge, through k = (0.292, −0.354, −0.083):

| Distance (Å⁻¹) | Along [−1 0 0] | Along (0.00, −0.14, −0.99) | Along (0.00, 0.99, −0.14) |
| --- | --- | --- | --- |
| −0.24 | −0.0124 | −0.0093 | −0.0027 |
| −0.22 | −0.0161 | −0.0090 | −0.0023 |
| −0.20 | −0.0191 | −0.0085 | −0.0020 |
| −0.18 | −0.0211 | −0.0077 | −0.0017 |
| −0.16 | −0.0218 | −0.0067 | −0.0014 |
| −0.14 | −0.0211 | −0.0056 | −0.0012 |
| −0.12 | −0.0189 | −0.0045 | −0.0009 |
| −0.10 | −0.0157 | −0.0033 | −0.0007 |
| −0.08 | −0.0116 | −0.0023 | −0.0004 |
| −0.06 | −0.0074 | −0.0014 | −0.0002 |
| −0.04 | −0.0036 | −0.0007 | −0.0001 |
| −0.02 | −0.0009 | −0.0002 | 0.0000 |
| 0.00 | 0.0000 | 0.0000 | 0.0000 |
| 0.02 | −0.0017 | −0.0001 | 0.0000 |
| 0.04 | −0.0065 | −0.0004 | −0.0001 |
| 0.06 | −0.0149 | −0.0010 | −0.0002 |
| 0.08 | −0.0268 | −0.0017 | −0.0004 |
| 0.10 | −0.0420 | −0.0027 | −0.0005 |
| 0.12 | −0.0595 | −0.0036 | −0.0007 |
| 0.14 | −0.0779 | −0.0046 | −0.0009 |
| 0.16 | −0.0957 | −0.0056 | −0.0011 |
| 0.18 | −0.1109 | −0.0065 | −0.0013 |
| 0.20 | −0.1219 | −0.0073 | −0.0015 |
| 0.22 | −0.1274 | −0.0078 | −0.0017 |
| 0.24 | −0.1267 | −0.0082 | −0.0018 |

Its rise is its mean move away from the gap at ±0.04 Å⁻¹, and a parabola has m/mₑ = 3.81 eV Å² × k² over that rise. These masses are the fitted series' at this one point, and the next section's average over all the warm carriers.

| Along | Rise (meV) | Mass (mₑ) |
| --- | --- | --- |
| [−1 0 0] | 5.05 | 1.2 |
| (0.00, −0.14, −0.99) | 0.55 | 11 |
| (0.00, 0.99, −0.14) | 0.10 | flat |

The band at the electrons' edge, in eV from that edge, through k = (0, 0, 0):

| Distance (Å⁻¹) | Along [−1 0 0] | Along [−1 2 0] | Along (0.00, −0.01, 1.00) |
| --- | --- | --- | --- |
| −0.24 | 0.1357 | 0.0159 | 0.0029 |
| −0.22 | 0.1043 | 0.0145 | 0.0028 |
| −0.20 | 0.0764 | 0.0130 | 0.0027 |
| −0.18 | 0.0527 | 0.0115 | 0.0026 |
| −0.16 | 0.0337 | 0.0100 | 0.0027 |
| −0.14 | 0.0195 | 0.0086 | 0.0028 |
| −0.12 | 0.0098 | 0.0073 | 0.0028 |
| −0.10 | 0.0041 | 0.0059 | 0.0027 |
| −0.08 | 0.0015 | 0.0047 | 0.0025 |
| −0.06 | 0.0010 | 0.0037 | 0.0025 |
| −0.04 | 0.0016 | 0.0031 | 0.0025 |
| −0.02 | 0.0024 | 0.0028 | 0.0027 |
| 0.00 | 0.0027 | 0.0027 | 0.0027 |
| 0.02 | 0.0024 | 0.0028 | 0.0027 |
| 0.04 | 0.0016 | 0.0031 | 0.0025 |
| 0.06 | 0.0010 | 0.0037 | 0.0025 |
| 0.08 | 0.0015 | 0.0047 | 0.0025 |
| 0.10 | 0.0041 | 0.0059 | 0.0027 |
| 0.12 | 0.0098 | 0.0073 | 0.0028 |
| 0.14 | 0.0195 | 0.0086 | 0.0028 |
| 0.16 | 0.0337 | 0.0100 | 0.0027 |
| 0.18 | 0.0527 | 0.0115 | 0.0026 |
| 0.20 | 0.0764 | 0.0130 | 0.0027 |
| 0.22 | 0.1043 | 0.0145 | 0.0028 |
| 0.24 | 0.1357 | 0.0159 | 0.0029 |

Its rises and masses are found in the same way.

| Along | Rise (meV) | Mass (mₑ) |
| --- | --- | --- |
| [−1 0 0] | −1.10 | bends towards the gap |
| [−1 2 0] | 0.40 | 15 |
| (0.00, −0.01, 1.00) | −0.20 | flat |

#### Effective masses

The mass that counts for conduction averages over every valley and band that the carriers occupy. With one time τ between collisions, σ = ne²τ/m, so the calculated σ/τ and n give the tensor 1/m without any knowledge of τ.

For holes at 300 K, BoltzTraP2 returned these densities and conductivities, with σ/τ in 10¹⁶ S/(m s):

| Fermi level into the band (eV) | Holes per cm³ | xx | xy | xz | yy | yz | zz |
| --- | --- | --- | --- | --- | --- | --- | --- |
| −0.290 | 1.13×10¹⁶ | 0.0139 | 0.0000 | −0.0001 | 0.0000 | 0.0000 | 0.0003 |
| −0.270 | 2.45×10¹⁶ | 0.0302 | 0.0000 | −0.0001 | 0.0001 | 0.0001 | 0.0006 |
| −0.250 | 5.30×10¹⁶ | 0.0655 | 0.0000 | −0.0002 | 0.0002 | 0.0002 | 0.0012 |
| −0.230 | 1.15×10¹⁷ | 0.1420 | 0.0001 | −0.0005 | 0.0003 | 0.0004 | 0.0027 |
| −0.210 | 2.49×10¹⁷ | 0.3077 | 0.0001 | −0.0012 | 0.0007 | 0.0008 | 0.0058 |
| −0.190 | 5.40×10¹⁷ | 0.6668 | 0.0002 | −0.0025 | 0.0016 | 0.0016 | 0.0126 |
| −0.170 | 1.17×10¹⁸ | 1.4447 | 0.0005 | −0.0055 | 0.0034 | 0.0036 | 0.0274 |
| −0.150 | 2.53×10¹⁸ | 3.1279 | 0.0011 | −0.0118 | 0.0074 | 0.0077 | 0.0592 |
| −0.130 | 5.48×10¹⁸ | 6.7635 | 0.0025 | −0.0256 | 0.0159 | 0.0167 | 0.1278 |
| −0.110 | 1.18×10¹⁹ | 14.5826 | 0.0053 | −0.0549 | 0.0342 | 0.0358 | 0.2744 |
| −0.090 | 2.54×10¹⁹ | 31.2489 | 0.0110 | −0.1169 | 0.0728 | 0.0762 | 0.5834 |
| −0.070 | 5.39×10¹⁹ | 66.1044 | 0.0223 | −0.2439 | 0.1521 | 0.1587 | 1.2133 |

Between those rows, the 1.0×10¹⁷ holes per cm³ of a net doping of 10¹⁷ have this σ/τ, in the same unit:

```
    0.123480     0.000045    -0.000468
    0.000045     0.000291     0.000305
   -0.000468     0.000305     0.002340
```

Dividing by ne²/mₑ = 0.2818, also in that unit, gives 1/m in 1/mₑ:

```
    0.43819     0.00016    -0.00166
    0.00016     0.00103     0.00108
   -0.00166     0.00108     0.00830
```

Its principal masses are 2.3 along [1 0 0], over 30 along (0.00, 0.14, 0.99) and over 30 along (0.00, 0.99, −0.14). The conductivity mass of grains side by side is their harmonic mean, 6.70 mₑ. The Fermi level lies 0.234 eV from the edge, inside the gap, where one parabolic band of free electrons would hold 2.99×10¹⁵ per cm³. The density-of-states mass is therefore (1.00×10¹⁷/2.99×10¹⁵)^(2/3) = 10.4 mₑ.

With four different tenths of the k-points left out of the fit, though never the two at the edges, the conductivity mass is 6.717, 6.803, 6.730 and 6.695. Its largest change, 0.10 mₑ, is taken as the error from the sampling.

For electrons at 300 K, BoltzTraP2 returned these densities and conductivities, with σ/τ in 10¹⁶ S/(m s):

| Fermi level into the band (eV) | Electrons per cm³ | xx | xy | xz | yy | yz | zz |
| --- | --- | --- | --- | --- | --- | --- | --- |
| −0.280 | 1.14×10¹⁶ | 0.0192 | −0.0002 | 0.0000 | 0.0004 | 0.0000 | 0.0000 |
| −0.260 | 2.46×10¹⁶ | 0.0417 | −0.0004 | 0.0000 | 0.0009 | 0.0000 | 0.0000 |
| −0.240 | 5.33×10¹⁶ | 0.0903 | −0.0008 | −0.0001 | 0.0020 | 0.0000 | 0.0001 |
| −0.220 | 1.16×10¹⁷ | 0.1958 | −0.0018 | −0.0002 | 0.0043 | 0.0000 | 0.0001 |
| −0.200 | 2.51×10¹⁷ | 0.4245 | −0.0039 | −0.0003 | 0.0093 | 0.0001 | 0.0003 |
| −0.180 | 5.43×10¹⁷ | 0.9199 | −0.0084 | −0.0008 | 0.0202 | 0.0001 | 0.0007 |
| −0.160 | 1.18×10¹⁸ | 1.9929 | −0.0181 | −0.0016 | 0.0438 | 0.0003 | 0.0015 |
| −0.140 | 2.55×10¹⁸ | 4.3145 | −0.0391 | −0.0035 | 0.0947 | 0.0006 | 0.0032 |
| −0.120 | 5.50×10¹⁸ | 9.3275 | −0.0842 | −0.0076 | 0.2040 | 0.0013 | 0.0069 |
| −0.100 | 1.18×10¹⁹ | 20.1027 | −0.1800 | −0.0164 | 0.4360 | 0.0027 | 0.0147 |
| −0.080 | 2.53×10¹⁹ | 43.0432 | −0.3782 | −0.0353 | 0.9172 | 0.0057 | 0.0311 |
| −0.060 | 5.30×10¹⁹ | 90.9153 | −0.7680 | −0.0748 | 1.8669 | 0.0116 | 0.0640 |

Between those rows, the 1.0×10¹⁷ electrons per cm³ of a net doping of 10¹⁷ have this σ/τ, in the same unit:

```
    0.169401    -0.001542    -0.000138
   -0.001542     0.003731     0.000023
   -0.000138     0.000023     0.000126
```

Dividing by ne²/mₑ = 0.2818, also in that unit, gives 1/m in 1/mₑ:

```
    0.60115    -0.00547    -0.00049
   -0.00547     0.01324     0.00008
   -0.00049     0.00008     0.00045
```

Its principal masses are 1.7 along [1 0 0], over 30 along [−1 2 0] and over 30 along (0.00, −0.01, 1.00). The conductivity mass of grains side by side is their harmonic mean, 4.88 mₑ. The Fermi level lies 0.224 eV from the edge, inside the gap, where one parabolic band of free electrons would hold 4.37×10¹⁵ per cm³. The density-of-states mass is therefore (1.00×10¹⁷/4.37×10¹⁵)^(2/3) = 8.06 mₑ.

With four different tenths of the k-points left out of the fit, though never the two at the edges, the conductivity mass is 4.884, 4.896, 4.861 and 4.869. Its largest change, 0.019 mₑ, is taken as the error from the sampling. BoltzTraP2's four fits and sums, for both carriers, took 6 s on 4 CPUs (AMD EPYC).

Hotter carriers reach further from the edge, where a band is no longer a parabola and other valleys begin:

| Carriers | T (K) | Lightest | Middle | Heaviest | Conductivity mass | Density-of-states mass |
| --- | --- | --- | --- | --- | --- | --- |
| holes | 300 | 2.28 | over 30 | over 30 | 6.70 | 10.4 |
| holes | 600 | 2.93 | over 30 | over 30 | 8.68 | 6.61 |
| holes | 900 | 3.70 | over 30 | over 30 | 11.0 | 4.93 |
| electrons | 300 | 1.66 | over 30 | over 30 | 4.88 | 8.06 |
| electrons | 600 | 1.42 | over 30 | over 30 | 4.23 | 5.05 |
| electrons | 900 | 1.40 | over 30 | over 30 | 4.19 | 3.79 |

#### The undoped crystal

A band holds carriers as N = 2(m kT/2πħ²)^(3/2) levels at its edge would, with m the density-of-states mass above. Heat then excites nᵢ = √(N_c N_v) exp(−E_g/2kT) of each kind. The gap is 2.957 + 2.429 = 5.386 eV, with the correction from the dielectric-dependent hybrid of r²SCAN, and is kept at its value for atoms at rest.

| T (K) | N_c (per cm³) | N_v (per cm³) | E_g/2kT | nᵢ (per cm³) | Fermi level above the valence top (eV) |
| --- | --- | --- | --- | --- | --- |
| 300 | 5.74×10²⁰ | 8.40×10²⁰ | 104.17 | 3.98×10⁻²⁵ | 2.698 |
| 600 | 8.06×10²⁰ | 1.21×10²¹ | 52.09 | 0.0236 | 2.704 |
| 900 | 9.60×10²⁰ | 1.43×10²¹ | 34.72 | 9.72×10⁵ | 2.708 |

### Ordering F2-7

#### The bands

The cell, in Å, is the one relaxed in r²SCAN+rVV10, with 60 atoms. Tensors below are in its Cartesian frame, directions in square brackets are the nearest short multiples of its vectors, within 8°, and k-points are fractions of its reciprocal vectors.

```
    8.0996     0.0005    -0.0188
    4.0478     8.9695     0.0080
    1.9000     1.2589    12.4555
```

The density was found in r²SCAN without spin–orbit coupling, in VASP, with plane waves to 500 eV on a 4×3×2 mesh. rVV10, which serves the forces, is left out.

VASP printed these iterations, with the energy, its change and the residuals:

```
       N       E                     dE             d eps       ncg     rms          rms(c)
DAV:   1    -0.560163812960E+03   -0.56016E+03   -0.10374E+01 14940   0.217E+01    0.304E+00
DAV:   2    -0.560096033766E+03    0.67779E-01   -0.16133E+00 16440   0.105E+01    0.208E+00
DAV:   3    -0.560086899033E+03    0.91347E-02   -0.16291E-01 16800   0.312E+00    0.165E+00
DAV:   4    -0.560083257418E+03    0.36416E-02   -0.42333E-02 16800   0.181E+00    0.441E-01
DAV:   5    -0.560080400123E+03    0.28573E-02   -0.25350E-02 16800   0.178E+00    0.283E-01
DAV:   6    -0.560080665300E+03   -0.26518E-03   -0.59514E-03 16125   0.538E-01    0.133E-01
DAV:   7    -0.560079595888E+03    0.10694E-02   -0.49942E-04  8205   0.431E-01    0.416E-02
DAV:   8    -0.560079031672E+03    0.56422E-03   -0.15427E-03 12885   0.315E-01    0.398E-02
DAV:   9    -0.560078999428E+03    0.32244E-04   -0.15587E-04  6780   0.178E-01    0.167E-02
DAV:  10    -0.560078954963E+03    0.44466E-04   -0.24567E-04  7365   0.165E-01    0.155E-02
DAV:  11    -0.560078982473E+03   -0.27510E-04   -0.39146E-04  8370   0.144E-01    0.150E-02
DAV:  12    -0.560078999371E+03   -0.16898E-04   -0.87006E-05  6720   0.125E-01    0.937E-03
DAV:  13    -0.560078998877E+03    0.49363E-06   -0.57870E-05  6720   0.976E-02
   1 F= -.56007900E+03 E0= -.56007900E+03  d E =-.274921E-31
```

Transport needs the bands' slopes within a few kT of each edge, which a uniform mesh smooths over where a valley is narrow. So the levels were found on a 6×6×4 mesh. No band bends sharply enough near an edge to need a finer spacing there. The mesh has 76 distinct k-points. 4 valence and 2 conduction bands come within 1.2 eV of the edges, and BoltzTraP2 fitted each by a Fourier series that reaches 99 Å in real space. The density, the levels and the fit took 4207 s on 60 CPUs (Intel Xeon).

These are the levels in eV that VASP returned at those k-points, beginning with the nearest to either edge. V1 is the highest valence level and C1 the lowest conduction level.

| k | V3 | V2 | V1 | C1 | C2 |
| --- | --- | --- | --- | --- | --- |
| (0.333, −0.333, 0) | 1.0782 | 1.3533 | 1.7541 | 4.9044 | 6.0199 |
| (0.333, −0.167, 0) | 1.0889 | 1.3445 | 1.7536 | 4.9079 | 6.0506 |
| (0.333, −0.167, −0.25) | 1.0983 | 1.3291 | 1.7530 | 4.9106 | 6.0677 |
| (0.333, −0.333, −0.25) | 1.0891 | 1.3348 | 1.7529 | 4.9075 | 6.0282 |
| (0.333, 0.5, 0) | 1.0839 | 1.3455 | 1.7525 | 4.8963 | 6.0349 |
| (0, 0, 0.5) | 1.0674 | 1.3417 | 1.6241 | 4.7447 | 5.8368 |
| (0.333, 0, 0) | 1.1053 | 1.3271 | 1.7520 | 4.9028 | 6.1002 |
| (0.333, 0, −0.25) | 1.1122 | 1.3153 | 1.7519 | 4.9052 | 6.1326 |
| (0, 0, 0.25) | 1.0724 | 1.3446 | 1.6260 | 4.7452 | 5.8189 |
| (0.333, 0.5, −0.25) | 1.0941 | 1.3271 | 1.7513 | 4.8995 | 6.0380 |
| (0, 0, 0) | 1.0772 | 1.3479 | 1.6278 | 4.7458 | 5.7974 |
| (0.333, 0.333, 0) | 1.1008 | 1.3281 | 1.7510 | 4.8914 | 6.0912 |
| (0.333, 0.167, 0) | 1.1117 | 1.3183 | 1.7509 | 4.8944 | 6.1266 |
| (0.333, 0.167, −0.25) | 1.1175 | 1.3067 | 1.7506 | 4.8970 | 6.1559 |
| (0.333, 0.333, −0.25) | 1.1086 | 1.3129 | 1.7501 | 4.8943 | 6.0950 |
| (0.167, 0.167, 0.25) | 1.0815 | 1.3130 | 1.7023 | 4.7485 | 5.9806 |
| (0.333, −0.333, 0.25) | 1.0826 | 1.3544 | 1.7479 | 4.9039 | 6.0477 |
| (0, 0.167, 0.5) | 1.0589 | 1.3560 | 1.6242 | 4.7490 | 5.8073 |
| (0, 0.167, 0.25) | 1.0579 | 1.3656 | 1.6259 | 4.7494 | 5.7926 |
| (0, 0.167, −0.25) | 1.0638 | 1.3559 | 1.6262 | 4.7495 | 5.7852 |
| (0.333, 0.5, 0.25) | 1.0880 | 1.3445 | 1.7471 | 4.8957 | 6.0588 |
| (0, 0.167, 0) | 1.0622 | 1.3661 | 1.6278 | 4.7500 | 5.7681 |
| (0.167, 0.167, 0.5) | 1.0806 | 1.3011 | 1.7032 | 4.7501 | 6.0077 |
| (0.333, −0.333, 0.5) | 1.0934 | 1.3360 | 1.7467 | 4.9070 | 6.0554 |
| (0.333, −0.167, 0.25) | 1.0925 | 1.3465 | 1.7467 | 4.9076 | 6.0787 |
| (0.167, 0.167, 0) | 1.0848 | 1.3110 | 1.7076 | 4.7502 | 5.9485 |
| (0.333, −0.167, 0.5) | 1.1017 | 1.3313 | 1.7460 | 4.9102 | 6.0965 |
| (0.333, 0.5, 0.5) | 1.0982 | 1.3261 | 1.7457 | 4.8989 | 6.0598 |
| (0.333, 0.333, 0.25) | 1.1038 | 1.3257 | 1.7454 | 4.8908 | 6.1060 |
| (0.167, 0.167, −0.25) | 1.0844 | 1.2986 | 1.7085 | 4.7517 | 5.9800 |
| (0.167, 0.333, 0.25) | 1.0634 | 1.3356 | 1.7052 | 4.7518 | 5.9477 |
| (0.333, 0, 0.25) | 1.1078 | 1.3277 | 1.7450 | 4.9026 | 6.1256 |
| (0.333, 0, 0.5) | 1.1144 | 1.3161 | 1.7448 | 4.9050 | 6.1585 |
| (0.333, 0.167, 0.25) | 1.1139 | 1.3167 | 1.7445 | 4.8941 | 6.1400 |
| (0.333, 0.333, 0.5) | 1.1115 | 1.3105 | 1.7445 | 4.8938 | 6.1060 |
| (0.333, 0.167, 0.5) | 1.1196 | 1.3052 | 1.7442 | 4.8967 | 6.1612 |
| (0.167, 0, 0.25) | 1.0777 | 1.3171 | 1.7012 | 4.7530 | 5.9490 |
| (0.167, 0.333, 0) | 1.0645 | 1.3332 | 1.7104 | 4.7533 | 5.9102 |
| (0.167, 0.333, 0.5) | 1.0686 | 1.3179 | 1.7056 | 4.7537 | 5.9569 |
| (0.167, 0, 0.5) | 1.0748 | 1.3088 | 1.7026 | 4.7543 | 5.9811 |
| (0.167, 0, 0) | 1.0779 | 1.3183 | 1.7070 | 4.7545 | 5.9207 |
| (0.167, 0.333, −0.25) | 1.0702 | 1.3150 | 1.7108 | 4.7552 | 5.9241 |
| (0.167, 0, −0.25) | 1.0754 | 1.3098 | 1.7084 | 4.7559 | 5.9554 |
| (0, 0.333, 0.5) | 1.0421 | 1.3835 | 1.6244 | 4.7577 | 5.7445 |
| (0, 0.333, 0.25) | 1.0361 | 1.3956 | 1.6261 | 4.7579 | 5.7308 |
| (0.5, 0, 0) | 1.1246 | 1.3491 | 1.7389 | 5.0567 | 6.0519 |
| (0, 0.333, −0.25) | 1.0411 | 1.3871 | 1.6266 | 4.7580 | 5.7233 |
| (0, 0.333, 0) | 1.0346 | 1.3998 | 1.6280 | 4.7583 | 5.7082 |
| (0.5, 0.167, 0) | 1.1202 | 1.3522 | 1.7384 | 5.0520 | 6.0480 |
| (0.167, 0.5, 0.25) | 1.0433 | 1.3599 | 1.7072 | 4.7595 | 5.8756 |
| (0.5, 0.333, 0) | 1.1120 | 1.3581 | 1.7370 | 5.0430 | 6.0374 |
| (0.167, 0.5, 0) | 1.0399 | 1.3592 | 1.7131 | 4.7608 | 5.8461 |
| (0.5, 0.5, 0) | 1.1084 | 1.3609 | 1.7360 | 5.0389 | 6.0304 |
| (0.167, −0.167, 0.25) | 1.0575 | 1.3425 | 1.7028 | 4.7609 | 5.8946 |
| (0.167, 0.5, 0.5) | 1.0517 | 1.3406 | 1.7077 | 4.7615 | 5.8862 |
| (0, 0.5, 0.5) | 1.0339 | 1.3969 | 1.6246 | 4.7620 | 5.7128 |
| (0, 0.5, 0.25) | 1.0279 | 1.4061 | 1.6266 | 4.7622 | 5.6961 |
| (0.167, −0.167, 0) | 1.0535 | 1.3452 | 1.7092 | 4.7623 | 5.8706 |
| (0.167, −0.167, 0.5) | 1.0589 | 1.3316 | 1.7043 | 4.7624 | 5.9197 |
| (0, 0.5, 0) | 1.0214 | 1.4157 | 1.6284 | 4.7625 | 5.6782 |
| (0.167, 0.5, −0.25) | 1.0487 | 1.3397 | 1.7136 | 4.7627 | 5.8586 |
| (0.5, 0, 0.25) | 1.1306 | 1.3453 | 1.7340 | 5.0590 | 6.0643 |
| (0.5, 0.167, −0.25) | 1.1257 | 1.3497 | 1.7340 | 5.0539 | 6.0651 |
| (0.5, 0.167, 0.25) | 1.1278 | 1.3440 | 1.7334 | 5.0546 | 6.0519 |
| (0.167, −0.167, −0.25) | 1.0552 | 1.3342 | 1.7107 | 4.7637 | 5.8969 |
| (0.5, 0.333, −0.25) | 1.1188 | 1.3525 | 1.7330 | 5.0451 | 6.0497 |
| (0.167, −0.333, 0.25) | 1.0409 | 1.3630 | 1.7060 | 4.7641 | 5.8557 |
| (0.5, 0.333, 0.25) | 1.1206 | 1.3471 | 1.7324 | 5.0457 | 6.0395 |
| (0.5, 0.5, 0.25) | 1.1165 | 1.3514 | 1.7320 | 5.0412 | 6.0362 |
| (0.167, −0.333, 0) | 1.0352 | 1.3644 | 1.7125 | 4.7654 | 5.8324 |
| (0.167, −0.333, 0.5) | 1.0477 | 1.3468 | 1.7070 | 4.7659 | 5.8731 |
| (0.167, −0.333, −0.25) | 1.0423 | 1.3482 | 1.7135 | 4.7671 | 5.8508 |
| (0.5, 0, 0.5) | 1.1364 | 1.3419 | 1.7288 | 5.0612 | 6.0770 |
| (0.5, 0.167, 0.5) | 1.1332 | 1.3418 | 1.7288 | 5.0565 | 6.0687 |
| (0.5, 0.333, 0.5) | 1.1276 | 1.3416 | 1.7284 | 5.0478 | 6.0511 |
| (0.5, 0.5, 0.5) | 1.1250 | 1.3415 | 1.7279 | 5.0436 | 6.0411 |

BoltzTraP2 returned 1.7563 eV for the valence band's top and 4.7405 eV for the conduction band's bottom. Their difference is a gap of 2.984 eV, against 2.959 eV in the run that relaxed the cell, which had rVV10 and other settings. A semilocal gap is too narrow, and a hybrid functional widens it by mixing in exact exchange. In separate runs in our DFT code, the dielectric-dependent hybrid of r²SCAN made this state's gap 2.432 eV wider than r²SCAN did, so for transport the two sides were moved that much further apart. That matters only for carriers that heat excites across it, and leaves the masses as they are.

A series can swing between its points, so 40 further k-points beside the edges were calculated and kept out of the fit:

| k | V1 calculated | V1 fitted | C1 calculated | C1 fitted |
| --- | --- | --- | --- | --- |
| (−0.005, 0.007, 0.018) | 1.6279 | 1.6279 | 4.7458 | 4.7458 |
| (0.026, −0.019, 0.013) | 1.6308 | 1.6307 | 4.7456 | 4.7456 |
| (0.016, 0.047, −0.048) | 1.6292 | 1.6292 | 4.7457 | 4.7456 |
| (0.068, −0.038, −0.088) | 1.6480 | 1.6468 | 4.7452 | 4.7452 |
| (−0.005, 0.007, 0.268) | 1.6260 | 1.6260 | 4.7452 | 4.7452 |
| (0.026, −0.019, 0.263) | 1.6279 | 1.6281 | 4.7447 | 4.7447 |
| (0.016, 0.047, 0.202) | 1.6272 | 1.6275 | 4.7451 | 4.7450 |
| (0.068, −0.038, 0.162) | 1.6443 | 1.6439 | 4.7439 | 4.7441 |
| (−0.005, 0.007, −0.482) | 1.6242 | 1.6242 | 4.7447 | 4.7447 |
| (0.026, −0.019, −0.487) | 1.6273 | 1.6271 | 4.7446 | 4.7445 |
| (0.016, 0.047, 0.452) | 1.6253 | 1.6254 | 4.7446 | 4.7445 |
| (0.068, −0.038, 0.412) | 1.6425 | 1.6419 | 4.7436 | 4.7437 |
| (−0.005, 0.174, −0.482) | 1.6242 | 1.6243 | 4.7496 | 4.7496 |
| (0.026, 0.148, −0.487) | 1.6278 | 1.6273 | 4.7465 | 4.7465 |
| (0.016, 0.214, 0.452) | 1.6256 | 1.6257 | 4.7502 | 4.7501 |
| (0.068, 0.129, 0.412) | 1.6434 | 1.6423 | 4.7420 | 4.7422 |
| (0.162, 0.174, 0.268) | 1.6994 | 1.6993 | 4.7471 | 4.7472 |
| (0.193, 0.148, 0.263) | 1.7153 | 1.7158 | 4.7592 | 4.7589 |
| (0.183, 0.214, 0.202) | 1.7123 | 1.7126 | 4.7544 | 4.7542 |
| (0.235, 0.129, 0.162) | 1.7337 | 1.7346 | 4.7870 | 4.7863 |
| (0.329, 0.007, 0.018) | 1.7516 | 1.7517 | 4.8960 | 4.8959 |
| (0.359, −0.019, 0.013) | 1.7505 | 1.7503 | 4.9382 | 4.9388 |
| (0.349, 0.047, −0.048) | 1.7517 | 1.7515 | 4.9221 | 4.9227 |
| (0.401, −0.038, −0.088) | 1.7471 | 1.7467 | 4.9929 | 4.9938 |
| (0.329, −0.326, 0.018) | 1.7541 | 1.7542 | 4.8985 | 4.8985 |
| (0.359, −0.352, 0.013) | 1.7515 | 1.7512 | 4.9360 | 4.9363 |
| (0.349, −0.286, −0.048) | 1.7536 | 1.7534 | 4.9271 | 4.9273 |
| (0.401, −0.371, −0.088) | 1.7461 | 1.7456 | 4.9857 | 4.9858 |
| (0.329, −0.326, −0.232) | 1.7537 | 1.7538 | 4.9016 | 4.9016 |
| (0.359, −0.352, −0.237) | 1.7503 | 1.7499 | 4.9393 | 4.9395 |
| (0.349, −0.286, −0.298) | 1.7504 | 1.7501 | 4.9300 | 4.9302 |
| (0.401, −0.371, −0.338) | 1.7411 | 1.7405 | 4.9887 | 4.9889 |
| (0.329, −0.159, 0.018) | 1.7533 | 1.7534 | 4.9015 | 4.9015 |
| (0.359, −0.185, 0.013) | 1.7517 | 1.7514 | 4.9415 | 4.9418 |
| (0.349, −0.119, −0.048) | 1.7531 | 1.7529 | 4.9288 | 4.9292 |
| (0.401, −0.205, −0.088) | 1.7473 | 1.7468 | 4.9932 | 4.9935 |
| (0.329, −0.159, −0.232) | 1.7536 | 1.7537 | 4.9042 | 4.9041 |
| (0.359, −0.185, −0.237) | 1.7510 | 1.7506 | 4.9443 | 4.9446 |
| (0.349, −0.119, −0.298) | 1.7503 | 1.7500 | 4.9313 | 4.9317 |
| (0.401, −0.205, −0.338) | 1.7420 | 1.7414 | 4.9960 | 4.9963 |

Over all the bands, weighted by how near each level is to its edge, the root mean square miss is 0.3 meV. The series overshoots the calculated edges by 4 meV at most.

#### Valleys and band edges

A valley is a minimum of a band's distance from the gap. Minima with a barrier of under 15 meV between them count as one valley, which is placed at a point of symmetry if it holds one, and its depth is that of its lowest point. These lie within 0.3 eV of their edge. Copies are those that symmetry makes, less any that are joined in that way, and more copies or bands hold more carriers at the same energy.

| Carriers | k | Depth (eV) | Copies | Bands |
| --- | --- | --- | --- | --- |
| holes | (0.312, −0.292, −0.111) | 0.000 | 2 | 1 |
| electrons | (0, 0, 0.5) | 0.000 | 1 | 1 |

The highest valence band is 0.13 eV wide among the calculated points, and the lowest conduction band 0.32 eV.

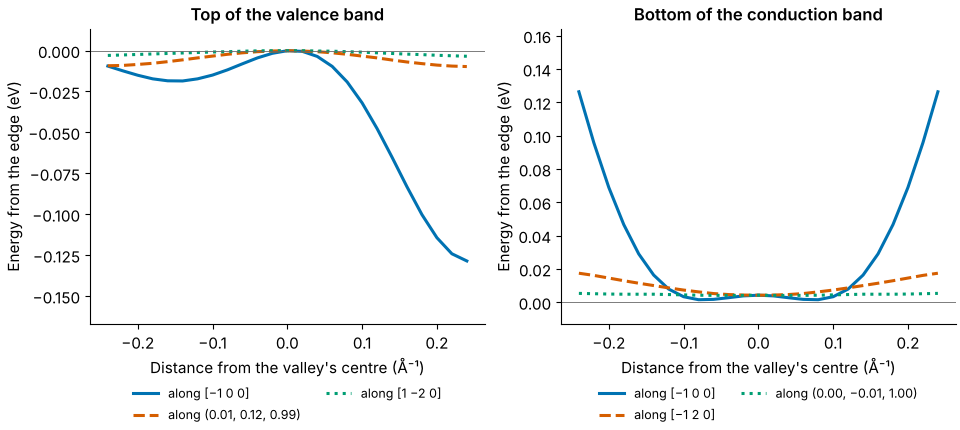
The interpolated bands of ordering F2-7 of K12Mg4Zn3Sn5F36 (F2) near each edge, in r²SCAN, along the three principal axes of that side's conductivity. Thick lines are the band at the edge, and thin ones any of the next three that come into view. The two panels have their own scales.

The band at the holes' edge, in eV from that edge, through k = (0.312, −0.292, −0.111):

| Distance (Å⁻¹) | Along [−1 0 0] | Along (0.01, 0.12, 0.99) | Along [1 −2 0] |
| --- | --- | --- | --- |
| −0.24 | −0.0095 | −0.0093 | −0.0030 |
| −0.22 | −0.0124 | −0.0091 | −0.0027 |
| −0.20 | −0.0151 | −0.0085 | −0.0024 |
| −0.18 | −0.0173 | −0.0078 | −0.0021 |
| −0.16 | −0.0185 | −0.0068 | −0.0018 |
| −0.14 | −0.0186 | −0.0057 | −0.0015 |
| −0.12 | −0.0173 | −0.0045 | −0.0012 |
| −0.10 | −0.0150 | −0.0034 | −0.0009 |
| −0.08 | −0.0118 | −0.0023 | −0.0007 |
| −0.06 | −0.0081 | −0.0014 | −0.0004 |
| −0.04 | −0.0045 | −0.0007 | −0.0002 |
| −0.02 | −0.0017 | −0.0003 | −0.0001 |
| 0.00 | −0.0001 | −0.0001 | −0.0001 |
| 0.02 | −0.0005 | −0.0003 | −0.0001 |
| 0.04 | −0.0036 | −0.0007 | −0.0003 |
| 0.06 | −0.0097 | −0.0014 | −0.0004 |
| 0.08 | −0.0192 | −0.0023 | −0.0007 |
| 0.10 | −0.0320 | −0.0034 | −0.0010 |
| 0.12 | −0.0477 | −0.0045 | −0.0014 |
| 0.14 | −0.0652 | −0.0058 | −0.0018 |
| 0.16 | −0.0833 | −0.0070 | −0.0022 |
| 0.18 | −0.1003 | −0.0080 | −0.0025 |
| 0.20 | −0.1144 | −0.0089 | −0.0029 |
| 0.22 | −0.1242 | −0.0095 | −0.0032 |
| 0.24 | −0.1286 | −0.0098 | −0.0035 |

Its rise is its mean move away from the gap at ±0.04 Å⁻¹, and a parabola has m/mₑ = 3.81 eV Å² × k² over that rise. These masses are the fitted series' at this one point, and the next section's average over all the warm carriers.

| Along | Rise (meV) | Mass (mₑ) |
| --- | --- | --- |
| [−1 0 0] | 3.95 | 1.5 |
| (0.01, 0.12, 0.99) | 0.60 | 10 |
| [1 −2 0] | 0.15 | flat |

The band at the electrons' edge, in eV from that edge, through k = (0, 0, 0.5):

| Distance (Å⁻¹) | Along [−1 0 0] | Along [−1 2 0] | Along (0.00, −0.01, 1.00) |
| --- | --- | --- | --- |
| −0.24 | 0.1263 | 0.0174 | 0.0053 |
| −0.22 | 0.0957 | 0.0161 | 0.0051 |
| −0.20 | 0.0689 | 0.0145 | 0.0049 |
| −0.18 | 0.0466 | 0.0129 | 0.0048 |
| −0.16 | 0.0290 | 0.0114 | 0.0048 |
| −0.14 | 0.0163 | 0.0100 | 0.0048 |
| −0.12 | 0.0079 | 0.0086 | 0.0046 |
| −0.10 | 0.0033 | 0.0073 | 0.0044 |
| −0.08 | 0.0015 | 0.0062 | 0.0042 |
| −0.06 | 0.0017 | 0.0052 | 0.0041 |
| −0.04 | 0.0027 | 0.0046 | 0.0041 |
| −0.02 | 0.0038 | 0.0043 | 0.0041 |
| 0.00 | 0.0042 | 0.0042 | 0.0042 |
| 0.02 | 0.0038 | 0.0043 | 0.0041 |
| 0.04 | 0.0027 | 0.0046 | 0.0041 |
| 0.06 | 0.0017 | 0.0052 | 0.0041 |
| 0.08 | 0.0015 | 0.0062 | 0.0042 |
| 0.10 | 0.0033 | 0.0073 | 0.0044 |
| 0.12 | 0.0079 | 0.0086 | 0.0046 |
| 0.14 | 0.0163 | 0.0100 | 0.0048 |
| 0.16 | 0.0290 | 0.0114 | 0.0048 |
| 0.18 | 0.0466 | 0.0129 | 0.0048 |
| 0.20 | 0.0689 | 0.0145 | 0.0049 |
| 0.22 | 0.0957 | 0.0161 | 0.0051 |
| 0.24 | 0.1263 | 0.0174 | 0.0053 |

Its rises and masses are found in the same way.

| Along | Rise (meV) | Mass (mₑ) |
| --- | --- | --- |
| [−1 0 0] | −1.50 | bends towards the gap |
| [−1 2 0] | 0.40 | 15 |
| (0.00, −0.01, 1.00) | −0.10 | flat |

#### Effective masses

The mass that counts for conduction averages over every valley and band that the carriers occupy. With one time τ between collisions, σ = ne²τ/m, so the calculated σ/τ and n give the tensor 1/m without any knowledge of τ.

For holes at 300 K, BoltzTraP2 returned these densities and conductivities, with σ/τ in 10¹⁶ S/(m s):

| Fermi level into the band (eV) | Holes per cm³ | xx | xy | xz | yy | yz | zz |
| --- | --- | --- | --- | --- | --- | --- | --- |
| −0.290 | 1.12×10¹⁶ | 0.0127 | 0.0000 | −0.0001 | 0.0000 | 0.0000 | 0.0003 |
| −0.270 | 2.42×10¹⁶ | 0.0274 | 0.0000 | −0.0001 | 0.0001 | 0.0001 | 0.0005 |
| −0.250 | 5.26×10¹⁶ | 0.0595 | −0.0001 | −0.0003 | 0.0001 | 0.0001 | 0.0012 |
| −0.230 | 1.14×10¹⁷ | 0.1289 | −0.0002 | −0.0007 | 0.0003 | 0.0003 | 0.0026 |
| −0.210 | 2.47×10¹⁷ | 0.2793 | −0.0003 | −0.0015 | 0.0006 | 0.0006 | 0.0055 |
| −0.190 | 5.35×10¹⁷ | 0.6053 | −0.0008 | −0.0032 | 0.0014 | 0.0013 | 0.0120 |
| −0.170 | 1.16×10¹⁸ | 1.3114 | −0.0016 | −0.0069 | 0.0029 | 0.0028 | 0.0260 |
| −0.150 | 2.51×10¹⁸ | 2.8396 | −0.0035 | −0.0149 | 0.0064 | 0.0061 | 0.0562 |
| −0.130 | 5.43×10¹⁸ | 6.1407 | −0.0076 | −0.0321 | 0.0138 | 0.0133 | 0.1214 |
| −0.110 | 1.17×10¹⁹ | 13.2432 | −0.0163 | −0.0691 | 0.0296 | 0.0285 | 0.2608 |
| −0.090 | 2.52×10¹⁹ | 28.3941 | −0.0345 | −0.1474 | 0.0630 | 0.0606 | 0.5544 |
| −0.070 | 5.34×10¹⁹ | 60.1335 | −0.0715 | −0.3085 | 0.1312 | 0.1259 | 1.1533 |

Between those rows, the 1.0×10¹⁷ holes per cm³ of a net doping of 10¹⁷ have this σ/τ, in the same unit:

```
    0.113122    -0.000140    -0.000593
   -0.000140     0.000255     0.000245
   -0.000593     0.000245     0.002244
```

Dividing by ne²/mₑ = 0.2818, also in that unit, gives 1/m in 1/mₑ:

```
    0.40144    -0.00050    -0.00211
   -0.00050     0.00090     0.00087
   -0.00211     0.00087     0.00796
```

Its principal masses are 2.5 along [1 0 0], over 30 along (0.01, 0.12, 0.99) and over 30 along [−1 2 0]. The conductivity mass of grains side by side is their harmonic mean, 7.31 mₑ. The Fermi level lies 0.233 eV from the edge, inside the gap, where one parabolic band of free electrons would hold 3.01×10¹⁵ per cm³. The density-of-states mass is therefore (1.00×10¹⁷/3.01×10¹⁵)^(2/3) = 10.3 mₑ.

With four different tenths of the k-points left out of the fit, though never the two at the edges, the conductivity mass is 7.337, 7.381, 7.352 and 7.310. Its largest change, 0.069 mₑ, is taken as the error from the sampling.

For electrons at 300 K, BoltzTraP2 returned these densities and conductivities, with σ/τ in 10¹⁶ S/(m s):

| Fermi level into the band (eV) | Electrons per cm³ | xx | xy | xz | yy | yz | zz |
| --- | --- | --- | --- | --- | --- | --- | --- |
| −0.280 | 1.18×10¹⁶ | 0.0198 | −0.0002 | 0.0000 | 0.0004 | 0.0000 | 0.0000 |
| −0.260 | 2.56×10¹⁶ | 0.0429 | −0.0005 | −0.0001 | 0.0010 | 0.0000 | 0.0000 |
| −0.240 | 5.55×10¹⁶ | 0.0929 | −0.0010 | −0.0002 | 0.0021 | 0.0000 | 0.0001 |
| −0.220 | 1.20×10¹⁷ | 0.2015 | −0.0021 | −0.0004 | 0.0045 | 0.0000 | 0.0002 |
| −0.200 | 2.61×10¹⁷ | 0.4367 | −0.0046 | −0.0008 | 0.0097 | 0.0001 | 0.0004 |
| −0.180 | 5.65×10¹⁷ | 0.9464 | −0.0099 | −0.0017 | 0.0210 | 0.0002 | 0.0009 |
| −0.160 | 1.22×10¹⁸ | 2.0503 | −0.0215 | −0.0037 | 0.0454 | 0.0004 | 0.0019 |
| −0.140 | 2.65×10¹⁸ | 4.4387 | −0.0465 | −0.0080 | 0.0981 | 0.0008 | 0.0041 |
| −0.120 | 5.73×10¹⁸ | 9.5953 | −0.1001 | −0.0173 | 0.2113 | 0.0017 | 0.0089 |
| −0.100 | 1.23×10¹⁹ | 20.6771 | −0.2139 | −0.0373 | 0.4518 | 0.0037 | 0.0191 |
| −0.080 | 2.63×10¹⁹ | 44.2595 | −0.4496 | −0.0801 | 0.9511 | 0.0077 | 0.0404 |
| −0.060 | 5.53×10¹⁹ | 93.4258 | −0.9138 | −0.1707 | 1.9390 | 0.0158 | 0.0829 |

Between those rows, the 1.0×10¹⁷ electrons per cm³ of a net doping of 10¹⁷ have this σ/τ, in the same unit:

```
    0.167394    -0.001759    -0.000300
   -0.001759     0.003710     0.000030
   -0.000300     0.000030     0.000157
```

Dividing by ne²/mₑ = 0.2818, also in that unit, gives 1/m in 1/mₑ:

```
    0.59403    -0.00624    -0.00107
   -0.00624     0.01317     0.00011
   -0.00107     0.00011     0.00056
```

Its principal masses are 1.7 along [1 0 0], over 30 along [−1 2 0] and over 30 along (0.00, −0.01, 1.00). The conductivity mass of grains side by side is their harmonic mean, 4.94 mₑ. The Fermi level lies 0.225 eV from the edge, inside the gap, where one parabolic band of free electrons would hold 4.20×10¹⁵ per cm³. The density-of-states mass is therefore (1.00×10¹⁷/4.20×10¹⁵)^(2/3) = 8.28 mₑ.

With four different tenths of the k-points left out of the fit, though never the two at the edges, the conductivity mass is 4.927, 4.935, 4.962 and 4.932. Its largest change, 0.026 mₑ, is taken as the error from the sampling. BoltzTraP2's four fits and sums, for both carriers, took 6 s on 4 CPUs (Intel Xeon @ 2.80GHz).

Hotter carriers reach further from the edge, where a band is no longer a parabola and other valleys begin:

| Carriers | T (K) | Lightest | Middle | Heaviest | Conductivity mass | Density-of-states mass |
| --- | --- | --- | --- | --- | --- | --- |
| holes | 300 | 2.49 | over 30 | over 30 | 7.31 | 10.3 |
| holes | 600 | 3.12 | over 30 | over 30 | 9.23 | 6.58 |
| holes | 900 | 3.91 | over 30 | over 30 | 11.6 | 4.91 |
| electrons | 300 | 1.68 | over 30 | over 30 | 4.94 | 8.28 |
| electrons | 600 | 1.47 | over 30 | over 30 | 4.36 | 5.19 |
| electrons | 900 | 1.47 | over 30 | over 30 | 4.37 | 3.88 |

#### The undoped crystal

A band holds carriers as N = 2(m kT/2πħ²)^(3/2) levels at its edge would, with m the density-of-states mass above. Heat then excites nᵢ = √(N_c N_v) exp(−E_g/2kT) of each kind. The gap is 2.984 + 2.432 = 5.416 eV, with the correction from the dielectric-dependent hybrid of r²SCAN, and is kept at its value for atoms at rest.

| T (K) | N_c (per cm³) | N_v (per cm³) | E_g/2kT | nᵢ (per cm³) | Fermi level above the valence top (eV) |
| --- | --- | --- | --- | --- | --- |
| 300 | 5.98×10²⁰ | 8.33×10²⁰ | 104.75 | 2.26×10⁻²⁵ | 2.712 |
| 600 | 8.39×10²⁰ | 1.20×10²¹ | 52.38 | 0.0180 | 2.717 |
| 900 | 9.97×10²⁰ | 1.42×10²¹ | 34.92 | 8.14×10⁵ | 2.722 |

### The polymorph's means

Each ordering counts by the share that it stands for at 300 K, among those that have the value.

| Ordering | Share | Holes' mass | Electrons' mass |
| --- | --- | --- | --- |
| F2-1 | 0.292 | 6.70 | 4.88 |
| F2-7 | 0.552 | 7.31 | 4.94 |
| Mean | 0.844 | 7.10 | 4.92 |

#### Limits

A mass's error bar is its largest change when a tenth of the k-points is left out of the fit. That covers the sampling alone, and not the functional or the model. Spin–orbit coupling is left out of F2-1 and F2-7, though heavy elements make up much of a band edge in the run that relaxed the cell, so that side's mass is uncertain. No Boltzmann mobility of F2-1 is given for holes. The holes' conductivity mass is over 3 electron masses, so they would go only about an atomic spacing between collisions, and band transport doesn't describe them. No Boltzmann mobility of F2-1 is given for electrons. The electrons' conductivity mass is over 3 electron masses, so they would go only about an atomic spacing between collisions, and band transport doesn't describe them. Whether the crystal can be doped is a question for its defects.

## Thermoelectric transport

The bands are VASP's, in r²SCAN, with a Hubbard U where the polymorph has one.

### Thermoelectric transport in K12Mg4Zn3Sn5F36 (F2)

The values are means over the orderings F2-1 (29%) and F2-7 (55%), by the shares that they stand for at 300 K. The other 16% of the polymorph is left out, and may differ. Each is treated as a perfect crystal, so the scattering by disorder among them is left out. The bands, and any rates of scattering, are those of the calculation of the carriers.

### Ordering F2-1

#### From the bands alone

The Seebeck coefficient S is the mean entropy that a carrier takes with it, over its charge. It depends on how the time between collisions changes with energy, and not on its size, so with few carriers, all of one kind, the bands nearly settle it. Rigid bands are filled to each doping. Two simple models show how much it hangs on the scattering: one time for all carriers, and a rate in proportion to the density of states, as sound waves give. σ/τ is the conductivity for each second of that one time. A mean S is tr(σS)/tr σ, in which each direction counts by its conductivity, so off-diagonal terms can put it outside the three entries shown. The second model's rate can turn the sign of S, which is that model's doing and no prediction. Where heat excites about as many carriers as the doping gives, electrons and holes cancel in S, which then hangs on the gap and on the ratio of their times.

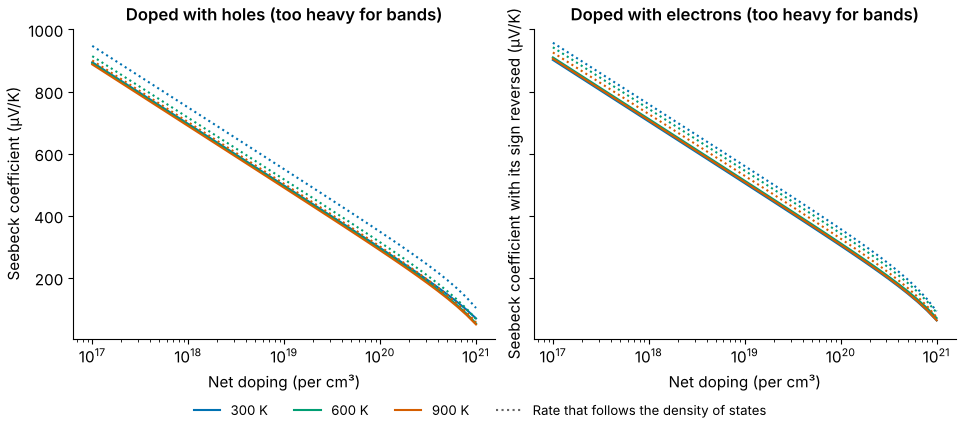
The Seebeck coefficient of ordering F2-1 of K12Mg4Zn3Sn5F36 (F2) from its bands alone, for grains side by side. Solid lines give every carrier the same time between collisions, and dotted ones a rate of scattering in proportion to the density of states. Where the carriers are too heavy for bands, the values are only formal.

With holes, which are too heavy for band transport, so that these are formal values, BoltzTraP2's sums give the following, with S in μV/K:

| T (K) | Net doping per cm³ | Fermi level into the band (eV) | S xx | S yy | S zz | Mean S | Mean S in the second model | σ/τ (S/(m s)) |
| --- | --- | --- | --- | --- | --- | --- | --- | --- |
| 300 | 10¹⁷ | −0.234 | +896 | +842 | +829 | +894 | +947 | 4.20×10¹⁴ |
| 300 | 3×10¹⁷ | −0.205 | +801 | +747 | +734 | +799 | +852 | 1.26×10¹⁵ |
| 300 | 10¹⁸ | −0.174 | +697 | +643 | +630 | +696 | +748 | 4.20×10¹⁵ |
| 300 | 3×10¹⁸ | −0.146 | +602 | +548 | +536 | +601 | +654 | 1.26×10¹⁶ |
| 300 | 10¹⁹ | −0.114 | +499 | +444 | +432 | +497 | +550 | 4.20×10¹⁶ |
| 300 | 3×10¹⁹ | −0.086 | +403 | +349 | +336 | +402 | +454 | 1.26×10¹⁷ |
| 300 | 10²⁰ | −0.053 | +298 | +242 | +229 | +297 | +348 | 4.15×10¹⁷ |
| 300 | 3×10²⁰ | −0.021 | +198 | +138 | +124 | +197 | +246 | 1.21×10¹⁸ |
| 300 | 10²¹ | +0.031 | +70 | −5 | −28 | +70 | +103 | 3.57×10¹⁸ |
| 600 | 10¹⁷ | −0.486 | +892 | +897 | +843 | +891 | +914 | 3.25×10¹⁴ |
| 600 | 3×10¹⁷ | −0.429 | +797 | +803 | +748 | +797 | +819 | 9.74×10¹⁴ |
| 600 | 10¹⁸ | −0.367 | +694 | +699 | +644 | +693 | +715 | 3.25×10¹⁵ |
| 600 | 3×10¹⁸ | −0.310 | +599 | +604 | +549 | +598 | +621 | 9.73×10¹⁵ |
| 600 | 10¹⁹ | −0.248 | +495 | +501 | +445 | +494 | +517 | 3.24×10¹⁶ |
| 600 | 3×10¹⁹ | −0.190 | +399 | +406 | +350 | +399 | +421 | 9.69×10¹⁶ |
| 600 | 10²⁰ | −0.126 | +293 | +303 | +243 | +293 | +315 | 3.19×10¹⁷ |
| 600 | 3×10²⁰ | −0.062 | +192 | +213 | +140 | +191 | +211 | 9.20×10¹⁷ |
| 600 | 10²¹ | +0.030 | +54 | +165 | 0 | +53 | +68 | 2.49×10¹⁸ |
| 900 | 10¹⁷ | −0.742 | +887 | +1058 | +862 | +887 | +900 | 2.57×10¹⁴ |
| 900 | 3×10¹⁷ | −0.657 | +792 | +967 | +768 | +793 | +805 | 7.70×10¹⁴ |
| 900 | 10¹⁸ | −0.563 | +689 | +863 | +664 | +689 | +701 | 2.57×10¹⁵ |
| 900 | 3×10¹⁸ | −0.478 | +594 | +769 | +569 | +594 | +607 | 7.70×10¹⁵ |
| 900 | 10¹⁹ | −0.384 | +490 | +665 | +465 | +490 | +503 | 2.56×10¹⁶ |
| 900 | 3×10¹⁹ | −0.298 | +395 | +572 | +370 | +395 | +407 | 7.65×10¹⁶ |
| 900 | 10²⁰ | −0.202 | +288 | +473 | +265 | +289 | +301 | 2.51×10¹⁷ |
| 900 | 3×10²⁰ | −0.108 | +186 | +393 | +166 | +187 | +198 | 7.14×10¹⁷ |
| 900 | 10²¹ | +0.025 | +49 | +338 | +58 | +50 | +58 | 1.82×10¹⁸ |

With four different tenths of the k-points left out of the fit, the mean S at 300 K and 10¹⁹ holes per cm³ is +497.0, +497.1, +497.3 and +496.8.

With electrons, which are too heavy for band transport, so that these are formal values, BoltzTraP2's sums give the following, with S in μV/K:

| T (K) | Net doping per cm³ | Fermi level into the band (eV) | S xx | S yy | S zz | Mean S | Mean S in the second model | σ/τ (S/(m s)) |
| --- | --- | --- | --- | --- | --- | --- | --- | --- |
| 300 | 10¹⁷ | −0.224 | −905 | −793 | −818 | −902 | −957 | 5.78×10¹⁴ |
| 300 | 3×10¹⁷ | −0.195 | −810 | −698 | −723 | −807 | −863 | 1.73×10¹⁵ |
| 300 | 10¹⁸ | −0.164 | −706 | −594 | −619 | −703 | −759 | 5.78×10¹⁵ |
| 300 | 3×10¹⁸ | −0.136 | −612 | −500 | −525 | −609 | −664 | 1.73×10¹⁶ |
| 300 | 10¹⁹ | −0.104 | −508 | −395 | −421 | −505 | −560 | 5.79×10¹⁶ |
| 300 | 3×10¹⁹ | −0.075 | −412 | −299 | −325 | −409 | −464 | 1.74×10¹⁷ |
| 300 | 10²⁰ | −0.042 | −306 | −191 | −219 | −303 | −357 | 5.89×10¹⁷ |
| 300 | 3×10²⁰ | −0.007 | −203 | −81 | −115 | −201 | −251 | 1.84×10¹⁸ |
| 300 | 10²¹ | +0.071 | −63 | +70 | +7 | −63 | −93 | 7.56×10¹⁸ |
| 600 | 10¹⁷ | −0.465 | −911 | −812 | −842 | −910 | −942 | 6.67×10¹⁴ |
| 600 | 3×10¹⁷ | −0.408 | −816 | −717 | −748 | −815 | −848 | 2.00×10¹⁵ |
| 600 | 10¹⁸ | −0.346 | −712 | −614 | −644 | −711 | −744 | 6.67×10¹⁵ |
| 600 | 3×10¹⁸ | −0.289 | −618 | −519 | −549 | −617 | −649 | 2.00×10¹⁶ |
| 600 | 10¹⁹ | −0.226 | −514 | −415 | −445 | −513 | −545 | 6.67×10¹⁶ |
| 600 | 3×10¹⁹ | −0.169 | −418 | −319 | −350 | −417 | −450 | 2.01×10¹⁷ |
| 600 | 10²⁰ | −0.103 | −312 | −212 | −244 | −311 | −343 | 6.74×10¹⁷ |
| 600 | 3×10²⁰ | −0.036 | −210 | −106 | −143 | −209 | −238 | 2.07×10¹⁸ |
| 600 | 10²¹ | +0.085 | −71 | +26 | −28 | −71 | −88 | 7.37×10¹⁸ |
| 900 | 10¹⁷ | −0.711 | −906 | −826 | −858 | −906 | −926 | 6.73×10¹⁴ |
| 900 | 3×10¹⁷ | −0.626 | −812 | −731 | −763 | −811 | −831 | 2.02×10¹⁵ |
| 900 | 10¹⁸ | −0.533 | −708 | −628 | −659 | −707 | −727 | 6.73×10¹⁵ |
| 900 | 3×10¹⁸ | −0.447 | −613 | −533 | −565 | −612 | −633 | 2.02×10¹⁶ |
| 900 | 10¹⁹ | −0.353 | −509 | −429 | −461 | −508 | −529 | 6.74×10¹⁶ |
| 900 | 3×10¹⁹ | −0.267 | −414 | −333 | −366 | −413 | −433 | 2.02×10¹⁷ |
| 900 | 10²⁰ | −0.169 | −307 | −227 | −260 | −307 | −326 | 6.76×10¹⁷ |
| 900 | 3×10²⁰ | −0.071 | −205 | −124 | −161 | −204 | −222 | 2.04×10¹⁸ |
| 900 | 10²¹ | +0.090 | −64 | +2 | −44 | −64 | −73 | 6.50×10¹⁸ |

With four different tenths of the k-points left out of the fit, the mean S at 300 K and 10¹⁹ electrons per cm³ is −504.8, −504.7, −504.4 and −504.5.

### Ordering F2-7

#### From the bands alone

The Seebeck coefficient S is the mean entropy that a carrier takes with it, over its charge. It depends on how the time between collisions changes with energy, and not on its size, so with few carriers, all of one kind, the bands nearly settle it. Rigid bands are filled to each doping. Two simple models show how much it hangs on the scattering: one time for all carriers, and a rate in proportion to the density of states, as sound waves give. σ/τ is the conductivity for each second of that one time. A mean S is tr(σS)/tr σ, in which each direction counts by its conductivity, so off-diagonal terms can put it outside the three entries shown. The second model's rate can turn the sign of S, which is that model's doing and no prediction. Where heat excites about as many carriers as the doping gives, electrons and holes cancel in S, which then hangs on the gap and on the ratio of their times.

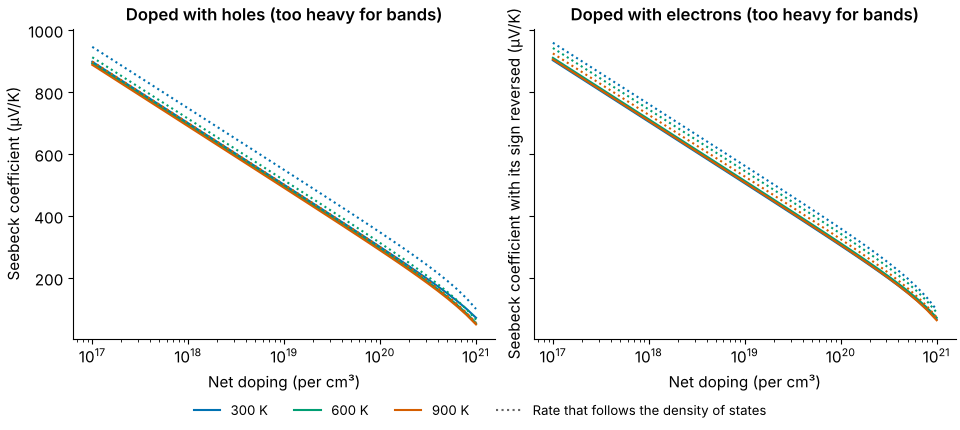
The Seebeck coefficient of ordering F2-7 of K12Mg4Zn3Sn5F36 (F2) from its bands alone, for grains side by side. Solid lines give every carrier the same time between collisions, and dotted ones a rate of scattering in proportion to the density of states. Where the carriers are too heavy for bands, the values are only formal.

With holes, which are too heavy for band transport, so that these are formal values, BoltzTraP2's sums give the following, with S in μV/K:

| T (K) | Net doping per cm³ | Fermi level into the band (eV) | S xx | S yy | S zz | Mean S | Mean S in the second model | σ/τ (S/(m s)) |
| --- | --- | --- | --- | --- | --- | --- | --- | --- |
| 300 | 10¹⁷ | −0.233 | +900 | +837 | +829 | +898 | +946 | 3.85×10¹⁴ |
| 300 | 3×10¹⁷ | −0.205 | +805 | +742 | +734 | +803 | +851 | 1.16×10¹⁵ |
| 300 | 10¹⁸ | −0.174 | +701 | +638 | +630 | +700 | +748 | 3.85×10¹⁵ |
| 300 | 3×10¹⁸ | −0.145 | +606 | +543 | +536 | +605 | +653 | 1.16×10¹⁶ |
| 300 | 10¹⁹ | −0.114 | +503 | +439 | +432 | +501 | +549 | 3.85×10¹⁶ |
| 300 | 3×10¹⁹ | −0.085 | +407 | +344 | +336 | +406 | +454 | 1.15×10¹⁷ |
| 300 | 10²⁰ | −0.053 | +302 | +238 | +229 | +300 | +347 | 3.81×10¹⁷ |
| 300 | 3×10²⁰ | −0.020 | +202 | +135 | +124 | +201 | +245 | 1.12×10¹⁸ |
| 300 | 10²¹ | +0.032 | +73 | −4 | −27 | +72 | +100 | 3.40×10¹⁸ |
| 600 | 10¹⁷ | −0.486 | +894 | +899 | +843 | +893 | +912 | 3.05×10¹⁴ |
| 600 | 3×10¹⁷ | −0.429 | +799 | +804 | +748 | +798 | +818 | 9.16×10¹⁴ |
| 600 | 10¹⁸ | −0.366 | +695 | +700 | +645 | +695 | +714 | 3.05×10¹⁵ |
| 600 | 3×10¹⁸ | −0.310 | +600 | +606 | +550 | +600 | +619 | 9.16×10¹⁵ |
| 600 | 10¹⁹ | −0.247 | +496 | +502 | +446 | +496 | +515 | 3.05×10¹⁶ |
| 600 | 3×10¹⁹ | −0.190 | +401 | +408 | +350 | +401 | +420 | 9.12×10¹⁶ |
| 600 | 10²⁰ | −0.125 | +295 | +305 | +244 | +294 | +313 | 3.01×10¹⁷ |
| 600 | 3×10²⁰ | −0.062 | +193 | +216 | +141 | +192 | +210 | 8.70×10¹⁷ |
| 600 | 10²¹ | +0.031 | +54 | +174 | +2 | +54 | +65 | 2.38×10¹⁸ |
| 900 | 10¹⁷ | −0.741 | +888 | +1062 | +864 | +888 | +899 | 2.43×10¹⁴ |
| 900 | 3×10¹⁷ | −0.656 | +793 | +970 | +769 | +793 | +804 | 7.29×10¹⁴ |
| 900 | 10¹⁸ | −0.563 | +690 | +866 | +665 | +690 | +700 | 2.43×10¹⁵ |
| 900 | 3×10¹⁸ | −0.477 | +595 | +771 | +571 | +595 | +605 | 7.29×10¹⁵ |
| 900 | 10¹⁹ | −0.384 | +491 | +668 | +467 | +491 | +501 | 2.43×10¹⁶ |
| 900 | 3×10¹⁹ | −0.298 | +395 | +575 | +372 | +396 | +406 | 7.25×10¹⁶ |
| 900 | 10²⁰ | −0.202 | +289 | +476 | +266 | +289 | +299 | 2.38×10¹⁷ |
| 900 | 3×10²⁰ | −0.107 | +187 | +395 | +168 | +187 | +196 | 6.79×10¹⁷ |
| 900 | 10²¹ | +0.025 | +49 | +338 | +62 | +50 | +55 | 1.74×10¹⁸ |

With four different tenths of the k-points left out of the fit, the mean S at 300 K and 10¹⁹ holes per cm³ is +500.7, +501.2, +500.5 and +500.5.

With electrons, which are too heavy for band transport, so that these are formal values, BoltzTraP2's sums give the following, with S in μV/K:

| T (K) | Net doping per cm³ | Fermi level into the band (eV) | S xx | S yy | S zz | Mean S | Mean S in the second model | σ/τ (S/(m s)) |
| --- | --- | --- | --- | --- | --- | --- | --- | --- |
| 300 | 10¹⁷ | −0.225 | −906 | −799 | −818 | −903 | −959 | 5.71×10¹⁴ |
| 300 | 3×10¹⁷ | −0.196 | −811 | −704 | −723 | −808 | −865 | 1.71×10¹⁵ |
| 300 | 10¹⁸ | −0.165 | −707 | −601 | −620 | −704 | −761 | 5.71×10¹⁵ |
| 300 | 3×10¹⁸ | −0.137 | −613 | −506 | −525 | −610 | −666 | 1.71×10¹⁶ |
| 300 | 10¹⁹ | −0.105 | −509 | −402 | −421 | −506 | −562 | 5.72×10¹⁶ |
| 300 | 3×10¹⁹ | −0.076 | −413 | −306 | −325 | −410 | −467 | 1.72×10¹⁷ |
| 300 | 10²⁰ | −0.043 | −307 | −197 | −219 | −305 | −360 | 5.80×10¹⁷ |
| 300 | 3×10²⁰ | −0.008 | −205 | −88 | −116 | −203 | −254 | 1.80×10¹⁸ |
| 300 | 10²¹ | +0.066 | −67 | +63 | +11 | −67 | −97 | 7.20×10¹⁸ |
| 600 | 10¹⁷ | −0.467 | −912 | −817 | −841 | −911 | −942 | 6.46×10¹⁴ |
| 600 | 3×10¹⁷ | −0.410 | −817 | −723 | −747 | −816 | −848 | 1.94×10¹⁵ |
| 600 | 10¹⁸ | −0.348 | −713 | −619 | −643 | −712 | −744 | 6.46×10¹⁵ |
| 600 | 3×10¹⁸ | −0.291 | −618 | −524 | −548 | −617 | −649 | 1.94×10¹⁶ |
| 600 | 10¹⁹ | −0.229 | −514 | −420 | −444 | −513 | −545 | 6.47×10¹⁶ |
| 600 | 3×10¹⁹ | −0.171 | −419 | −324 | −349 | −418 | −450 | 1.94×10¹⁷ |
| 600 | 10²⁰ | −0.105 | −313 | −217 | −243 | −312 | −343 | 6.53×10¹⁷ |
| 600 | 3×10²⁰ | −0.038 | −211 | −112 | −142 | −210 | −239 | 2.00×10¹⁸ |
| 600 | 10²¹ | +0.079 | −72 | +22 | −21 | −72 | −89 | 7.01×10¹⁸ |
| 900 | 10¹⁷ | −0.714 | −906 | −830 | −855 | −906 | −925 | 6.45×10¹⁴ |
| 900 | 3×10¹⁷ | −0.629 | −812 | −736 | −761 | −811 | −830 | 1.94×10¹⁵ |
| 900 | 10¹⁸ | −0.535 | −708 | −632 | −657 | −707 | −726 | 6.45×10¹⁵ |
| 900 | 3×10¹⁸ | −0.450 | −613 | −537 | −562 | −612 | −632 | 1.94×10¹⁶ |
| 900 | 10¹⁹ | −0.356 | −509 | −433 | −458 | −509 | −528 | 6.45×10¹⁶ |
| 900 | 3×10¹⁹ | −0.270 | −414 | −338 | −363 | −413 | −432 | 1.94×10¹⁷ |
| 900 | 10²⁰ | −0.172 | −307 | −231 | −258 | −307 | −325 | 6.47×10¹⁷ |
| 900 | 3×10²⁰ | −0.074 | −205 | −128 | −158 | −204 | −221 | 1.94×10¹⁸ |
| 900 | 10²¹ | +0.083 | −64 | 0 | −38 | −64 | −73 | 6.13×10¹⁸ |

With four different tenths of the k-points left out of the fit, the mean S at 300 K and 10¹⁹ electrons per cm³ is −505.4, −505.5, −506.1 and −505.4.

#### Limits

The error bar on a Seebeck coefficient from the bands alone is its largest change when a tenth of the k-points is left out of the fit. That covers the sampling alone, and not the functional or the model. Spin–orbit coupling is left out of F2-1 and F2-7, though heavy elements make up much of a band edge in the run that relaxed the cell, so that side's mass is uncertain. No power factor of F2-1 is given for holes. The holes' conductivity mass is over 3 electron masses, so they would go only about an atomic spacing between collisions, and band transport doesn't describe them. No power factor of F2-1 is given for electrons. The electrons' conductivity mass is over 3 electron masses, so they would go only about an atomic spacing between collisions, and band transport doesn't describe them. The holes are so heavy that they may hop, and the Seebeck coefficient of a band then doesn't apply. The electrons are so heavy that they may hop, and the Seebeck coefficient of a band then doesn't apply. The bands are taken as rigid, and as they are at 0 K. Whether the crystal can be doped so far, or survives these temperatures, isn't decided here.
